# Simulated properties of Fr5Hg, polymorph S95

Fr5Hg is treated as an alloy, with no charges. A structure search gave the polymorphs and their orderings their names. “The learned potential” is the interatomic potential of that search. PET-MAD and PET-OMat are open learned potentials, and are named wherever they're used. Our DFT code, like VASP, is a plane-wave DFT code. These logs supplement a report on the compound, whose other calculations supply the inputs that aren't derived here.

S95, an ordered state, as relaxed in r²SCAN+rVV10 with no U, in fractional coordinates:
P1; a 5.208, b 9.555, c 45.157, α 85.4, β 89.1, γ 88.6
Fr 0.080 0.083 0.999
Fr 0.520 0.576 0.998
Fr 0.466 0.247 0.099
Fr 0.947 0.748 0.098
Fr 0.818 0.407 0.201
Fr 0.356 0.910 0.197
Fr 0.202 0.593 0.298
Fr 0.710 0.081 0.297
Fr 0.628 0.748 0.402
Fr 0.108 0.248 0.398
Fr 0.971 0.942 0.499
Fr 0.415 0.440 0.500
Fr 0.384 0.129 0.599
Fr 0.859 0.631 0.598
Fr 0.829 0.276 0.696
Fr 0.332 0.777 0.695
Fr 0.321 0.735 0.801
Fr 0.817 0.234 0.802
Fr 0.678 0.909 0.900
Fr 0.167 0.403 0.899
Hg 0.324 0.093 0.748
Hg 0.827 0.921 0.748
Hg 0.824 0.590 0.748
Hg 0.325 0.422 0.748
Fr has 0 to 8 neighbours at 3.83–5.18 Å; Hg has 7 or 8 neighbours at 3.03–4.01 Å (uncounted ones from 3.10).

A calculation below may use another cell or other axes, or relax the structure again.

## Charges and bonding of Fr5Hg in polymorph S95

It is one ordered structure, in space group P1.

Bader's analysis divides space at the surfaces across which the electron density has no gradient, so that each nucleus has a basin. The basins were found in the density of all electrons, rebuilt from the projector-augmented waves, with the weights of Yu and Trinkle in critic2. The smooth valence density was then added up in them, since a grid can't resolve the cusps at the nuclei.

The cell has 24 atoms, and these vectors in Å, which fix the axes x, y and z and all fractional coordinates: a₁ = (5.2078, 0.0059, 0.0089); a₂ = (0.2281, 9.5523, -0.0192); a₃ = (0.6587, 3.7141, 44.9988). The density is that of r²SCAN+rVV10 in VASP at 600 eV, on a 7×4×1 mesh of k-points, and is tabulated on a grid of 80×144×648 points.

```
       N       E                     dE             d eps       ncg     rms          rms(c)
DAV:   1    -0.143599277356E+04   -0.14360E+04   -0.10254E+01  5528   0.957E+00    0.235E+01
DAV:   2    -0.143489369200E+04    0.10991E+01   -0.67553E+00  6760   0.441E+00    0.775E+00
DAV:   3    -0.143493277947E+04   -0.39087E-01   -0.28445E-01  6352   0.139E+00    0.468E+00
DAV:   4    -0.143492550830E+04    0.72712E-02   -0.99342E-02  7456   0.734E-01    0.236E+00
DAV:   5    -0.143493028297E+04   -0.47747E-02   -0.28105E-02  6808   0.357E-01    0.626E-01
DAV:   6    -0.143493220543E+04   -0.19225E-02   -0.54888E-03  6736   0.203E-01    0.276E-01
DAV:   7    -0.143493274583E+04   -0.54039E-03   -0.91529E-04  6480   0.862E-02    0.983E-02
DAV:   8    -0.143493305100E+04   -0.30517E-03   -0.45544E-04  5216   0.622E-02    0.349E-02
DAV:   9    -0.143493314065E+04   -0.89656E-04   -0.15406E-04  5064   0.330E-02    0.179E-02
DAV:  10    -0.143493317309E+04   -0.32437E-04   -0.36389E-05  3688   0.199E-02    0.186E-02
DAV:  11    -0.143493319553E+04   -0.22442E-04   -0.50212E-05  4168   0.228E-02    0.978E-03
DAV:  12    -0.143493319709E+04   -0.15527E-05   -0.57766E-06  3272   0.101E-02
   1 F= -.14349332E+04 E0= -.14348753E+04  d E =-.115867E+00
```

This is critic2's table, with the atoms in order of atomic number. Volumes are in bohr³, each of 0.14818 Å³. The last column has the valence electrons in each basin, and the columns cp, ncp and mult, which label the sites, aren't used. Nor are Pop and Lap, the sums of the whole density and its Laplacian, which the cusps spoil.

```
* Integrated atomic properties
# Integrable properties 1 to 4
# Id   cp   ncp   Name  Z   mult     Volume            Pop             Lap          electrons
  1    1    1      Hg   80  --   2.79617789E+02  8.02078928E+01  6.03831442E-02  2.04636891E+01
  2    2    2      Hg   80  --   2.80074096E+02  7.91203948E+01 -5.58426978E-01  2.04628791E+01
  3    3    3      Hg   80  --   2.80022316E+02  8.00170323E+01  6.77844346E-01  2.04627105E+01
  4    4    4      Hg   80  --   2.79584447E+02  8.52279039E+01  7.33746291E-02  2.04619250E+01
  5    5    5      Fr   87  --   7.57629233E+02  8.08848671E+01 -1.45450302E-01  9.01440202E+00
  6    6    6      Fr   87  --   7.57568620E+02  8.73230334E+01  2.03677049E-01  9.00981340E+00
  7    7    7      Fr   87  --   7.51971431E+02  8.11857571E+01 -2.98319324E-02  8.99239594E+00
  8    8    8      Fr   87  --   7.52397131E+02  8.15497338E+01  6.27295195E-02  8.98943597E+00
  9    9    9      Fr   87  --   7.53684430E+02  8.14378760E+01  2.50443818E-01  8.99897273E+00
  10   10   10     Fr   87  --   7.52823143E+02  8.19773775E+01 -2.97295638E-01  9.00581786E+00
  11   11   11     Fr   87  --   7.59493148E+02  8.77186682E+01 -7.61862471E-01  8.99931491E+00
  12   12   12     Fr   87  --   7.59519967E+02  8.14211756E+01  4.58568469E-01  9.00353778E+00
  13   13   13     Fr   87  --   7.55925695E+02  8.06112308E+01  5.40369069E-01  8.99232863E+00
  14   14   14     Fr   87  --   7.58528343E+02  8.11514344E+01 -1.24889718E+00  8.98669135E+00
  15   15   15     Fr   87  --   7.56139916E+02  8.36364030E+01  1.61150707E-01  9.01329594E+00
  16   16   16     Fr   87  --   7.55792592E+02  8.66546145E+01  4.24271668E-01  9.00863411E+00
  17   17   17     Fr   87  --   7.65064987E+02  8.03264818E+01  9.05589155E-01  9.01766982E+00
  18   18   18     Fr   87  --   7.65218836E+02  8.58330043E+01 -6.86881820E-02  9.01529973E+00
  19   19   19     Fr   87  --   4.59193394E+02  8.19673320E+01 -3.53278049E-01  8.51740966E+00
  20   20   20     Fr   87  --   4.59543256E+02  8.05735173E+01 -2.68739513E-02  8.51722506E+00
  21   21   21     Fr   87  --   4.63213294E+02  8.73689352E+01  2.81161077E-01  8.51205539E+00
  22   22   22     Fr   87  --   4.62397974E+02  8.05614347E+01  2.57263564E-01  8.51570044E+00
  23   23   23     Fr   87  --   7.71558604E+02  9.94022749E+01 -7.86089307E-01  9.01622444E+00
  24   24   24     Fr   87  --   7.71154691E+02  8.11414459E+01 -8.01322206E-02  9.02257195E+00
------------------------------------------------------------------------------------------------
  Sum                            1.51081173E+04  1.99729982E+03 -5.51215185E-11  2.60000001E+02
```

critic2 took 21.5 s, reading the grids included, with 16 threads (AMD EPYC).

The basins hold 260.000 of the cell's 260 valence electrons, and fill 2238.79 of its 2238.79 Å³. An atom's charge is the valence count that the calculation gives it, less the electrons N in its basin. Its radius is that of a sphere of the basin's volume.

| Site | Atoms | Fractional position | Valence | N | Charge (e) | Volume (Å³) | Radius (Å) |
| --- | --- | --- | --- | --- | --- | --- | --- |
| Fr1 | 1 | 0.080 0.083 0.999 | 9 | 9.014 | -0.014 | 112.27 | 2.99 |
| Fr2 | 1 | 0.520 0.576 0.998 | 9 | 9.010 | -0.010 | 112.26 | 2.99 |
| Fr3 | 1 | 0.466 0.247 0.099 | 9 | 8.992 | +0.008 | 111.43 | 2.99 |
| Fr4 | 1 | 0.947 0.748 0.098 | 9 | 8.989 | +0.011 | 111.49 | 2.99 |
| Fr5 | 1 | 0.818 0.407 0.201 | 9 | 8.999 | +0.001 | 111.68 | 2.99 |
| Fr6 | 1 | 0.356 0.910 0.197 | 9 | 9.006 | -0.006 | 111.56 | 2.99 |
| Fr7 | 1 | 0.202 0.593 0.298 | 9 | 8.999 | +0.001 | 112.55 | 3.00 |
| Fr8 | 1 | 0.710 0.081 0.297 | 9 | 9.004 | -0.004 | 112.55 | 3.00 |
| Fr9 | 1 | 0.628 0.748 0.402 | 9 | 8.992 | +0.008 | 112.02 | 2.99 |
| Fr10 | 1 | 0.108 0.248 0.398 | 9 | 8.987 | +0.013 | 112.40 | 2.99 |
| Fr11 | 1 | 0.971 0.942 0.499 | 9 | 9.013 | -0.013 | 112.05 | 2.99 |
| Fr12 | 1 | 0.415 0.440 0.500 | 9 | 9.009 | -0.009 | 112.00 | 2.99 |
| Fr13 | 1 | 0.384 0.129 0.599 | 9 | 9.018 | -0.018 | 113.37 | 3.00 |
| Fr14 | 1 | 0.859 0.631 0.598 | 9 | 9.015 | -0.015 | 113.39 | 3.00 |
| Fr15 | 1 | 0.829 0.276 0.696 | 9 | 8.517 | +0.483 | 68.05 | 2.53 |
| Fr16 | 1 | 0.332 0.777 0.695 | 9 | 8.517 | +0.483 | 68.10 | 2.53 |
| Fr17 | 1 | 0.321 0.735 0.801 | 9 | 8.512 | +0.488 | 68.64 | 2.54 |
| Fr18 | 1 | 0.817 0.234 0.802 | 9 | 8.516 | +0.484 | 68.52 | 2.54 |
| Fr19 | 1 | 0.678 0.909 0.900 | 9 | 9.016 | -0.016 | 114.33 | 3.01 |
| Fr20 | 1 | 0.167 0.403 0.899 | 9 | 9.023 | -0.023 | 114.27 | 3.01 |
| Hg1 | 1 | 0.324 0.093 0.748 | 20 | 20.464 | -0.464 | 41.44 | 2.15 |
| Hg2 | 1 | 0.827 0.921 0.748 | 20 | 20.463 | -0.463 | 41.50 | 2.15 |
| Hg3 | 1 | 0.824 0.590 0.748 | 20 | 20.463 | -0.463 | 41.49 | 2.15 |
| Hg4 | 1 | 0.325 0.422 0.748 | 20 | 20.462 | -0.462 | 41.43 | 2.15 |

For an error bar the charges were found again in r²SCAN with lighter settings: 500 eV, a 5×3×1 mesh, a grid of 64×120×540 points and no rVV10.

```
* Integrated atomic properties
# Integrable properties 1 to 4
# Id   cp   ncp   Name  Z   mult     Volume            Pop             Lap          electrons
  1    1    1      Hg   80  --   2.79438289E+02  8.64605247E+01  3.02332541E-01  2.04649661E+01
  2    2    2      Hg   80  --   2.79857475E+02  7.64652432E+01 -8.35914452E-01  2.04642298E+01
  3    3    3      Hg   80  --   2.79812019E+02  8.10622491E+01  5.90935097E-01  2.04638901E+01
  4    4    4      Hg   80  --   2.79387075E+02  7.68960100E+01 -6.78322258E-01  2.04632433E+01
  5    5    5      Fr   87  --   7.57810890E+02  8.08383967E+01  1.04725386E+00  9.01300158E+00
  6    6    6      Fr   87  --   7.57856197E+02  9.08527466E+01  3.05780309E-01  9.00888496E+00
  7    7    7      Fr   87  --   7.53046672E+02  7.97909450E+01  2.50905344E-01  8.99490558E+00
  8    8    8      Fr   87  --   7.55443607E+02  7.99719842E+01 -7.39092454E-02  8.99631342E+00
  9    9    9      Fr   87  --   7.50517646E+02  7.99348364E+01 -1.03157722E+00  8.99254572E+00
  10   10   10     Fr   87  --   7.48613180E+02  8.04609709E+01  1.73422979E-01  8.99735366E+00
  11   11   11     Fr   87  --   7.56442268E+02  1.06072004E+02  4.13366037E-01  8.99368293E+00
  12   12   12     Fr   87  --   7.55187329E+02  8.00016018E+01 -5.46419724E-02  8.99507616E+00
  13   13   13     Fr   87  --   7.58362147E+02  9.36824454E+01  2.12682606E-02  8.99795949E+00
  14   14   14     Fr   87  --   7.59593845E+02  8.87764162E+01  6.95684093E-01  8.98902713E+00
  15   15   15     Fr   87  --   7.57316930E+02  9.58849598E+01 -4.97585338E-01  9.01408948E+00
  16   16   16     Fr   87  --   7.55679931E+02  8.07663327E+01 -3.02982208E-01  9.00637705E+00
  17   17   17     Fr   87  --   7.67609725E+02  8.01263270E+01 -6.91637813E-01  9.02461277E+00
  18   18   18     Fr   87  --   7.68782002E+02  8.95621229E+01 -4.29023105E-01  9.02429461E+00
  19   19   19     Fr   87  --   4.57691214E+02  8.34572647E+01  5.18796239E-01  8.51184940E+00
  20   20   20     Fr   87  --   4.58166943E+02  7.95026960E+01  4.30494970E-01  8.51211395E+00
  21   21   21     Fr   87  --   4.61983165E+02  7.93288687E+01  2.70198917E-01  8.50706676E+00
  22   22   22     Fr   87  --   4.61278155E+02  8.86345506E+01 -2.25826587E-01  8.51097981E+00
  23   23   23     Fr   87  --   7.74726137E+02  8.34279131E+01  8.80390208E-02  9.02442473E+00
  24   24   24     Fr   87  --   7.73514490E+02  8.01167479E+01 -2.87057463E-01  9.02911791E+00
------------------------------------------------------------------------------------------------
  Sum                            1.51081173E+04  2.02207416E+03 -7.45062345E-11  2.60000006E+02
```

critic2 took 11.7 s, reading the grids included, with 16 threads (AMD EPYC).

The error bar is the size of the change in each element's mean. It covers the settings, but neither the functional nor the choice of how to divide space.

| Element | First run (e) | Lighter settings (e) | ± |
| --- | --- | --- | --- |
| Fr | +0.093 | +0.093 | 0.000 |
| Hg | -0.463 | -0.464 | 0.001 |

Hirshfeld's rule divides space otherwise. It shares the density at each point among the atoms in proportion to their free, neutral densities, and usually gives smaller charges. Here it was applied to the smooth valence density of the first run.

```
* Integrated atomic properties
# Integrable properties 1 to 4
# Id   cp   ncp   Name  Z   mult     Volume            Pop             Lap          electrons
  1    1    1      Hg   80  --   2.21402745E+02  7.98234372E+01 -8.07196167E-01  2.00807484E+01
  2    2    2      Hg   80  --   2.21829593E+02  7.87362774E+01 -8.08686957E-01  2.00802774E+01
  3    3    3      Hg   80  --   2.21354317E+02  7.96333740E+01 -8.04428264E-01  2.00805714E+01
  4    4    4      Hg   80  --   2.21065597E+02  8.48451120E+01 -8.01070860E-01  2.00806580E+01
  5    5    5      Fr   87  --   7.51389875E+02  8.08736301E+01 -9.57087671E-04  9.00316546E+00
  6    6    6      Fr   87  --   7.53363839E+02  8.73155214E+01 -6.39406914E-04  9.00230268E+00
  7    7    7      Fr   87  --   7.55229790E+02  8.11917809E+01  4.21837527E-04  8.99841644E+00
  8    8    8      Fr   87  --   7.57457351E+02  8.15590753E+01  3.59254969E-04  8.99877567E+00
  9    9    9      Fr   87  --   7.54000485E+02  8.14383468E+01  1.62804157E-04  8.99944001E+00
  10   10   10     Fr   87  --   7.50777106E+02  8.19734124E+01 -3.61441178E-04  9.00185932E+00
  11   11   11     Fr   87  --   7.60051431E+02  8.77197810E+01 -4.66939969E-05  9.00043125E+00
  12   12   12     Fr   87  --   7.57303839E+02  8.14173408E+01 -3.33703705E-05  8.99970197E+00
  13   13   13     Fr   87  --   7.59829610E+02  8.06184379E+01  3.80423458E-04  8.99954116E+00
  14   14   14     Fr   87  --   7.64032438E+02  8.11616255E+01  6.13390341E-04  8.99687222E+00
  15   15   15     Fr   87  --   7.50545419E+02  8.36259859E+01 -7.00997973E-04  9.00287839E+00
  16   16   16     Fr   87  --   7.52457030E+02  8.66486471E+01 -6.55793300E-04  9.00266456E+00
  17   17   17     Fr   87  --   7.39193792E+02  8.02862433E+01  7.32992682E-03  8.97742961E+00
  18   18   18     Fr   87  --   7.40504627E+02  8.57954342E+01  6.83494819E-03  8.97772856E+00
  19   19   19     Fr   87  --   5.43425381E+02  8.23922574E+01  8.03414393E-01  8.94081965E+00
  20   20   20     Fr   87  --   5.44163206E+02  8.09983328E+01  7.99397472E-01  8.94052726E+00
  21   21   21     Fr   87  --   5.51042540E+02  8.77977201E+01  7.99588896E-01  8.93932562E+00
  22   22   22     Fr   87  --   5.48774448E+02  8.09861482E+01  7.93543603E-01  8.93889616E+00
  23   23   23     Fr   87  --   7.46510721E+02  9.93648086E+01  6.16210608E-03  8.97875689E+00
  24   24   24     Fr   87  --   7.42412150E+02  8.10970906E+01  6.56798410E-03  8.97821284E+00
------------------------------------------------------------------------------------------------
  Sum                            1.51081173E+04  1.99729982E+03 -4.76015822E-10  2.60000001E+02
```

critic2 took 36.7 s, reading the grids included, with 16 threads (AMD EPYC).

| Element | Valence | Mean N | Hirshfeld charge (e) | Bader charge (e) |
| --- | --- | --- | --- | --- |
| Fr | 9 | 8.984 | +0.016 | +0.093 |
| Hg | 20 | 20.081 | -0.081 | -0.463 |

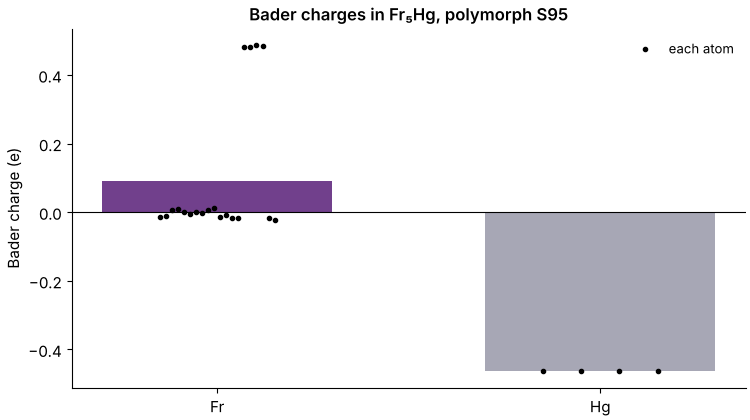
The Bader charge of each atom (dots) and each element's mean (bars).

Neighbours are pairs with no third atom in the sphere that they span, and within 1.2 times either atom's nearest distance, with each distance scaled by the two covalent radii. A contact with under a fifth of the density of the densest one between the same elements is left out, as is one whose line dips twice. Along each pair's straight line the density of all electrons was interpolated, and its least value found. That lies close to the bond critical point of an unbent bond. It is low where closed shells touch, and higher where electrons are shared. Its place divides the distance into two radii.

| Pair | Distance (Å) | In the cell | Least density (e/Å³) | First radius (Å) | Second radius (Å) |
| --- | --- | --- | --- | --- | --- |
| Hg3–Hg4 | 3.029 | 1 | 0.218 | 1.51 | 1.51 |
| Hg1–Hg2 | 3.060 | 1 | 0.207 | 1.53 | 1.53 |
| Hg3–Hg4 | 3.089 | 1 | 0.200 | 1.54 | 1.54 |
| Fr15–Hg4 | 3.826 | 1 | 0.064 | 1.91 | 1.91 |
| Fr16–Hg2 | 3.827 | 1 | 0.064 | 1.91 | 1.91 |
| Fr15–Hg1 | 3.831 | 1 | 0.063 | 1.92 | 1.92 |
| Fr17–Hg2 | 3.831 | 1 | 0.063 | 1.92 | 1.92 |
| Fr16–Hg3 | 3.832 | 1 | 0.063 | 1.92 | 1.92 |
| Fr17–Hg3 | 3.834 | 1 | 0.063 | 1.92 | 1.92 |
| Fr18–Hg1 | 3.836 | 1 | 0.062 | 1.92 | 1.92 |
| Fr18–Hg4 | 3.846 | 1 | 0.062 | 1.92 | 1.92 |
| Fr15–Hg1 | 3.870 | 1 | 0.060 | 1.94 | 1.94 |
| Fr17–Hg2 | 3.883 | 1 | 0.059 | 1.94 | 1.94 |
| Fr18–Hg1 | 3.885 | 1 | 0.059 | 1.94 | 1.94 |
| Fr16–Hg2 | 3.891 | 1 | 0.058 | 1.95 | 1.95 |
| Fr16–Hg3 | 3.893 | 1 | 0.058 | 1.95 | 1.95 |
| Fr15–Hg4 | 3.903 | 1 | 0.057 | 1.95 | 1.95 |
| Fr17–Hg3 | 3.908 | 1 | 0.057 | 1.95 | 1.95 |
| Fr18–Hg4 | 3.912 | 1 | 0.057 | 1.96 | 1.96 |
| Fr15–Hg3 | 3.964 | 1 | 0.052 | 1.98 | 1.98 |
| Fr17–Hg4 | 3.969 | 1 | 0.052 | 1.98 | 1.98 |
| Fr18–Hg2 | 3.986 | 1 | 0.051 | 1.99 | 1.99 |
| Fr15–Hg2 | 3.989 | 1 | 0.051 | 1.99 | 1.99 |
| Fr16–Hg1 | 3.992 | 1 | 0.051 | 2.00 | 2.00 |
| Fr16–Hg4 | 3.996 | 1 | 0.050 | 2.00 | 2.00 |
| Fr17–Hg1 | 4.007 | 1 | 0.050 | 2.00 | 2.00 |
| Fr18–Hg3 | 4.010 | 1 | 0.049 | 2.00 | 2.00 |

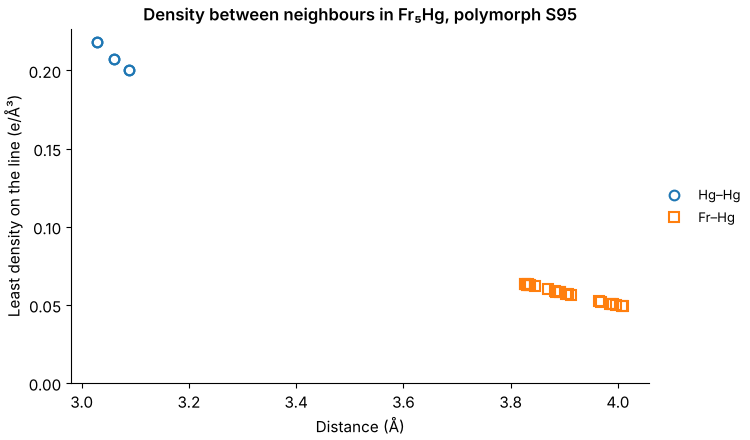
The least electron density on the straight line between each pair of neighbours, against their distance.

This is the density in e/Å³ along the densest contact of each pair of elements, against the share of the way from the first atom to the second.

| Share | Hg–Hg, 3.03 Å | Fr–Hg, 3.83 Å |
| --- | --- | --- |
| 0.15 | 17.2 | 8.21 |
| 0.20 | 7.03 | 2.36 |
| 0.25 | 2.81 | 1.05 |
| 0.30 | 1.22 | 0.525 |
| 0.35 | 0.608 | 0.261 |
| 0.40 | 0.352 | 0.133 |
| 0.45 | 0.247 | 0.0784 |
| 0.50 | 0.218 | 0.0637 |
| 0.55 | 0.247 | 0.075 |
| 0.60 | 0.352 | 0.115 |
| 0.65 | 0.608 | 0.205 |
| 0.70 | 1.22 | 0.414 |
| 0.75 | 2.81 | 0.971 |
| 0.80 | 7.03 | 2.7 |
| 0.85 | 17.2 | 8.49 |

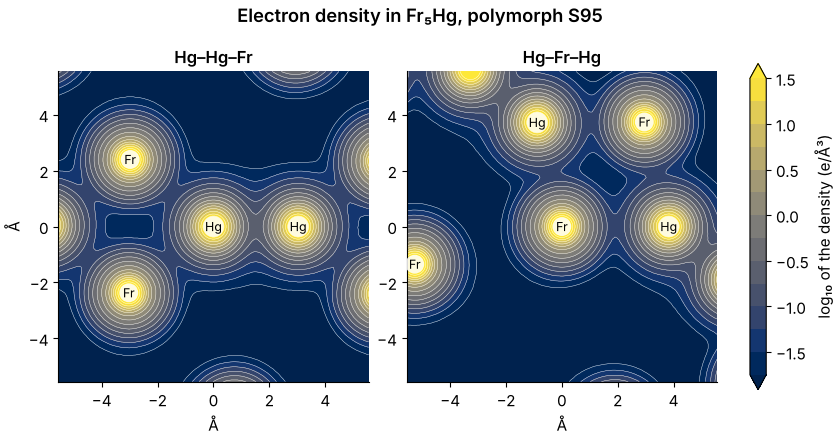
The density of all electrons in planes through Hg–Hg–Fr and Hg–Fr–Hg, with contours a quarter of a decade apart. Atoms within 0.35 Å of a plane are labelled.

The electron localisation function, ELF, is near 1 where electrons pair, 0.5 in a uniform gas, and near 0 between closed shells. It was found from the smooth valence orbitals on a grid of 32×60×280 points, so it is only qualitative near a nucleus, and means nothing inside the cores. These are its values along the same lines.

| Share | Hg–Hg | Fr–Hg |
| --- | --- | --- |
| 0.25 | 0.50 | 0.89 |
| 0.30 | 0.40 | 0.83 |
| 0.35 | 0.32 | 0.68 |
| 0.40 | 0.26 | 0.34 |
| 0.45 | 0.22 | 0.10 |
| 0.50 | 0.19 | 0.06 |
| 0.55 | 0.22 | 0.12 |
| 0.60 | 0.26 | 0.26 |
| 0.65 | 0.32 | 0.33 |
| 0.70 | 0.40 | 0.35 |
| 0.75 | 0.50 | 0.40 |

| Pair | Mean ELF where the density is least |
| --- | --- |
| Hg–Hg | 0.19 |
| Fr–Hg | 0.06 |

Its maxima above 0.6 that lie over 0.45 Å from every nucleus mark bonding pairs, lone pairs, or the closed outer shell of an anion or a cation. One this close to a heavy atom can lie inside its core. In a void with almost no density the function is unreliable. This is the highest beside each site.

| Nearest site | ELF | Fractional position | Distance (Å) | Next nearest | Its distance (Å) |
| --- | --- | --- | --- | --- | --- |
| Fr18 | 0.90 | 0.812 0.250 0.782 | 0.88 | Hg4 | 3.31 |
| Fr17 | 0.90 | 0.312 0.733 0.782 | 0.85 | Hg2 | 3.37 |
| Fr16 | 0.90 | 0.344 0.767 0.714 | 0.85 | Hg3 | 3.30 |
| Fr15 | 0.90 | 0.844 0.283 0.714 | 0.86 | Hg4 | 3.32 |
| Fr10 | 0.90 | 0.125 0.267 0.379 | 0.87 | Fr7 | 4.62 |
| Fr4 | 0.90 | 0.969 0.767 0.079 | 0.87 | Fr1 | 4.54 |
| Fr9 | 0.90 | 0.625 0.750 0.421 | 0.88 | Fr11 | 4.49 |
| Fr7 | 0.90 | 0.188 0.600 0.279 | 0.87 | Fr5 | 4.57 |
| Fr3 | 0.90 | 0.469 0.267 0.118 | 0.88 | Fr5 | 4.51 |
| Fr8 | 0.90 | 0.750 0.100 0.279 | 0.87 | Fr5 | 4.41 |
| Fr14 | 0.90 | 0.875 0.617 0.618 | 0.88 | Fr15 | 4.60 |
| Fr2 | 0.90 | 0.688 0.567 0.996 | 0.88 | Fr1 | 5.00 |
| Fr12 | 0.90 | 0.375 0.417 0.482 | 0.88 | Fr10 | 4.51 |
| Fr5 | 0.90 | 0.875 0.417 0.182 | 0.89 | Fr3 | 4.76 |
| Fr19 | 0.90 | 0.594 0.967 0.911 | 0.88 | Fr20 | 4.67 |
| Fr11 | 0.90 | 0.812 0.967 0.504 | 0.88 | Fr12 | 4.92 |
| Fr20 | 0.90 | 0.031 0.450 0.904 | 0.86 | Fr19 | 4.70 |
| Fr13 | 0.90 | 0.375 0.150 0.618 | 0.88 | Fr15 | 4.52 |
| Fr6 | 0.90 | 0.188 0.917 0.196 | 0.88 | Fr5 | 5.04 |
| Fr1 | 0.90 | 0.938 0.133 0.000 | 0.88 | Fr2 | 4.70 |

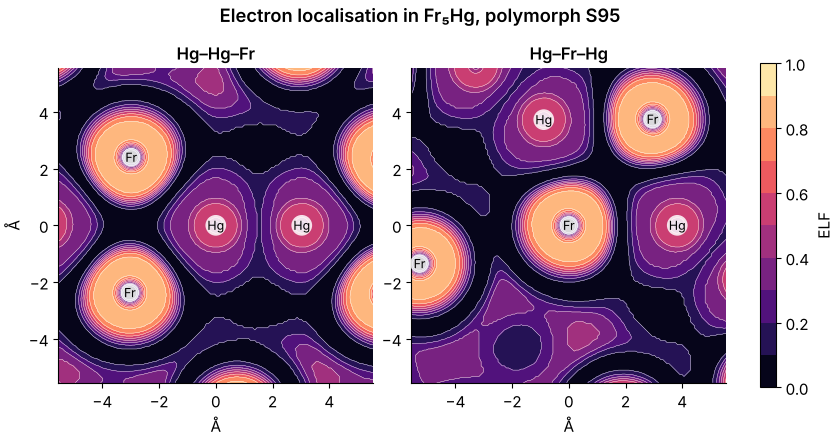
The electron localisation function of the valence electrons in planes through Hg–Hg–Fr and Hg–Fr–Hg. Atoms within 0.35 Å of a plane are labelled, and values inside their cores mean nothing. Any specks or ragged edges where the density is low are numerical noise.

VASP averages an electron's electrostatic energy in the smooth density over a small sphere round each nucleus. Between atoms of one element, a lower energy tends to bind the core electrons more tightly. It isn't a core level, which also feels exchange and correlation, and the true shape of the atom's own shells inside its sphere. So calculated core levels can split by more or less. These are VASP's values in eV, with the atoms in order of atomic number.

```
 average (electrostatic) potential at core
       1-100.3659       2-100.3645       3-100.3643       4-100.3647       5 -60.4541
       6 -60.4564       7 -60.4669       8 -60.4600       9 -60.4661      10 -60.4564
      11 -60.4614      12 -60.4689      13 -60.4629      14 -60.4747      15 -60.4567
      16 -60.4567      17 -60.5071      18 -60.5038      19 -59.8903      20 -59.8910
      21 -59.8902      22 -59.9029      23 -60.5018      24 -60.5084
```

| Site | Energy at the core (eV) | Below the element's mean (eV) | Madelung potential of the Bader charges (V) |
| --- | --- | --- | --- |
| Fr1 | -60.454 | +0.10 | +0.23 |
| Fr2 | -60.456 | +0.10 | +0.22 |
| Fr3 | -60.467 | +0.11 | +0.25 |
| Fr4 | -60.460 | +0.10 | +0.24 |
| Fr5 | -60.466 | +0.11 | – |
| Fr6 | -60.456 | +0.10 | +0.36 |
| Fr7 | -60.461 | +0.10 | – |
| Fr8 | -60.469 | +0.11 | +0.39 |
| Fr9 | -60.463 | +0.11 | +0.34 |
| Fr10 | -60.475 | +0.12 | +0.33 |
| Fr11 | -60.457 | +0.10 | +0.34 |
| Fr12 | -60.457 | +0.10 | +0.32 |
| Fr13 | -60.507 | +0.15 | +0.49 |
| Fr14 | -60.504 | +0.15 | +0.48 |
| Fr15 | -59.890 | -0.47 | -4.25 |
| Fr16 | -59.891 | -0.47 | -4.23 |
| Fr17 | -59.890 | -0.47 | -4.26 |
| Fr18 | -59.903 | -0.45 | -4.23 |
| Fr19 | -60.502 | +0.14 | +0.42 |
| Fr20 | -60.508 | +0.15 | +0.44 |
| Hg1 | -100.366 | 0.00 | -0.17 |
| Hg2 | -100.365 | 0.00 | -0.16 |
| Hg3 | -100.364 | 0.00 | -0.19 |
| Hg4 | -100.365 | 0.00 | -0.22 |

The Madelung potentials are Ewald sums over point charges at the other nuclei. A higher one binds electrons more tightly, but it leaves out the atom's own charge and the shapes of its neighbours, so it need not follow small shifts. Their energy, E = ½ Σ qV, is -0.17 eV per atom with the Bader charges.

## Elastic constants of Fr5Hg, polymorph S95

The elastic tensor says how hard the crystal is to deform in each way, and so whether it is mechanically stable, how stiff a polycrystal or a film of it would be, and how fast sound travels in it. It is found here by straining the cell a little, relaxing the atoms and reading the stress.

### The set-up

The calculations are in VASP, with the projector augmented-wave method, plane waves up to 600 eV and r²SCAN+rVV10. The cell has 24 atoms, and its k-mesh is 8×5×1, centred on Γ. Since it is treated as a metal, as this cell has no gap at rest in this functional without spin polarisation, the levels are filled by linear tetrahedra, without Blöchl's correction and ignoring SIGMA, and the strains are twice the usual ones. Both lessen the swing of the shear constants with the mesh. There is no spin polarisation or spin–orbit coupling. Every distorted cell keeps that mesh and the same Fourier grids, of which the finer is 80×144×648, so that the errors of the grids cancel between cells. VASP calculates one fixed geometry at a time, which is called a point, and a quasi-Newton optimiser outside it moves the atoms between points, with a first guess at the curvatures that it corrects as it goes. The first point of a run starts from rough orbitals in PBE.

These settings move the minimum a little, so the cell was relaxed again, from where an earlier relaxation had ended, and then the atoms alone. The points' volumes were 2238.79, 2194.28, 2233.87, 2232.53, 2231.07, 2233.51, 2235.87, 2234.92, 2233.27, 2232.67, 2233.36, 2233.08, 2233.54, 2233.54, 2189.11, 2233.64, 2233.64, 2233.64, 2233.64, 2233.64, 2233.64, 2233.64, 2233.64, 2233.64, 2233.64, 2233.64, 2233.64, 2233.64, 2233.64 and 2233.64 Å³. The second is a deliberate change, which tests the stress against the energy. A soft crystal's stress depends strongly on where its atoms sit, so the limit on forces is 3 meV/Å, or 6 after eight points. VASP's input for the last of these points was:

```
ENCUT = 600
PREC = Normal
LASPH = True
GGA_COMPAT = False
LMAXMIX = 6
LREAL = False
ISIF = 2
ALGO = Normal
EDIFF = 1.2e-06
NELM = 100
NELMIN = 14
NBANDS = 152
ISMEAR = -4
SIGMA = 0.03
NGXF = 80
NGYF = 144
NGZF = 648
NGX = 36
NGY = 60
NGZ = 288
AMIX = 0.4
AMIX_MAG = 0.6
BMIX_MAG = 0.3
AMIN = 0.002
METAGGA = R2SCAN
LUSE_VDW = True
IVDW_NL = 2
BPARAM = 11.95
CPARAM = 0.0093
```

The run was last resumed at point 27, which starts the electrons afresh. There they settled in these cycles, whose columns are the step, the energy in eV, its change, the change of the band energy, the number of evaluations, and the residuals of the orbitals and of the density:

```
DAV:   1    -0.143500083170E+04   -0.14350E+04   -0.75389E+00  8025   0.831E+00    0.142E+01
DAV:   2    -0.143475082561E+04    0.25001E+00   -0.40230E+00 11205   0.307E+00    0.422E+00
DAV:   3    -0.143477641144E+04   -0.25586E-01   -0.12743E-01  9795   0.882E-01    0.253E+00
DAV:   4    -0.143478153014E+04   -0.51187E-02   -0.37205E-02 11250   0.444E-01    0.107E+00
DAV:   5    -0.143478573927E+04   -0.42091E-02   -0.11223E-02  9510   0.244E-01    0.173E-01
DAV:   6    -0.143478693214E+04   -0.11929E-02   -0.29649E-03 10635   0.126E-01    0.994E-02
DAV:   7    -0.143478750188E+04   -0.56974E-03   -0.76780E-04  9585   0.660E-02    0.681E-02
DAV:   8    -0.143478779802E+04   -0.29614E-03   -0.38862E-04  8850   0.456E-02    0.260E-02
DAV:   9    -0.143478792295E+04   -0.12493E-03   -0.23308E-04  7815   0.369E-02    0.115E-02
DAV:  10    -0.143478795216E+04   -0.29214E-04   -0.68985E-05  9885   0.176E-02    0.862E-03
DAV:  11    -0.143478796496E+04   -0.12797E-04   -0.33560E-05  7110   0.151E-02    0.489E-03
DAV:  12    -0.143478796514E+04   -0.17656E-06   -0.50757E-06  6330   0.517E-03    0.309E-03
DAV:  13    -0.143478796549E+04   -0.35281E-06   -0.11868E-06  5430   0.383E-03    0.189E-03
DAV:  14    -0.143478796533E+04    0.15749E-06   -0.35472E-07  4530   0.293E-03
```

For each point the next listing has VASP's last cycle, its energy in eV and its stress, and then the largest force. The stress is in kbar, in the order xx, yy, zz, xy, yz, zx, and is positive in compression. Below, stresses are multiplied by −0.1, to be in GPa and positive in tension, and are put in the order xx, yy, zz, yz, xz, xy.

```
point 1
DAV:  13    -0.143469415478E+04   -0.10748E-05   -0.54748E-06  5208   0.638E-03
   1 F= -.14346942E+04 E0= -.14346942E+04  d E =0.000000E+00
  in kB       0.94867    -0.78863    -0.49960     0.16776    -0.06412     0.12359
  largest force 38.2 meV/Å
point 2
DAV:  12    -0.143468796444E+04   -0.11749E-06   -0.90767E-07  4056   0.546E-03
   1 F= -.14346880E+04 E0= -.14346880E+04  d E =0.000000E+00
  in kB       1.50565    -0.22821     0.05778     0.17916    -0.04341     0.11190
  largest force 43.4 meV/Å
point 3
DAV:  14    -0.143473192511E+04   -0.89970E-06   -0.87763E-07  4184   0.459E-03
   1 F= -.14347319E+04 E0= -.14347319E+04  d E =0.000000E+00
  in kB       0.62879    -0.37852    -0.35012    -0.04570    -0.12518     0.05319
  largest force 25.3 meV/Å
point 4
DAV:  12    -0.143475357899E+04   -0.73400E-06   -0.15767E-06  4752   0.602E-03
   1 F= -.14347536E+04 E0= -.14347536E+04  d E =0.000000E+00
  in kB       0.10851    -0.15588    -0.18596    -0.01615    -0.15856     0.09020
  largest force 23.2 meV/Å
point 5
DAV:  12    -0.143476406261E+04   -0.11702E-05   -0.22305E-06  4688   0.666E-03
   1 F= -.14347641E+04 E0= -.14347641E+04  d E =0.000000E+00
  in kB      -0.29330    -0.15894     0.01041    -0.05883    -0.03145     0.11137
  largest force 23.9 meV/Å
point 6
DAV:  13    -0.143477074345E+04   -0.80144E-06   -0.21677E-06  4624   0.649E-03
   1 F= -.14347707E+04 E0= -.14347707E+04  d E =0.000000E+00
  in kB      -0.39948     0.01084    -0.11901    -0.05288    -0.04235     0.09271
  largest force 23.5 meV/Å
point 7
DAV:  13    -0.143477623375E+04   -0.68997E-06   -0.15926E-06  4560   0.598E-03
   1 F= -.14347762E+04 E0= -.14347762E+04  d E =0.000000E+00
  in kB      -0.36892    -0.21992    -0.15722    -0.04436    -0.02339     0.05284
  largest force 21.5 meV/Å
point 8
DAV:  12    -0.143477858339E+04   -0.99651E-06   -0.14179E-06  4440   0.613E-03
   1 F= -.14347786E+04 E0= -.14347786E+04  d E =0.000000E+00
  in kB      -0.19099    -0.24397    -0.22737     0.02796     0.00396     0.02512
  largest force 13.7 meV/Å
point 9
DAV:  11    -0.143477979119E+04    0.13977E-06   -0.29788E-06  5208   0.111E-02
   1 F= -.14347798E+04 E0= -.14347798E+04  d E =0.000000E+00
  in kB      -0.13346    -0.22446    -0.21565     0.02553     0.01292     0.01157
  largest force 15.9 meV/Å
point 10
DAV:  11    -0.143478104056E+04    0.57563E-06   -0.36738E-06  5496   0.101E-02
   1 F= -.14347810E+04 E0= -.14347810E+04  d E =0.000000E+00
  in kB      -0.13804    -0.16446    -0.19058     0.01056     0.00187     0.00688
  largest force 15.9 meV/Å
point 11
DAV:  18    -0.143478280500E+04    0.40561E-06   -0.24243E-07  3744   0.308E-03
   1 F= -.14347828E+04 E0= -.14347828E+04  d E =0.000000E+00
  in kB      -0.24148    -0.10101    -0.22092    -0.02620    -0.04996    -0.01947
  largest force 33.5 meV/Å
point 12
DAV:  16    -0.143478121399E+04   -0.10462E-06   -0.57216E-07  3920   0.498E-03
   1 F= -.14347812E+04 E0= -.14347812E+04  d E =0.000000E+00
  in kB      -0.28285    -0.00566    -0.20423    -0.08184    -0.09455    -0.02899
  largest force 33.1 meV/Å
point 13
DAV:  10    -0.143478479129E+04    0.34870E-07   -0.11145E-05  6104   0.130E-02
   1 F= -.14347848E+04 E0= -.14347848E+04  d E =0.000000E+00
  in kB      -0.24578    -0.13544    -0.19916     0.01410    -0.03843    -0.00425
  largest force 14.9 meV/Å
point 14
DAV:  13    -0.143478479312E+04   -0.71054E-06   -0.22381E-06  5820   0.451E-03
   1 F= -.14347848E+04 E0= -.14347848E+04  d E =0.000000E+00
  in kB      -0.24637    -0.13794    -0.20019     0.01536    -0.03725    -0.00402
  largest force 13.4 meV/Å
point 15
DAV:  12    -0.143477359540E+04   -0.83928E-06   -0.85181E-07  4485   0.415E-03
   1 F= -.14347736E+04 E0= -.14347736E+04  d E =0.000000E+00
  in kB       0.36667     0.73270     0.29047     0.01924    -0.09361     0.00339
  largest force 19.6 meV/Å
point 16
DAV:  13    -0.143478573387E+04   -0.51218E-06   -0.72337E-07  4440   0.399E-03
   1 F= -.14347857E+04 E0= -.14347857E+04  d E =0.000000E+00
  in kB      -0.20566    -0.19331    -0.22318    -0.01625    -0.01886    -0.01526
  largest force 12.9 meV/Å
point 17
DAV:   5    -0.143478573371E+04   -0.52256E-07   -0.39007E-07  4305   0.326E-03
   1 F= -.14347857E+04 E0= -.14347857E+04  d E =0.000000E+00
  in kB      -0.20334    -0.19675    -0.22204    -0.01733    -0.01826    -0.01468
  largest force 12.8 meV/Å
point 18
DAV:  11    -0.143478476584E+04   -0.10813E-05   -0.41764E-06  7380   0.846E-03
   1 F= -.14347848E+04 E0= -.14347848E+04  d E =0.000000E+00
  in kB      -0.19312    -0.19730    -0.21932    -0.01655    -0.02405    -0.02509
  largest force 28.0 meV/Å
point 19
DAV:  11    -0.143478650931E+04   -0.63954E-06   -0.11287E-06  5400   0.454E-03
   1 F= -.14347865E+04 E0= -.14347865E+04  d E =0.000000E+00
  in kB      -0.19974    -0.20245    -0.22240    -0.01635    -0.02295    -0.02292
  largest force 5.6 meV/Å
point 20
DAV:   8    -0.143478696145E+04   -0.69112E-06   -0.45327E-06  8250   0.823E-03
   1 F= -.14347870E+04 E0= -.14347870E+04  d E =0.000000E+00
  in kB      -0.19189    -0.20097    -0.22026    -0.01955    -0.02986    -0.02702
  largest force 20.7 meV/Å
point 21
DAV:  14    -0.143478705850E+04   -0.75903E-07   -0.24669E-07  4365   0.269E-03
   1 F= -.14347871E+04 E0= -.14347871E+04  d E =0.000000E+00
  in kB      -0.18928    -0.20099    -0.22321    -0.02255    -0.03821    -0.03079
  largest force 11.6 meV/Å
point 22
DAV:  14    -0.143478746843E+04   -0.25408E-07   -0.13302E-07  4230   0.196E-03
   1 F= -.14347875E+04 E0= -.14347875E+04  d E =0.000000E+00
  in kB      -0.19271    -0.20865    -0.22776    -0.02160    -0.03428    -0.02637
  largest force 4.9 meV/Å
point 23
DAV:  14    -0.143478763813E+04   -0.22355E-07   -0.13572E-07  4365   0.191E-03
   1 F= -.14347876E+04 E0= -.14347876E+04  d E =0.000000E+00
  in kB      -0.19458    -0.20971    -0.22945    -0.02312    -0.03027    -0.01940
  largest force 5.2 meV/Å
point 24
DAV:  14    -0.143478776305E+04   -0.39461E-07   -0.20329E-07  4335   0.257E-03
   1 F= -.14347878E+04 E0= -.14347878E+04  d E =0.000000E+00
  in kB      -0.19429    -0.20924    -0.22818    -0.02451    -0.03085    -0.01471
  largest force 6.0 meV/Å
point 25
DAV:  14    -0.143478784553E+04   -0.56389E-08   -0.12178E-07  4230   0.192E-03
   1 F= -.14347878E+04 E0= -.14347878E+04  d E =0.000000E+00
  in kB      -0.19179    -0.20872    -0.22540    -0.02358    -0.03328    -0.01508
  largest force 3.9 meV/Å
point 26
DAV:  14    -0.143478796541E+04   -0.30243E-07   -0.12409E-07  4275   0.176E-03
   1 F= -.14347880E+04 E0= -.14347880E+04  d E =0.000000E+00
  in kB      -0.19130    -0.20998    -0.22547    -0.02402    -0.03537    -0.01544
  largest force 3.2 meV/Å
point 27
DAV:  14    -0.143478796533E+04    0.15749E-06   -0.35472E-07  4530   0.293E-03
   1 F= -.14347880E+04 E0= -.14347880E+04  d E =0.000000E+00
  in kB      -0.18977    -0.20815    -0.22362    -0.02391    -0.03558    -0.01554
  largest force 3.0 meV/Å
point 28
DAV:  14    -0.143478798033E+04   -0.12453E-07   -0.11658E-07  4320   0.183E-03
   1 F= -.14347880E+04 E0= -.14347880E+04  d E =0.000000E+00
  in kB      -0.19305    -0.21054    -0.22947    -0.02484    -0.03543    -0.01355
  largest force 3.8 meV/Å
point 29
DAV:  14    -0.143478802751E+04   -0.47694E-08   -0.97839E-08  4275   0.175E-03
   1 F= -.14347880E+04 E0= -.14347880E+04  d E =0.000000E+00
  in kB      -0.19317    -0.21076    -0.23017    -0.02497    -0.03508    -0.01306
  largest force 1.6 meV/Å
point 30
DAV:  14    -0.143478802756E+04   -0.13206E-08   -0.94773E-09  4260   0.422E-04
   1 F= -.14347880E+04 E0= -.14347880E+04  d E =0.000000E+00
  in kB      -0.19334    -0.21087    -0.23031    -0.02497    -0.03508    -0.01304
  largest force 1.6 meV/Å
```

The last point's cell, and its atoms' positions in Å and forces in eV/Å, follow. The atoms are in the order 4 Hg and 20 Fr.

```
  volume of cell :     2233.64
      direct lattice vectors                 reciprocal lattice vectors
     5.432375100 -0.039283500  0.260465300     0.184639267 -0.004056707 -0.012243920
     0.177126800  9.240037000 -0.390361800     0.000970517  0.108039324 -0.003946965
     2.990483800  1.601258600 44.566193400    -0.001070616  0.000970041  0.022475520

 POSITION                                       TOTAL-FORCE (eV/Angst)
 -----------------------------------------------------------------------------------
      3.79185      2.04774     33.41161         0.000552     -0.000233      0.001193
      6.66056      9.72584     33.21985         0.000263      0.001175      0.000159
      6.59688      6.64805     33.34641        -0.001003     -0.000610      0.000416
      3.85589      5.12574     33.28437         0.001566      0.000416     -0.000209
      3.30305      2.36237     44.50018        -0.000313      0.000145     -0.000049
      6.10176      6.96230     44.43510        -0.000432      0.000349     -0.000051
      2.79322      2.44492      4.41669        -0.000238      0.000278      0.000133
      5.58722      7.04567      4.35040        -0.000113      0.000103      0.000171
      5.26350      4.12217      8.90359         0.000039      0.000003     -0.000034
      2.62649      8.76123      8.57786        -0.000158      0.000348     -0.000265
      2.30097      5.89274     13.13212        -0.000034     -0.000235      0.000381
      4.93901      1.25213     13.45840         0.000064      0.000709      0.000042
      4.75896      7.59889     17.62122         0.000150     -0.000853      0.000376
      1.96569      2.99632     17.68868         0.000181      0.000999     -0.000190
      1.77413      9.36947     21.84861         0.000683     -0.001105     -0.000071
      4.40891      4.72950     22.17625         0.000709      0.000250     -0.000429
      4.12733      1.84158     26.73697         0.000692     -0.000320      0.000936
      6.92292      6.44257     26.67713         0.000616     -0.000379     -0.000168
      6.65144      3.46508     31.11570        -0.001265      0.000317     -0.000278
      4.02330      8.10635     30.79059        -0.000708     -0.000674     -0.000335
      3.80496      8.30713     35.51291         0.000000     -0.000175     -0.000537
      6.43313      3.66849     35.83842        -0.000498     -0.001034     -0.000801
      6.35549      9.88778     39.87707        -0.000418      0.000264     -0.000268
      3.56032      5.28757     39.94293        -0.000338      0.000262     -0.000121
 -----------------------------------------------------------------------------------
    total drift:                               -0.003614      0.001510      0.004401
```

This is the unstrained structure of polymorph S95. Reduced by its symmetry, with the conventional cell in Å and degrees and one atom of each site, it is:

```
P1; a 5.439, b 9.250, c 44.403, α 89.6, β 89.6, γ 89.4
Fr 0.946 0.917 0.999
Fr 0.447 0.417 0.999
Fr 0.450 0.751 0.099
Fr 0.952 0.251 0.099
Fr 0.955 0.585 0.198
Fr 0.457 0.085 0.198
Fr 0.461 0.413 0.298
Fr 0.960 0.913 0.298
Fr 0.970 0.244 0.398
Fr 0.467 0.744 0.398
Fr 0.480 0.072 0.498
Fr 0.978 0.572 0.498
Fr 0.974 0.903 0.598
Fr 0.476 0.403 0.598
Fr 0.471 0.742 0.696
Fr 0.971 0.242 0.696
Fr 0.964 0.239 0.802
Fr 0.464 0.739 0.802
Fr 0.456 0.083 0.899
Fr 0.954 0.583 0.899
Hg 0.968 0.907 0.749
Hg 0.467 0.074 0.749
Hg 0.468 0.407 0.749
Hg 0.967 0.574 0.749
Fr has 0 or 7 neighbours at 3.88–4.73 Å; Hg has 9 neighbours at 3.08–3.94 Å.
```

Tensors and directions refer to the Cartesian frame of the conventional cell's vectors. In it the conventional cell's vectors, in Å, are:

```
a = -5.4324 0.0393 -0.2605
b = -0.1771 -9.2400 0.3904
c = -2.4419 1.6405 44.3057
```

### The strained cells

Hooke's law in Voigt's notation is σ = C ε, where the indices 1 to 6 stand for xx, yy, zz, yz, xz and xy, and a shear is the engineering strain, twice the tensor's entry. The symmetry of this cell leaves 21 independent constants. Each strain gives six stresses, and 6 strains fix them all. Each is taken with both signs, and half the difference of the two stresses is used, which cancels the stress at rest and the term of second order. In each run the first point has the atoms carried along by the strain, and the later ones relax them at a fixed cell. The last geometry is calculated again, from its own orbitals, since the stress settles later than the energy. The forces' change between such repeats is their noise, and can take them a little over the limit.

Strain 1 is ε₄ = 3%.

```
point 1
DAV:  13    -0.143477717245E+04   -0.10069E-06   -0.24162E-06  5895   0.424E-03
   1 F= -.14347772E+04 E0= -.14347772E+04  d E =0.000000E+00
  in kB      -0.32876    -0.03768    -0.17272    -0.01952    -0.49705    -0.03374
  largest force 39.4 meV/Å
point 2
DAV:  11    -0.143478199922E+04   -0.58103E-06   -0.26053E-06  6075   0.547E-03
   1 F= -.14347820E+04 E0= -.14347820E+04  d E =0.000000E+00
  in kB      -0.32959    -0.02991    -0.18667    -0.03627    -0.27484    -0.05136
  largest force 6.8 meV/Å
point 3
DAV:   8    -0.143478197988E+04   -0.92452E-07   -0.38549E-06  6615   0.929E-03
   1 F= -.14347820E+04 E0= -.14347820E+04  d E =0.000000E+00
  in kB      -0.33641    -0.02095    -0.19128    -0.03733    -0.25075    -0.04610
  largest force 7.4 meV/Å
point 4
DAV:   7    -0.143478210696E+04   -0.11504E-05   -0.10521E-05  9375   0.895E-03
   1 F= -.14347821E+04 E0= -.14347821E+04  d E =0.000000E+00
  in kB      -0.33380    -0.01592    -0.18682    -0.03744    -0.25203    -0.04289
  largest force 4.2 meV/Å
point 5
DAV:  14    -0.143478177867E+04   -0.39439E-07   -0.19944E-07  4320   0.255E-03
   1 F= -.14347818E+04 E0= -.14347818E+04  d E =0.000000E+00
  in kB      -0.33426    -0.01688    -0.18945    -0.03844    -0.26336    -0.03402
  largest force 11.5 meV/Å
point 6
DAV:  14    -0.143478213862E+04   -0.21551E-07   -0.14554E-07  4320   0.220E-03
   1 F= -.14347821E+04 E0= -.14347821E+04  d E =0.000000E+00
  in kB      -0.33288    -0.02116    -0.18865    -0.03763    -0.26002    -0.04281
  largest force 2.4 meV/Å
point 7
DAV:  14    -0.143478217856E+04   -0.11234E-07   -0.81486E-08  4275   0.158E-03
   1 F= -.14347822E+04 E0= -.14347822E+04  d E =0.000000E+00
  in kB      -0.33223    -0.02631    -0.19010    -0.03708    -0.26686    -0.04249
  largest force 4.7 meV/Å
point 8
DAV:  14    -0.143478221321E+04   -0.84001E-08   -0.80709E-08  4305   0.162E-03
   1 F= -.14347822E+04 E0= -.14347822E+04  d E =0.000000E+00
  in kB      -0.33224    -0.02300    -0.19055    -0.03736    -0.26560    -0.04225
  largest force 2.0 meV/Å
point 9
DAV:  14    -0.143478223558E+04   -0.10805E-07   -0.76926E-08  4320   0.138E-03
   1 F= -.14347822E+04 E0= -.14347822E+04  d E =0.000000E+00
  in kB      -0.33183    -0.02051    -0.19062    -0.03803    -0.26037    -0.04434
  largest force 2.2 meV/Å
point 10
DAV:  14    -0.143478223561E+04    0.28012E-09   -0.70637E-09  4050   0.405E-04
   1 F= -.14347822E+04 E0= -.14347822E+04  d E =0.000000E+00
  in kB      -0.33169    -0.02038    -0.19041    -0.03803    -0.26035    -0.04433
  largest force 2.2 meV/Å
```

The last point's cell, positions and forces are:

```
  volume of cell :     2233.14
      direct lattice vectors                 reciprocal lattice vectors
     5.432375100 -0.035376500  0.259876000     0.184639267 -0.003873920 -0.012185811
     0.177126800  9.234181600 -0.251761200     0.000970516  0.108122856 -0.005568808
     2.990483800  2.269751500 44.590212300    -0.001070616  0.000633051  0.022466024

 POSITION                                       TOTAL-FORCE (eV/Angst)
 -----------------------------------------------------------------------------------
      3.79101      2.55176     33.43932        -0.001158     -0.001810     -0.000380
      6.65839     10.22788     33.36478        -0.000580      0.000995     -0.000742
      6.59500      7.15108     33.44348        -0.001125     -0.001513     -0.000490
      3.85331      5.62853     33.36148         0.000186      0.001220     -0.001008
      3.27891      3.03503     44.52908        -0.000298     -0.000663      0.000568
      6.07697      7.63186     44.53372        -0.000176      0.001275     -0.000061
      2.76880      2.52396      4.45156        -0.000128     -0.000879      0.000023
      5.56262      7.12073      4.45557        -0.000196      0.001233     -0.000836
      5.25320      4.26981      8.96653        -0.000196     -0.001219      0.000344
      2.61463      8.90126      8.71115        -0.000108      0.001322     -0.000421
      2.31251      6.09040     13.22377         0.000172     -0.000651      0.000294
      4.95034      1.45412     13.48150         0.000210      0.000663     -0.000362
      4.78743      7.85110     17.74111         0.000162     -0.000158      0.000366
      1.99336      3.25193     17.73854         0.000189     -0.000170      0.000008
      1.80537      9.67750     21.99668         0.000177     -0.000660     -0.000011
      4.43915      5.04168     22.25277         0.000221      0.000086     -0.000121
      4.15722      2.23958     26.77464         0.000508     -0.000477     -0.000374
      6.95126      6.83800     26.77732         0.000574      0.000174     -0.000514
      6.64783      3.99843     31.16535         0.000438      0.000229      0.001134
      4.01996      8.63333     30.90927         0.000449     -0.000254      0.001151
      3.80077      8.77835     35.63491         0.000645      0.000529      0.000392
      6.42869      4.14335     35.89064         0.000626      0.000661      0.000616
      6.32712     10.48264     40.01693        -0.000207     -0.000441      0.000377
      3.53312      5.88226     40.01435        -0.000387      0.000510      0.000046
 -----------------------------------------------------------------------------------
    total drift:                               -0.003078      0.003062      0.003528
```

Strain 1 reversed is ε₄ = −3%.

```
point 1
DAV:  12    -0.143478033230E+04   -0.37574E-06   -0.51122E-06  6315   0.527E-03
   1 F= -.14347803E+04 E0= -.14347803E+04  d E =0.000000E+00
  in kB      -0.04668    -0.33814    -0.24304    -0.08339     0.42074     0.00709
  largest force 39.5 meV/Å
point 2
DAV:  13    -0.143478527624E+04   -0.16353E-06   -0.16888E-06  6195   0.391E-03
   1 F= -.14347853E+04 E0= -.14347853E+04  d E =0.000000E+00
  in kB      -0.02764    -0.40110    -0.22904    -0.06800     0.17767     0.02484
  largest force 4.7 meV/Å
point 3
DAV:   8    -0.143478537635E+04   -0.27055E-06   -0.33353E-06  6630   0.927E-03
   1 F= -.14347854E+04 E0= -.14347854E+04  d E =0.000000E+00
  in kB      -0.03102    -0.40074    -0.23172    -0.06904     0.18456     0.01189
  largest force 9.0 meV/Å
point 4
DAV:  11    -0.143478528059E+04   -0.35862E-06   -0.39810E-06  6705   0.807E-03
   1 F= -.14347853E+04 E0= -.14347853E+04  d E =0.000000E+00
  in kB      -0.02459    -0.39366    -0.22968    -0.07142     0.19180    -0.00343
  largest force 8.4 meV/Å
point 5
DAV:   8    -0.143478543031E+04   -0.73620E-06   -0.74260E-06  9120   0.811E-03
   1 F= -.14347854E+04 E0= -.14347854E+04  d E =0.000000E+00
  in kB      -0.03069    -0.40168    -0.23483    -0.06912     0.18327     0.01289
  largest force 6.9 meV/Å
point 6
DAV:  14    -0.143478535435E+04    0.53078E-08   -0.20539E-07  4365   0.253E-03
   1 F= -.14347854E+04 E0= -.14347854E+04  d E =0.000000E+00
  in kB      -0.03267    -0.40641    -0.24281    -0.06847     0.18123     0.01568
  largest force 4.5 meV/Å
point 7
DAV:  14    -0.143478542468E+04   -0.88839E-08   -0.14143E-07  4275   0.202E-03
   1 F= -.14347854E+04 E0= -.14347854E+04  d E =0.000000E+00
  in kB      -0.03045    -0.40000    -0.23444    -0.06914     0.18213     0.01473
  largest force 3.4 meV/Å
point 8
DAV:  14    -0.143478545243E+04   -0.16167E-07   -0.98138E-08  4125   0.169E-03
   1 F= -.14347855E+04 E0= -.14347855E+04  d E =0.000000E+00
  in kB      -0.03108    -0.40039    -0.23655    -0.06924     0.18167     0.01590
  largest force 2.0 meV/Å
point 9
DAV:  14    -0.143478546134E+04   -0.84074E-08   -0.86801E-08  4095   0.158E-03
   1 F= -.14347855E+04 E0= -.14347855E+04  d E =0.000000E+00
  in kB      -0.02871    -0.39664    -0.22976    -0.06934     0.18000     0.02053
  largest force 1.7 meV/Å
point 10
DAV:  14    -0.143478546138E+04    0.16007E-09   -0.87388E-09  3960   0.402E-04
   1 F= -.14347855E+04 E0= -.14347855E+04  d E =0.000000E+00
  in kB      -0.02879    -0.39668    -0.22979    -0.06933     0.17998     0.02054
  largest force 1.6 meV/Å
```

The last point's cell, positions and forces are:

```
  volume of cell :     2233.14
      direct lattice vectors                 reciprocal lattice vectors
     5.432375100 -0.043190500  0.261054600     0.184639267 -0.004241320 -0.012307540
     0.177126800  9.245892400 -0.528962400     0.000970517  0.108004421 -0.002326899
     2.990483800  0.932765700 44.542174500    -0.001070616  0.001307469  0.022495132

 POSITION                                       TOTAL-FORCE (eV/Angst)
 -----------------------------------------------------------------------------------
      3.79254      1.54556     33.38285        -0.000587     -0.001450      0.000451
      6.66030      9.22589     33.07518         0.000286      0.000971      0.000043
      6.59673      6.14693     33.25019        -0.000014     -0.001340     -0.000153
      3.85619      4.62438     33.21067        -0.000322      0.001383     -0.000395
      3.28370      1.70744     44.46287        -0.000547      0.000471     -0.000362
      6.08085      6.30939     44.32906        -0.000455      0.000138     -0.000365
      2.78801      2.39018      4.37708        -0.000157      0.000496      0.000010
      5.58092      6.99195      4.24294        -0.000285      0.000410     -0.000003
      5.26296      3.99607      8.83985        -0.000058      0.000268      0.000018
      2.62272      8.64098      8.44457        -0.000033      0.000259      0.000192
      2.29937      5.69739     13.04230         0.000071      0.000195      0.000054
      4.93941      1.05355     13.43949         0.000035     -0.000023      0.000005
      4.76185      7.32749     17.50674         0.000195      0.000110      0.000380
      1.96998      2.72755     17.64385         0.000321     -0.000604      0.000206
      1.79540      9.02610     21.70834         0.000778     -0.000273     -0.000204
      4.43140      4.38309     22.10470         0.000622     -0.000764      0.000016
      4.13728      1.41212     26.71243         0.000229     -0.000520      0.000144
      6.92855      6.01391     26.57957         0.000621     -0.000725     -0.000250
      6.65180      2.93266     31.06875        -0.000422     -0.000085     -0.001095
      4.02429      7.57624     30.67364        -0.001022      0.000272     -0.000801
      3.80326      7.83877     35.38701         0.000534     -0.000414      0.000034
      6.43104      3.19355     35.78244         0.000970     -0.000496     -0.000131
      6.35008      9.30954     39.72605        -0.000269      0.000678      0.001071
      3.55834      4.70795     39.86113        -0.000491      0.001043      0.001136
 -----------------------------------------------------------------------------------
    total drift:                               -0.004261      0.000982      0.004011
```

Strain 2 is ε₅ = 3%.

```
point 1
DAV:  13    -0.143477971569E+04   -0.52425E-06   -0.18170E-06  5700   0.406E-03
   1 F= -.14347797E+04 E0= -.14347797E+04  d E =0.000000E+00
  in kB      -0.20110    -0.17563    -0.21496    -0.23989    -0.03810    -0.38724
  largest force 36.4 meV/Å
point 2
DAV:  10    -0.143478401553E+04   -0.59894E-06   -0.69703E-06  7200   0.567E-03
   1 F= -.14347840E+04 E0= -.14347840E+04  d E =0.000000E+00
  in kB      -0.25156    -0.18345    -0.21664    -0.24312    -0.07073    -0.16495
  largest force 7.5 meV/Å
point 3
DAV:   8    -0.143478420343E+04   -0.44344E-06   -0.50817E-06  8085   0.922E-03
   1 F= -.14347842E+04 E0= -.14347842E+04  d E =0.000000E+00
  in kB      -0.25268    -0.17821    -0.20267    -0.24896    -0.03596    -0.15575
  largest force 12.7 meV/Å
point 4
DAV:  11    -0.143478357439E+04   -0.67406E-06   -0.22508E-06  6810   0.503E-03
   1 F= -.14347836E+04 E0= -.14347836E+04  d E =0.000000E+00
  in kB      -0.23362    -0.14420    -0.15721    -0.25584     0.02936    -0.15626
  largest force 19.0 meV/Å
point 5
DAV:  14    -0.143478441058E+04   -0.40938E-07   -0.21669E-07  4365   0.248E-03
   1 F= -.14347844E+04 E0= -.14347844E+04  d E =0.000000E+00
  in kB      -0.24666    -0.17000    -0.19453    -0.24836    -0.02864    -0.16303
  largest force 4.9 meV/Å
point 6
DAV:  14    -0.143478447562E+04   -0.17066E-07   -0.10033E-07  4320   0.139E-03
   1 F= -.14347845E+04 E0= -.14347845E+04  d E =0.000000E+00
  in kB      -0.24648    -0.17632    -0.19617    -0.25099    -0.03250    -0.17220
  largest force 7.8 meV/Å
point 7
DAV:  14    -0.143478458695E+04   -0.13217E-07   -0.89349E-08  4320   0.153E-03
   1 F= -.14347846E+04 E0= -.14347846E+04  d E =0.000000E+00
  in kB      -0.24991    -0.17915    -0.20245    -0.24894    -0.04391    -0.17288
  largest force 2.8 meV/Å
point 8
DAV:  14    -0.143478464540E+04   -0.34561E-08   -0.12141E-07  4245   0.200E-03
   1 F= -.14347846E+04 E0= -.14347846E+04  d E =0.000000E+00
  in kB      -0.25141    -0.17978    -0.20595    -0.24831    -0.04893    -0.16680
  largest force 2.8 meV/Å
point 9
DAV:  14    -0.143478468395E+04   -0.10514E-07   -0.75731E-08  4140   0.141E-03
   1 F= -.14347847E+04 E0= -.14347847E+04  d E =0.000000E+00
  in kB      -0.25179    -0.18119    -0.20683    -0.24891    -0.04751    -0.16423
  largest force 1.7 meV/Å
point 10
DAV:  14    -0.143478468397E+04   -0.43292E-09   -0.78999E-09  4140   0.388E-04
   1 F= -.14347847E+04 E0= -.14347847E+04  d E =0.000000E+00
  in kB      -0.25163    -0.18102    -0.20660    -0.24890    -0.04751    -0.16422
  largest force 1.8 meV/Å
```

The last point's cell, positions and forces are:

```
  volume of cell :     2233.14
      direct lattice vectors                 reciprocal lattice vectors
     5.436282100 -0.039283500  0.341950900     0.184864519 -0.004056707 -0.015016888
     0.171271400  9.240037000 -0.387704900     0.001029953  0.108039324 -0.003962414
     3.658976700  1.601258600 44.611050700    -0.001408065  0.000970041  0.022496641

 POSITION                                       TOTAL-FORCE (eV/Angst)
 -----------------------------------------------------------------------------------
      4.30141      2.04606     33.47015         0.000341     -0.000074      0.000351
      7.16700      9.72487     33.32103         0.000200      0.000219      0.000028
      7.10429      6.64644     33.44741         0.000802     -0.000252      0.000736
      4.36335      5.12455     33.34391         0.000253      0.000021     -0.000002
      3.91941      2.37953     44.55019        -0.000378     -0.000196      0.000013
      6.71707      6.97881     44.52633        -0.000382      0.000543     -0.000407
      2.82580      2.45562      4.45963        -0.000294     -0.001207      0.000142
      5.61895      7.05170      4.43736        -0.000354      0.001612     -0.000642
      5.38600      4.13064      8.98314        -0.000209     -0.000889      0.000291
      2.74318      8.76714      8.61823        -0.000185      0.001233     -0.000279
      2.49162      5.90120     13.16422         0.000066      0.000269      0.000163
      5.13270      1.26243     13.52915         0.000065     -0.000239      0.000274
      5.04268      7.59467     17.69083         0.000369      0.001047     -0.000109
      2.24926      2.99803     17.71320         0.000375     -0.001373      0.000537
      2.15011      9.34269     21.87416         0.000652      0.000542     -0.000090
      4.78934      4.70528     22.23954         0.000599     -0.001048      0.000444
      4.58489      1.81905     26.80236         0.000353     -0.000280      0.000245
      7.38054      6.41940     26.77918         0.000358     -0.000417      0.000560
      7.19260      3.46352     31.21971        -0.001132      0.000582     -0.000487
      4.55966      8.10308     30.85535        -0.001134      0.000686     -0.000738
      4.27908      8.30606     35.56860        -0.000029     -0.000811     -0.000435
      6.91218      3.66587     35.93336        -0.000132     -0.000505     -0.000699
      6.90242      9.90210     39.97150        -0.000122      0.000582      0.000050
      4.10638      5.30290     39.99365        -0.000081     -0.000043      0.000052
 -----------------------------------------------------------------------------------
    total drift:                               -0.003051      0.002593      0.004553
```

Strain 2 reversed is ε₅ = −3%.

```
point 1
DAV:  13    -0.143478032227E+04   -0.58325E-06   -0.21555E-06  5580   0.501E-03
   1 F= -.14347803E+04 E0= -.14347803E+04  d E =0.000000E+00
  in kB      -0.16556    -0.21982    -0.17621     0.13703    -0.00011     0.38000
  largest force 37.2 meV/Å
point 2
DAV:  10    -0.143478476756E+04   -0.75715E-06   -0.54586E-06  7335   0.491E-03
   1 F= -.14347848E+04 E0= -.14347848E+04  d E =0.000000E+00
  in kB      -0.16638    -0.21363    -0.20947     0.14290     0.00309     0.15299
  largest force 5.8 meV/Å
point 3
DAV:   8    -0.143478479376E+04   -0.22392E-06   -0.12987E-06  5100   0.489E-03
   1 F= -.14347848E+04 E0= -.14347848E+04  d E =0.000000E+00
  in kB      -0.16113    -0.20435    -0.19308     0.14178     0.01952     0.14123
  largest force 5.6 meV/Å
point 4
DAV:   8    -0.143478463965E+04   -0.11000E-05   -0.69862E-06  8310   0.798E-03
   1 F= -.14347846E+04 E0= -.14347846E+04  d E =0.000000E+00
  in kB      -0.15686    -0.19456    -0.17349     0.14037     0.04051     0.14313
  largest force 8.1 meV/Å
point 5
DAV:  14    -0.143478489342E+04   -0.91641E-08   -0.15163E-07  4290   0.193E-03
   1 F= -.14347849E+04 E0= -.14347849E+04  d E =0.000000E+00
  in kB      -0.16125    -0.20268    -0.19169     0.14166     0.02159     0.14852
  largest force 3.6 meV/Å
point 6
DAV:  14    -0.143478490232E+04   -0.34634E-08   -0.10994E-07  4230   0.182E-03
   1 F= -.14347849E+04 E0= -.14347849E+04  d E =0.000000E+00
  in kB      -0.16442    -0.21061    -0.19651     0.14106     0.01384     0.16711
  largest force 3.9 meV/Å
point 7
DAV:  14    -0.143478492395E+04   -0.78180E-08   -0.69663E-08  4275   0.134E-03
   1 F= -.14347849E+04 E0= -.14347849E+04  d E =0.000000E+00
  in kB      -0.16198    -0.20926    -0.19148     0.14064     0.01689     0.15923
  largest force 3.6 meV/Å
point 8
DAV:  14    -0.143478494187E+04   -0.73269E-08   -0.70778E-08  4230   0.167E-03
   1 F= -.14347849E+04 E0= -.14347849E+04  d E =0.000000E+00
  in kB      -0.16679    -0.20590    -0.20001     0.14231     0.01155     0.15830
  largest force 6.4 meV/Å
point 9
DAV:  14    -0.143478497213E+04   -0.66721E-08   -0.53525E-08  4110   0.139E-03
   1 F= -.14347850E+04 E0= -.14347850E+04  d E =0.000000E+00
  in kB      -0.16294    -0.20774    -0.19459     0.14137     0.01608     0.15749
  largest force 1.1 meV/Å
point 10
DAV:  14    -0.143478497215E+04   -0.17717E-08   -0.69614E-09  3915   0.339E-04
   1 F= -.14347850E+04 E0= -.14347850E+04  d E =0.000000E+00
  in kB      -0.16274    -0.20729    -0.19430     0.14139     0.01608     0.15745
  largest force 1.1 meV/Å
```

The last point's cell, positions and forces are:

```
  volume of cell :     2233.14
      direct lattice vectors                 reciprocal lattice vectors
     5.428468100 -0.039283500  0.178979700     0.184497120 -0.004056706 -0.009476463
     0.182982200  9.240037000 -0.393018700     0.000911517  0.108039324 -0.003933292
     2.321990900  1.601258600 44.521336100    -0.000733648  0.000970041  0.022464515

 POSITION                                       TOTAL-FORCE (eV/Angst)
 -----------------------------------------------------------------------------------
      3.28869      2.04476     33.35276         0.000141      0.000005      0.000620
      6.16001      9.72406     33.11757        -0.000181     -0.000505     -0.000194
      6.09423      6.64516     33.24718        -0.000231      0.000044     -0.000650
      3.35518      5.12371     33.22672        -0.000281     -0.000633     -0.000343
      2.63962      2.36363     44.44148         0.000184      0.000247      0.000097
      5.44153      6.96432     44.33641         0.000196      0.000126      0.000216
      2.72702      2.44970      4.36850        -0.000034     -0.000034      0.000101
      5.51932      7.05016      4.26032        -0.000040      0.000370     -0.000004
      5.13534      4.13336      8.82357         0.000032      0.000147      0.000112
      2.49867      8.77310      8.53642         0.000043      0.000130      0.000064
      2.09984      5.89119     13.10203        -0.000008      0.000609     -0.000225
      4.73569      1.25262     13.38816        -0.000069     -0.000433      0.000210
      4.49590      7.59825     17.55900         0.000011      0.000664     -0.000394
      1.70426      2.99903     17.66677        -0.000046     -0.000730      0.000239
      1.44688      9.36566     21.83273        -0.000037      0.000196     -0.000297
      4.07369      4.72691     22.11653        -0.000076     -0.000700      0.000017
      3.70668      1.83117     26.68599         0.000140     -0.000163     -0.000023
      6.49952      6.43255     26.57572         0.000254     -0.000942      0.000080
      6.11591      3.46439     31.01462         0.000165     -0.000072     -0.000344
      3.49240      8.10239     30.72813         0.000275      0.000279     -0.000594
      3.33431      8.30416     35.45410         0.000040      0.000177      0.001043
      5.95763      3.66358     35.74123         0.000032      0.000317      0.000752
      5.78281      9.89352     39.77425        -0.000259      0.000692     -0.000345
      2.98890      5.29423     39.88376        -0.000250      0.000207     -0.000139
 -----------------------------------------------------------------------------------
    total drift:                               -0.001813      0.001205      0.004052
```

Strain 3 is ε₆ = 3%.

```
point 1
DAV:  14    -0.143477759041E+04   -0.17388E-06   -0.11346E-06  5655   0.393E-03
   1 F= -.14347776E+04 E0= -.14347776E+04  d E =0.000000E+00
  in kB      -0.18811    -0.15440    -0.24044    -0.46968    -0.02376    -0.18313
  largest force 18.8 meV/Å
point 2
DAV:   9    -0.143477774967E+04    0.81379E-06   -0.10557E-05  7275   0.925E-03
   1 F= -.14347777E+04 E0= -.14347777E+04  d E =0.000000E+00
  in kB      -0.19225    -0.14470    -0.21699    -0.45010    -0.04012    -0.18412
  largest force 13.9 meV/Å
point 3
DAV:   8    -0.143477785681E+04   -0.15157E-06   -0.71419E-06  7605   0.182E-02
   1 F= -.14347779E+04 E0= -.14347779E+04  d E =0.000000E+00
  in kB      -0.19547    -0.15033    -0.23041    -0.45763    -0.03067    -0.18469
  largest force 7.9 meV/Å
point 4
DAV:   8    -0.143477788313E+04   -0.31283E-06   -0.31508E-06  5670   0.700E-03
   1 F= -.14347779E+04 E0= -.14347779E+04  d E =0.000000E+00
  in kB      -0.19559    -0.15371    -0.22971    -0.45812    -0.03701    -0.18441
  largest force 9.5 meV/Å
point 5
DAV:  14    -0.143477791160E+04    0.19172E-08   -0.92281E-08  4230   0.168E-03
   1 F= -.14347779E+04 E0= -.14347779E+04  d E =0.000000E+00
  in kB      -0.18999    -0.14986    -0.22185    -0.45715    -0.04623    -0.18609
  largest force 3.5 meV/Å
point 6
DAV:  14    -0.143477794125E+04   -0.97825E-08   -0.71473E-08  4230   0.148E-03
   1 F= -.14347779E+04 E0= -.14347779E+04  d E =0.000000E+00
  in kB      -0.19118    -0.14863    -0.22479    -0.45800    -0.04309    -0.18626
  largest force 1.5 meV/Å
point 7
DAV:  14    -0.143477796021E+04   -0.31374E-07   -0.89186E-08  4230   0.170E-03
   1 F= -.14347780E+04 E0= -.14347780E+04  d E =0.000000E+00
  in kB      -0.18957    -0.14819    -0.22730    -0.46008    -0.03919    -0.18636
  largest force 3.7 meV/Å
point 8
DAV:  14    -0.143477797695E+04    0.59263E-08   -0.64194E-08  4275   0.123E-03
   1 F= -.14347780E+04 E0= -.14347780E+04  d E =0.000000E+00
  in kB      -0.19022    -0.14889    -0.22876    -0.46059    -0.03521    -0.18549
  largest force 3.1 meV/Å
point 9
DAV:  14    -0.143477798768E+04   -0.10408E-07   -0.45374E-08  4050   0.129E-03
   1 F= -.14347780E+04 E0= -.14347780E+04  d E =0.000000E+00
  in kB      -0.19134    -0.14865    -0.22793    -0.45932    -0.03626    -0.18486
  largest force 0.9 meV/Å
point 10
DAV:  14    -0.143477798771E+04   -0.16735E-09   -0.73769E-09  4170   0.376E-04
   1 F= -.14347780E+04 E0= -.14347780E+04  d E =0.000000E+00
  in kB      -0.19111    -0.14842    -0.22774    -0.45936    -0.03627    -0.18486
  largest force 0.8 meV/Å
```

The last point's cell, positions and forces are:

```
  volume of cell :     2233.14
      direct lattice vectors                 reciprocal lattice vectors
     5.431785800  0.042202100  0.260465300     0.184741686 -0.006827833 -0.012243920
     0.315727400  9.242693900 -0.390361800    -0.000650219  0.108049077 -0.003946965
     3.014502700  1.646115900 44.566193400    -0.001085411  0.000986323  0.022475520

 POSITION                                       TOTAL-FORCE (eV/Angst)
 -----------------------------------------------------------------------------------
      3.81768      2.10554     33.41150        -0.000698     -0.000165     -0.000118
      6.81168      9.82421     33.22051         0.000305      0.000251      0.000129
      6.69110      6.74795     33.34609        -0.000798     -0.000200     -0.000002
      3.93828      5.18172     33.28514         0.000430      0.000362      0.000216
      3.34073      2.41750     44.50099        -0.000033      0.000021     -0.000172
      6.20870      7.05923     44.43554        -0.000254      0.000308      0.000028
      2.80395      2.49672      4.41406        -0.000236      0.000307      0.000073
      5.66505      7.13896      4.34817        -0.000107      0.000029     -0.000144
      5.30414      4.22133      8.90077        -0.000094     -0.000018     -0.000153
      2.73474      8.82058      8.57412        -0.000105      0.000182     -0.000090
      2.40673      5.91519     13.13631         0.000153     -0.000092      0.000087
      4.97616      1.31548     13.46285         0.000094      0.000074      0.000050
      4.89734      7.66343     17.62468         0.000226     -0.000283      0.000143
      2.03546      3.02120     17.69142         0.000161     -0.000022     -0.000003
      1.91712      9.38494     21.84838         0.000267     -0.000381     -0.000007
      4.48165      4.78474     22.17448         0.000209     -0.000095     -0.000123
      4.16897      1.88227     26.74455         0.000133     -0.000202      0.000052
      7.03166      6.52398     26.67781         0.000148     -0.000216      0.000153
      6.70110      3.56053     31.11718         0.000124     -0.000216     -0.000028
      4.14295      8.16111     30.79155        -0.000058     -0.000456      0.000027
      3.92976      8.36771     35.51080         0.000129      0.000190     -0.000063
      6.48816      3.76773     35.83645         0.000104      0.000265     -0.000074
      6.49416     10.00004     39.87147        -0.000111      0.000250      0.000053
      3.63107      5.35862     39.93825         0.000012      0.000106     -0.000035
 -----------------------------------------------------------------------------------
    total drift:                               -0.003246      0.002369      0.005419
```

Strain 3 reversed is ε₆ = −3%.

```
point 1
DAV:  13    -0.143478323851E+04    0.43710E-07   -0.22683E-06  5910   0.444E-03
   1 F= -.14347832E+04 E0= -.14347832E+04  d E =0.000000E+00
  in kB      -0.21865    -0.14255    -0.21408     0.32242    -0.05348     0.18066
  largest force 19.9 meV/Å
point 2
DAV:  10    -0.143478335236E+04   -0.81538E-07   -0.49080E-06  7350   0.166E-02
   1 F= -.14347834E+04 E0= -.14347834E+04  d E =0.000000E+00
  in kB      -0.23441    -0.13743    -0.20900     0.29191    -0.03910     0.18111
  largest force 11.4 meV/Å
point 3
DAV:   8    -0.143478357313E+04   -0.29738E-06   -0.91134E-06  7800   0.207E-02
   1 F= -.14347836E+04 E0= -.14347836E+04  d E =0.000000E+00
  in kB      -0.23522    -0.13540    -0.21362     0.29609    -0.04054     0.18293
  largest force 6.6 meV/Å
point 4
DAV:   8    -0.143478365240E+04   -0.63938E-06   -0.57941E-06  6405   0.113E-02
   1 F= -.14347837E+04 E0= -.14347837E+04  d E =0.000000E+00
  in kB      -0.23265    -0.13205    -0.21051     0.30055    -0.04065     0.18173
  largest force 7.8 meV/Å
point 5
DAV:  14    -0.143478371677E+04   -0.11001E-07   -0.80918E-08  4275   0.147E-03
   1 F= -.14347837E+04 E0= -.14347837E+04  d E =0.000000E+00
  in kB      -0.23525    -0.13313    -0.21195     0.29697    -0.03930     0.18203
  largest force 3.6 meV/Å
point 6
DAV:  14    -0.143478379627E+04   -0.67193E-08   -0.65657E-08  4320   0.137E-03
   1 F= -.14347838E+04 E0= -.14347838E+04  d E =0.000000E+00
  in kB      -0.23919    -0.13164    -0.21265     0.29145    -0.03849     0.18258
  largest force 4.9 meV/Å
point 7
DAV:  14    -0.143478388495E+04   -0.83019E-08   -0.58711E-08  4320   0.129E-03
   1 F= -.14347839E+04 E0= -.14347839E+04  d E =0.000000E+00
  in kB      -0.23882    -0.12383    -0.21077     0.29060    -0.04030     0.18473
  largest force 4.7 meV/Å
point 8
DAV:  14    -0.143478388488E+04   -0.13752E-07   -0.10997E-06  5745   0.373E-03
   1 F= -.14347839E+04 E0= -.14347839E+04  d E =0.000000E+00
  in kB      -0.23936    -0.12383    -0.21130     0.29063    -0.04062     0.18490
  largest force 4.4 meV/Å
point 9
DAV:  14    -0.143478389355E+04   -0.10103E-07   -0.72758E-08  4365   0.155E-03
   1 F= -.14347839E+04 E0= -.14347839E+04  d E =0.000000E+00
  in kB      -0.23986    -0.12922    -0.21123     0.28832    -0.04119     0.18565
  largest force 3.7 meV/Å
point 10
DAV:  14    -0.143478392812E+04   -0.29468E-08   -0.63601E-08  4320   0.135E-03
   1 F= -.14347839E+04 E0= -.14347839E+04  d E =0.000000E+00
  in kB      -0.24001    -0.12890    -0.21201     0.28828    -0.04155     0.18605
  largest force 2.0 meV/Å
point 11
DAV:  14    -0.143478392813E+04   -0.93496E-09   -0.69137E-09  4275   0.343E-04
   1 F= -.14347839E+04 E0= -.14347839E+04  d E =0.000000E+00
  in kB      -0.23931    -0.12804    -0.21112     0.28843    -0.04154     0.18605
  largest force 2.3 meV/Å
```

The last point's cell, positions and forces are:

```
  volume of cell :     2233.14
      direct lattice vectors                 reciprocal lattice vectors
     5.432964400 -0.120769100  0.260465300     0.184619954 -0.001287407 -0.012243920
     0.038526200  9.237380100 -0.390361800     0.002591689  0.108078199 -0.003946965
     2.966464900  1.556401300 44.566193400    -0.001056303  0.000954197  0.022475520

 POSITION                                       TOTAL-FORCE (eV/Angst)
 -----------------------------------------------------------------------------------
      3.76512      1.99161     33.41128        -0.000857      0.000892      0.000023
      6.50392      9.62835     33.21924         0.001334     -0.001539      0.000013
      6.50047      6.54995     33.34608        -0.001053      0.000792     -0.000060
      3.76843      5.07003     33.28427         0.001611     -0.001583      0.000127
      3.20811      2.31208     44.49726        -0.000362      0.000299     -0.000036
      5.93195      6.87173     44.43317        -0.000332      0.000054      0.000026
      2.75133      2.40786      4.41471        -0.000192      0.000093      0.000037
      5.47052      6.96763      4.34980        -0.000166     -0.000083      0.000102
      5.21892      4.05045      8.90333         0.000101     -0.000226     -0.000051
      2.50586      8.73032      8.57831         0.000201      0.000025     -0.000335
      2.19584      5.85612     13.13295        -0.000128     -0.000284      0.000273
      4.90876      1.17472     13.45868        -0.000126      0.000657      0.000116
      4.65298      7.52462     17.62441         0.000164     -0.000367      0.000305
      1.93453      2.96406     17.68948         0.000114      0.000511     -0.000085
      1.69800      9.33950     21.85310         0.000728     -0.000887     -0.000184
      4.40708      4.65800     22.17779         0.000777      0.000148     -0.000413
      4.11267      1.76801     26.74209         0.000318     -0.000011      0.000138
      6.83498      6.32706     26.67517         0.000296     -0.000041      0.000197
      6.59692      3.36992     31.11598        -0.000585      0.000517      0.000164
      3.89955      8.04893     30.79030        -0.000720      0.000471      0.000118
      3.67563      8.24701     35.51146        -0.000173      0.000251     -0.000248
      6.37318      3.56810     35.83716        -0.000136      0.000246     -0.000239
      6.20144      9.79767     39.87514        -0.000387      0.000048      0.000017
      3.47942      5.23881     39.94190        -0.000428      0.000018     -0.000004
 -----------------------------------------------------------------------------------
    total drift:                               -0.003406      0.002983      0.004012
```

Strain 4 is ε₁ = 2%.

```
point 1
DAV:  13    -0.143477271435E+04   -0.64070E-06   -0.18238E-06  5715   0.410E-03
   1 F= -.14347727E+04 E0= -.14347727E+04  d E =0.000000E+00
  in kB      -1.24703    -0.76730    -0.54326    -0.03029    -0.12645    -0.01029
  largest force 21.6 meV/Å
point 2
DAV:   8    -0.143477347221E+04   -0.64179E-06   -0.48371E-06  7575   0.101E-02
   1 F= -.14347735E+04 E0= -.14347735E+04  d E =0.000000E+00
  in kB      -1.21087    -0.69599    -0.42948    -0.03058    -0.13715    -0.02375
  largest force 6.9 meV/Å
point 3
DAV:   8    -0.143477349970E+04   -0.56314E-06   -0.84682E-06  7500   0.176E-02
   1 F= -.14347735E+04 E0= -.14347735E+04  d E =0.000000E+00
  in kB      -1.20006    -0.68045    -0.41727    -0.02716    -0.13937    -0.02316
  largest force 11.4 meV/Å
point 4
DAV:   8    -0.143477360266E+04   -0.10373E-06   -0.21022E-06  5340   0.873E-03
   1 F= -.14347736E+04 E0= -.14347736E+04  d E =0.000000E+00
  in kB      -1.21019    -0.69397    -0.43930    -0.02764    -0.13473    -0.02055
  largest force 6.1 meV/Å
point 5
DAV:  14    -0.143477359405E+04   -0.49549E-08   -0.54951E-08  4320   0.132E-03
   1 F= -.14347736E+04 E0= -.14347736E+04  d E =0.000000E+00
  in kB      -1.21554    -0.70193    -0.44878    -0.02821    -0.13220    -0.01912
  largest force 5.0 meV/Å
point 6
DAV:  14    -0.143477363539E+04   -0.96479E-08   -0.59425E-08  4320   0.134E-03
   1 F= -.14347736E+04 E0= -.14347736E+04  d E =0.000000E+00
  in kB      -1.21391    -0.69945    -0.44632    -0.02862    -0.13224    -0.01921
  largest force 2.4 meV/Å
point 7
DAV:  14    -0.143477366302E+04   -0.62973E-08   -0.56296E-08  4275   0.117E-03
   1 F= -.14347737E+04 E0= -.14347737E+04  d E =0.000000E+00
  in kB      -1.20869    -0.69046    -0.43809    -0.02828    -0.13423    -0.01973
  largest force 2.4 meV/Å
point 8
DAV:  14    -0.143477368686E+04   -0.70395E-08   -0.55206E-08  4275   0.122E-03
   1 F= -.14347737E+04 E0= -.14347737E+04  d E =0.000000E+00
  in kB      -1.20952    -0.69318    -0.43982    -0.02872    -0.13361    -0.01926
  largest force 1.3 meV/Å
point 9
DAV:  14    -0.143477371579E+04   -0.66757E-08   -0.67574E-08  4230   0.131E-03
   1 F= -.14347737E+04 E0= -.14347737E+04  d E =0.000000E+00
  in kB      -1.21161    -0.69873    -0.44391    -0.02955    -0.13294    -0.01873
  largest force 3.3 meV/Å
point 10
DAV:  14    -0.143477371582E+04   -0.87675E-09   -0.77694E-09  4185   0.381E-04
   1 F= -.14347737E+04 E0= -.14347737E+04  d E =0.000000E+00
  in kB      -1.21164    -0.69871    -0.44392    -0.02953    -0.13295    -0.01873
  largest force 3.4 meV/Å
```

The last point's cell, positions and forces are:

```
  volume of cell :     2278.32
      direct lattice vectors                 reciprocal lattice vectors
     5.541022600 -0.039283500  0.260465300     0.181018889 -0.004056706 -0.012243920
     0.180669300  9.240037000 -0.390361800     0.000951487  0.108039324 -0.003946965
     3.050293500  1.601258600 44.566193400    -0.001049623  0.000970041  0.022475520

 POSITION                                       TOTAL-FORCE (eV/Angst)
 -----------------------------------------------------------------------------------
      3.86769      2.04461     33.41337        -0.000281      0.002874     -0.000134
      6.79146      9.72669     33.22086         0.000405     -0.003396      0.000279
      6.72814      6.64501     33.34845         0.000310      0.002992     -0.000231
      3.93123      5.12630     33.28568        -0.000333     -0.003178      0.000368
      3.35326      2.38673     44.48293        -0.000205      0.000460     -0.000123
      6.21322      6.98797     44.41777        -0.000179     -0.000212      0.000119
      2.83635      2.45150      4.40512        -0.000104      0.001373     -0.000214
      5.69594      7.05542      4.33916        -0.000236     -0.001032      0.000392
      5.36795      4.12129      8.89963        -0.000026      0.000933     -0.000309
      2.68604      8.76334      8.57302        -0.000054     -0.000712      0.000422
      2.34774      5.90708     13.13418        -0.000075      0.000338     -0.000100
      5.02951      1.26834     13.45973        -0.000067     -0.000334      0.000019
      4.86408      7.59496     17.63148        -0.000018     -0.000715      0.000086
      2.00440      2.99275     17.69706         0.000097      0.000441     -0.000104
      1.83253      9.33575     21.86594         0.000335     -0.000471      0.000037
      4.51371      4.69518     22.19147         0.000308      0.000098     -0.000132
      4.22232      1.81858     26.76032         0.000204     -0.000231     -0.000014
      7.08111      6.41918     26.69468         0.000227     -0.000379      0.000005
      6.77872      3.46221     31.13345        -0.000088      0.000186      0.000314
      4.09821      8.10184     30.80807        -0.000162      0.000189      0.000393
      3.88228      8.30687     35.49761        -0.000007      0.000347     -0.000802
      6.56270      3.66751     35.82255         0.000138      0.000077     -0.000385
      6.47454      9.90706     39.85767        -0.000047     -0.000177      0.000009
      3.61598      5.30548     39.92288        -0.000140      0.000528      0.000104
 -----------------------------------------------------------------------------------
    total drift:                               -0.001997      0.002386      0.004891
```

Strain 4 reversed is ε₁ = −2%.

```
point 1
DAV:  12    -0.143477143298E+04   -0.65094E-06   -0.64892E-06  6285   0.625E-03
   1 F= -.14347714E+04 E0= -.14347714E+04  d E =0.000000E+00
  in kB       1.02382     0.38898     0.11366    -0.01513     0.06044     0.00594
  largest force 23.0 meV/Å
point 2
DAV:   9    -0.143477217709E+04   -0.82277E-07   -0.28554E-06  5835   0.722E-03
   1 F= -.14347722E+04 E0= -.14347722E+04  d E =0.000000E+00
  in kB       0.95735     0.33873     0.00478    -0.01203     0.06199     0.02330
  largest force 11.5 meV/Å
point 3
DAV:   8    -0.143477221628E+04   -0.55433E-06   -0.73517E-06  7035   0.157E-02
   1 F= -.14347722E+04 E0= -.14347722E+04  d E =0.000000E+00
  in kB       0.96285     0.32900     0.00859    -0.01536     0.06539     0.02112
  largest force 8.3 meV/Å
point 4
DAV:   8    -0.143477226817E+04   -0.35989E-06   -0.29753E-06  5400   0.575E-03
   1 F= -.14347723E+04 E0= -.14347723E+04  d E =0.000000E+00
  in kB       0.96870     0.33556     0.02028    -0.01495     0.06578     0.02150
  largest force 9.0 meV/Å
point 5
DAV:  14    -0.143477223234E+04   -0.69995E-08   -0.12284E-07  4320   0.260E-03
   1 F= -.14347722E+04 E0= -.14347722E+04  d E =0.000000E+00
  in kB       0.96351     0.34054     0.01639    -0.01382     0.06727     0.02141
  largest force 5.6 meV/Å
point 6
DAV:  14    -0.143477230306E+04   -0.12089E-07   -0.95794E-08  4275   0.156E-03
   1 F= -.14347723E+04 E0= -.14347723E+04  d E =0.000000E+00
  in kB       0.95373     0.33269     0.00240    -0.01388     0.06643     0.02435
  largest force 7.2 meV/Å
point 7
DAV:  14    -0.143477236941E+04   -0.67375E-08   -0.58602E-08  4215   0.145E-03
   1 F= -.14347724E+04 E0= -.14347724E+04  d E =0.000000E+00
  in kB       0.96062     0.32648     0.00535    -0.01645     0.06713     0.02431
  largest force 2.9 meV/Å
point 8
DAV:  14    -0.143477239379E+04   -0.14188E-08   -0.94637E-08  4125   0.191E-03
   1 F= -.14347724E+04 E0= -.14347724E+04  d E =0.000000E+00
  in kB       0.96216     0.33183     0.01090    -0.01647     0.06703     0.02385
  largest force 1.1 meV/Å
point 9
DAV:  14    -0.143477242014E+04   -0.27430E-08   -0.10488E-07  4140   0.200E-03
   1 F= -.14347724E+04 E0= -.14347724E+04  d E =0.000000E+00
  in kB       0.96139     0.33557     0.01334    -0.01591     0.06662     0.02399
  largest force 2.3 meV/Å
point 10
DAV:  14    -0.143477242018E+04   -0.17390E-08   -0.71949E-09  4005   0.365E-04
   1 F= -.14347724E+04 E0= -.14347724E+04  d E =0.000000E+00
  in kB       0.96140     0.33551     0.01327    -0.01591     0.06661     0.02399
  largest force 2.4 meV/Å
```

The last point's cell, positions and forces are:

```
  volume of cell :     2188.97
      direct lattice vectors                 reciprocal lattice vectors
     5.323727600 -0.039283500  0.260465300     0.188407415 -0.004056708 -0.012243920
     0.173584300  9.240037000 -0.390361800     0.000990323  0.108039324 -0.003946965
     2.930674100  1.601258600 44.566193400    -0.001092465  0.000970041  0.022475520

 POSITION                                       TOTAL-FORCE (eV/Angst)
 -----------------------------------------------------------------------------------
      3.73162      2.05015     33.41086         0.000317     -0.002244      0.000710
      6.54439      9.72096     33.21839         0.000237      0.002007      0.000367
      6.47965      6.65058     33.34728         0.000308     -0.002286     -0.000192
      3.79612      5.12090     33.28505         0.000335      0.001937     -0.000369
      3.22708      2.36635     44.51193        -0.000261     -0.000939     -0.000297
      5.96354      6.96407     44.44697        -0.000303      0.001059     -0.000144
      2.73030      2.45199      4.42153        -0.000366      0.000469      0.000325
      5.45867      7.05355      4.35650        -0.000289     -0.000219     -0.000192
      5.14511      4.13757      8.90468        -0.000274      0.000274     -0.000141
      2.55325      8.77798      8.57823        -0.000330     -0.000064      0.000103
      2.24795      5.88663     13.13286        -0.000224     -0.000069     -0.000148
      4.83961      1.24683     13.45960        -0.000148      0.000020      0.000039
      4.65079      7.59518     17.61695        -0.000137      0.000335      0.000163
      1.92256      2.99608     17.68338        -0.000251     -0.000500      0.000043
      1.73526      9.36340     21.83683        -0.000023     -0.000752      0.000167
      4.32246      4.72230     22.16356         0.000016      0.000322     -0.000284
      4.05907      1.83058     26.72708         0.000100     -0.001185      0.000025
      6.79189      6.42808     26.66066         0.000140      0.000701     -0.000134
      6.53678      3.46579     31.10086         0.000485      0.000670     -0.000985
      3.96114      8.10533     30.77458         0.000475     -0.000141     -0.000568
      3.73722      8.30344     35.52711         0.000194      0.000296      0.000780
      6.31287      3.66316     35.85282         0.000231      0.000166      0.000918
      6.21057      9.89512     39.88931        -0.000120      0.000228      0.000108
      3.47694      5.29561     39.95608        -0.000110     -0.000085     -0.000294
 -----------------------------------------------------------------------------------
    total drift:                                0.004937      0.003105      0.005286
```

Strain 5 is ε₂ = 2%.

```
point 1
DAV:  14    -0.143477125354E+04    0.77336E-07   -0.66089E-07  5730   0.295E-03
   1 F= -.14347713E+04 E0= -.14347713E+04  d E =0.000000E+00
  in kB      -0.72383    -1.34889    -0.62903    -0.01904     0.07757    -0.00069
  largest force 29.5 meV/Å
point 2
DAV:  10    -0.143477265133E+04    0.35092E-07   -0.31266E-06  6330   0.874E-03
   1 F= -.14347727E+04 E0= -.14347727E+04  d E =0.000000E+00
  in kB      -0.66391    -1.23450    -0.47463    -0.00924     0.09839    -0.01278
  largest force 14.8 meV/Å
point 3
DAV:  10    -0.143477276794E+04    0.18851E-06   -0.12044E-06  5190   0.949E-03
   1 F= -.14347728E+04 E0= -.14347728E+04  d E =0.000000E+00
  in kB      -0.66606    -1.25112    -0.48379    -0.01016     0.09932    -0.00758
  largest force 5.4 meV/Å
point 4
DAV:   8    -0.143477284235E+04   -0.50751E-06   -0.45881E-06  5670   0.644E-03
   1 F= -.14347728E+04 E0= -.14347728E+04  d E =0.000000E+00
  in kB      -0.67299    -1.25836    -0.49788    -0.01078     0.09745    -0.00558
  largest force 5.3 meV/Å
point 5
DAV:  14    -0.143477284560E+04   -0.13559E-07   -0.87744E-08  4320   0.179E-03
   1 F= -.14347728E+04 E0= -.14347728E+04  d E =0.000000E+00
  in kB      -0.68185    -1.25981    -0.51265    -0.01137     0.09517    -0.00449
  largest force 7.8 meV/Å
point 6
DAV:  14    -0.143477292035E+04   -0.73269E-08   -0.53557E-08  4065   0.109E-03
   1 F= -.14347729E+04 E0= -.14347729E+04  d E =0.000000E+00
  in kB      -0.67282    -1.25208    -0.49631    -0.01084     0.09789    -0.00644
  largest force 2.1 meV/Å
point 7
DAV:  14    -0.143477296943E+04    0.25066E-08   -0.10484E-07  4155   0.196E-03
   1 F= -.14347730E+04 E0= -.14347730E+04  d E =0.000000E+00
  in kB      -0.66948    -1.24760    -0.48959    -0.01116     0.09874    -0.00698
  largest force 1.9 meV/Å
point 8
DAV:  14    -0.143477300218E+04   -0.93278E-08   -0.10463E-07  4125   0.169E-03
   1 F= -.14347730E+04 E0= -.14347730E+04  d E =0.000000E+00
  in kB      -0.66992    -1.24725    -0.49095    -0.01162     0.09949    -0.00656
  largest force 1.2 meV/Å
point 9
DAV:  14    -0.143477305642E+04   -0.64392E-08   -0.11930E-07  4290   0.184E-03
   1 F= -.14347731E+04 E0= -.14347731E+04  d E =0.000000E+00
  in kB      -0.67256    -1.24918    -0.49655    -0.01204     0.09872    -0.00581
  largest force 0.8 meV/Å
point 10
DAV:  14    -0.143477305648E+04   -0.90586E-09   -0.10315E-08  4050   0.538E-04
   1 F= -.14347731E+04 E0= -.14347731E+04  d E =0.000000E+00
  in kB      -0.67213    -1.24871    -0.49608    -0.01202     0.09870    -0.00579
  largest force 0.9 meV/Å
```

The last point's cell, positions and forces are:

```
  volume of cell :     2278.32
      direct lattice vectors                 reciprocal lattice vectors
     5.432375100 -0.040069200  0.260465300     0.184639267 -0.003977164 -0.012243920
     0.177126800  9.424837700 -0.390361800     0.000970517  0.105920906 -0.003946965
     2.990483800  1.633283800 44.566193400    -0.001070616  0.000951021  0.022475520

 POSITION                                       TOTAL-FORCE (eV/Angst)
 -----------------------------------------------------------------------------------
      3.79113      2.07615     33.41167         0.000110     -0.000362      0.000243
      6.65867      9.89838     33.22049        -0.000213      0.000066      0.000181
      6.59413      6.76812     33.34670         0.000822      0.000322     -0.000136
      3.85555      5.20573     33.28576        -0.000699      0.000442     -0.000250
      3.29270      2.42947     44.48692        -0.000166      0.000214     -0.000177
      6.08291      7.12139     44.42144        -0.000002      0.000527     -0.000069
      2.78886      2.52379      4.40549        -0.000135      0.000079      0.000142
      5.56924      7.21555      4.33851        -0.000073      0.000553      0.000078
      5.26053      4.23965      8.89771        -0.000219      0.000018      0.000104
      2.60881      8.97117      8.57100         0.000095      0.000461     -0.000033
      2.30315      6.00980     13.13888         0.000143      0.000344     -0.000004
      4.95432      1.27800     13.46443        -0.000065     -0.000066      0.000229
      4.76071      7.74420     17.63301         0.000308      0.000128     -0.000027
      1.98289      3.05192     17.69973        -0.000065     -0.000272     -0.000124
      1.79073      9.54562     21.86239         0.000122     -0.000046      0.000097
      4.43379      4.81348     22.18748        -0.000024     -0.000404      0.000085
      4.15106      1.84724     26.76478        -0.000029     -0.000260     -0.000232
      6.93217      6.53893     26.69590         0.000339     -0.000053      0.000153
      6.64879      3.52475     31.13838        -0.000197     -0.000276     -0.000063
      4.01881      8.25745     30.81278         0.000186     -0.000844     -0.000137
      3.80288      8.45030     35.49091         0.000190      0.000094     -0.000425
      6.43288      3.71866     35.81680        -0.000212     -0.000571     -0.000223
      6.33692     10.11768     39.85172         0.000035      0.000080      0.000425
      3.55536      5.42605     39.92018        -0.000250     -0.000176      0.000164
 -----------------------------------------------------------------------------------
    total drift:                               -0.002953     -0.001322      0.004374
```

Strain 5 reversed is ε₂ = −2%.

```
point 1
DAV:  13    -0.143477050813E+04   -0.89743E-06   -0.18116E-06  6150   0.478E-03
   1 F= -.14347705E+04 E0= -.14347705E+04  d E =0.000000E+00
  in kB       0.43117     1.12106     0.20396    -0.05266    -0.14403    -0.01624
  largest force 31.5 meV/Å
point 2
DAV:   9    -0.143477227007E+04    0.54777E-06   -0.62006E-06  7155   0.126E-02
   1 F= -.14347723E+04 E0= -.14347723E+04  d E =0.000000E+00
  in kB       0.39226     0.93168     0.07032    -0.05144    -0.17200    -0.00425
  largest force 13.0 meV/Å
point 3
DAV:   8    -0.143477240043E+04   -0.34105E-06   -0.37593E-06  6285   0.113E-02
   1 F= -.14347724E+04 E0= -.14347724E+04  d E =0.000000E+00
  in kB       0.38641     0.94444     0.06412    -0.05273    -0.17722    -0.00743
  largest force 6.2 meV/Å
point 4
DAV:   8    -0.143477249711E+04   -0.55676E-07   -0.87310E-07  4560   0.471E-03
   1 F= -.14347725E+04 E0= -.14347725E+04  d E =0.000000E+00
  in kB       0.38865     0.95649     0.06988    -0.05262    -0.17839    -0.00779
  largest force 6.2 meV/Å
point 5
DAV:  14    -0.143477246202E+04   -0.38752E-07   -0.17493E-07  4335   0.207E-03
   1 F= -.14347725E+04 E0= -.14347725E+04  d E =0.000000E+00
  in kB       0.38833     0.95197     0.06628    -0.05410    -0.18088    -0.00619
  largest force 7.3 meV/Å
point 6
DAV:  14    -0.143477258721E+04   -0.22847E-08   -0.93975E-08  4335   0.203E-03
   1 F= -.14347726E+04 E0= -.14347726E+04  d E =0.000000E+00
  in kB       0.38613     0.94101     0.06089    -0.05217    -0.17823    -0.00490
  largest force 6.5 meV/Å
point 7
DAV:  14    -0.143477263079E+04   -0.78289E-08   -0.69782E-08  4230   0.176E-03
   1 F= -.14347726E+04 E0= -.14347726E+04  d E =0.000000E+00
  in kB       0.38472     0.94691     0.06052    -0.05398    -0.17775    -0.00511
  largest force 1.3 meV/Å
point 8
DAV:  14    -0.143477264956E+04   -0.82618E-08   -0.76149E-08  4245   0.133E-03
   1 F= -.14347726E+04 E0= -.14347726E+04  d E =0.000000E+00
  in kB       0.38589     0.95281     0.06422    -0.05452    -0.17775    -0.00489
  largest force 3.4 meV/Å
point 9
DAV:  14    -0.143477267753E+04   -0.16891E-07   -0.81110E-08  4245   0.138E-03
   1 F= -.14347727E+04 E0= -.14347727E+04  d E =0.000000E+00
  in kB       0.38815     0.95395     0.06845    -0.05440    -0.17808    -0.00426
  largest force 2.6 meV/Å
point 10
DAV:  14    -0.143477267757E+04    0.79708E-08   -0.71314E-09  3990   0.439E-04
   1 F= -.14347727E+04 E0= -.14347727E+04  d E =0.000000E+00
  in kB       0.38820     0.95407     0.06850    -0.05436    -0.17810    -0.00423
  largest force 2.2 meV/Å
```

The last point's cell, positions and forces are:

```
  volume of cell :     2188.97
      direct lattice vectors                 reciprocal lattice vectors
     5.432375100 -0.038497800  0.260465300     0.184639267 -0.004139497 -0.012243920
     0.177126800  9.055236300 -0.390361800     0.000970516  0.110244208 -0.003946965
     2.990483800  1.569233400 44.566193400    -0.001070616  0.000989838  0.022475520

 POSITION                                       TOTAL-FORCE (eV/Angst)
 -----------------------------------------------------------------------------------
      3.79021      1.99418     33.41057         0.000082     -0.002117     -0.000046
      6.65952      9.53328     33.21728        -0.000162      0.002239     -0.000136
      6.59463      6.50246     33.34622         0.000357     -0.002093     -0.000007
      3.85485      5.02490     33.28307        -0.000279      0.002159     -0.000291
      3.25337      2.34710     44.50892        -0.000220     -0.000336      0.000583
      6.05677      6.85406     44.44425        -0.000174      0.000866      0.000498
      2.75537      2.40865      4.42385        -0.000246     -0.000503     -0.000024
      5.55735      6.91508      4.35936        -0.000163      0.001095     -0.000559
      5.25820      4.04553      8.90692        -0.000111     -0.000690      0.000645
      2.62849      8.59057      8.58232        -0.000173      0.000940      0.000027
      2.30576      5.78483     13.12988         0.000110     -0.000441      0.000117
      4.93518      1.23704     13.45645         0.000251      0.000572     -0.000567
      4.79878      7.44396     17.61642         0.000121     -0.000973      0.000259
      1.99657      2.93335     17.68250         0.000093      0.000722     -0.000334
      1.82918      9.15001     21.84082         0.000484     -0.000778      0.000076
      4.45881      4.60150     22.16569         0.000326      0.000372     -0.000031
      4.15801      1.77038     26.72288         0.000390     -0.000033      0.000160
      6.95975      6.27919     26.65632         0.000556     -0.000419      0.000232
      6.65243      3.38299     31.09260        -0.000361     -0.000255     -0.000640
      4.02440      7.92929     30.76725        -0.000222     -0.000166     -0.000836
      3.79993      8.14478     35.53295        -0.000145     -0.000303      0.001531
      6.42785      3.59740     35.85886        -0.000155     -0.000081      0.001304
      6.32656      9.72327     39.89605        -0.000094      0.000424     -0.000814
      3.52500      5.21600     39.96167        -0.000265     -0.000199     -0.001147
 -----------------------------------------------------------------------------------
    total drift:                               -0.003860      0.000531      0.004147
```

Strain 6 is ε₃ = 2%.

```
point 1
DAV:  13    -0.143477209729E+04   -0.40740E-06   -0.18954E-06  6135   0.390E-03
   1 F= -.14347721E+04 E0= -.14347721E+04  d E =0.000000E+00
  in kB      -0.49626    -0.59668    -1.26684    -0.03455    -0.00911    -0.01089
  largest force 47.8 meV/Å
point 2
DAV:   9    -0.143477536729E+04    0.63450E-07   -0.62939E-06  7440   0.127E-02
   1 F= -.14347754E+04 E0= -.14347754E+04  d E =0.000000E+00
  in kB      -0.38834    -0.45124    -1.01286    -0.03623    -0.01844    -0.00531
  largest force 6.1 meV/Å
point 3
DAV:   8    -0.143477545556E+04    0.11319E-06   -0.59833E-06  7275   0.841E-03
   1 F= -.14347755E+04 E0= -.14347755E+04  d E =0.000000E+00
  in kB      -0.40478    -0.46929    -1.04537    -0.03671    -0.01669    -0.00501
  largest force 12.5 meV/Å
point 4
DAV:   9    -0.143477534411E+04    0.27419E-06   -0.16092E-06  5355   0.478E-03
   1 F= -.14347753E+04 E0= -.14347753E+04  d E =0.000000E+00
  in kB      -0.42549    -0.49217    -1.08203    -0.03747    -0.01420    -0.00352
  largest force 26.8 meV/Å
point 5
DAV:  14    -0.143477546748E+04   -0.10528E-07   -0.14651E-07  4275   0.222E-03
   1 F= -.14347755E+04 E0= -.14347755E+04  d E =0.000000E+00
  in kB      -0.39914    -0.46448    -1.03533    -0.03688    -0.01621    -0.00471
  largest force 5.2 meV/Å
point 6
DAV:  14    -0.143477549144E+04   -0.77598E-08   -0.50101E-08  4185   0.137E-03
   1 F= -.14347755E+04 E0= -.14347755E+04  d E =0.000000E+00
  in kB      -0.40250    -0.46133    -1.03715    -0.03710    -0.01538    -0.00382
  largest force 2.8 meV/Å
point 7
DAV:  14    -0.143477549145E+04    0.51296E-08   -0.63953E-09  4005   0.291E-04
   1 F= -.14347755E+04 E0= -.14347755E+04  d E =0.000000E+00
  in kB      -0.40198    -0.46095    -1.03673    -0.03706    -0.01539    -0.00381
  largest force 2.8 meV/Å
```

The last point's cell, positions and forces are:

```
  volume of cell :     2278.32
      direct lattice vectors                 reciprocal lattice vectors
     5.432375100 -0.039283500  0.265674600     0.184639267 -0.004056707 -0.012003843
     0.177126800  9.240037000 -0.398169000     0.000970517  0.108039324 -0.003869574
     2.990483800  1.601258600 45.457517300    -0.001070616  0.000970041  0.022034824

 POSITION                                       TOTAL-FORCE (eV/Angst)
 -----------------------------------------------------------------------------------
      3.79289      2.04849     34.07474         0.000610     -0.001447     -0.001625
      6.66100      9.72698     33.87828         0.000132      0.002123     -0.001881
      6.59758      6.64886     34.00814        -0.000156     -0.001514     -0.001316
      3.85660      5.12664     33.94449         0.000733      0.001944     -0.001867
      3.29931      2.36057     45.38565        -0.000277      0.000020     -0.000058
      6.09491      6.96091     45.31942        -0.000232      0.000013      0.000049
      2.79236      2.44853      4.50482        -0.000112      0.000162      0.000202
      5.58333      7.04895      4.43759        -0.000142      0.000188      0.000172
      5.26546      4.12767      9.08514        -0.000011      0.000302      0.000185
      2.62329      8.76732      8.75236         0.000015      0.000287      0.000244
      2.29575      5.89146     13.40125        -0.000089      0.000053      0.000228
      4.93749      1.25215     13.73416        -0.000135     -0.000042      0.000289
      4.75761      7.59611     17.98228         0.000039      0.000119      0.000320
      1.96730      2.99612     18.05047         0.000070     -0.000069      0.000332
      1.78054      9.36600     22.29481         0.000340     -0.000168      0.000380
      4.41754      4.72701     22.62827         0.000323     -0.000105      0.000376
      4.13795      1.84301     27.28685         0.000420     -0.000184     -0.000034
      6.92878      6.44344     27.22237         0.000419     -0.000161     -0.000674
      6.65390      3.46541     31.76728        -0.000685     -0.000478      0.001098
      4.02592      8.10515     31.43528        -0.000562     -0.000195      0.001249
      3.80287      8.31032     36.18303        -0.000048     -0.000670      0.000501
      6.43087      3.67074     36.51506        -0.000161     -0.000549      0.000518
      6.34694      9.87997     40.66029        -0.000237      0.000162      0.000641
      3.55678      5.27982     40.72830        -0.000255      0.000206      0.000670
 -----------------------------------------------------------------------------------
    total drift:                               -0.002325      0.001073     -0.003440
```

Strain 6 reversed is ε₃ = −2%.

```
point 1
DAV:  12    -0.143477414939E+04   -0.72692E-06   -0.92724E-06  6390   0.731E-03
   1 F= -.14347741E+04 E0= -.14347741E+04  d E =0.000000E+00
  in kB       0.16284     0.26074     0.86240    -0.01624    -0.04247    -0.00115
  largest force 52.6 meV/Å
point 2
DAV:   8    -0.143477727085E+04   -0.58278E-06   -0.21741E-06  6495   0.482E-03
   1 F= -.14347773E+04 E0= -.14347773E+04  d E =0.000000E+00
  in kB       0.03555     0.08519     0.59600    -0.02317    -0.05168    -0.01418
  largest force 4.8 meV/Å
point 3
DAV:   8    -0.143477707262E+04   -0.54262E-06   -0.37443E-06  7425   0.701E-03
   1 F= -.14347771E+04 E0= -.14347771E+04  d E =0.000000E+00
  in kB       0.02610     0.07536     0.56592    -0.02198    -0.02128    -0.01848
  largest force 13.4 meV/Å
point 4
DAV:   8    -0.143477734219E+04   -0.18450E-06   -0.18526E-06  5415   0.582E-03
   1 F= -.14347773E+04 E0= -.14347773E+04  d E =0.000000E+00
  in kB       0.04418     0.09175     0.59784    -0.02364    -0.04083    -0.01431
  largest force 8.3 meV/Å
point 5
DAV:  14    -0.143477736017E+04    0.13104E-07   -0.74572E-08  4320   0.139E-03
   1 F= -.14347774E+04 E0= -.14347774E+04  d E =0.000000E+00
  in kB       0.05416     0.10227     0.61629    -0.02182    -0.02336    -0.01546
  largest force 10.6 meV/Å
point 6
DAV:  14    -0.143477744650E+04   -0.97243E-08   -0.66941E-08  4275   0.158E-03
   1 F= -.14347774E+04 E0= -.14347774E+04  d E =0.000000E+00
  in kB       0.05094     0.10876     0.61253    -0.02129    -0.02713    -0.01304
  largest force 2.8 meV/Å
point 7
DAV:  14    -0.143477749012E+04   -0.13373E-07   -0.12666E-07  4275   0.170E-03
   1 F= -.14347775E+04 E0= -.14347775E+04  d E =0.000000E+00
  in kB       0.05267     0.10951     0.61592    -0.02283    -0.03101    -0.01059
  largest force 2.5 meV/Å
point 8
DAV:  14    -0.143477756191E+04   -0.12053E-07   -0.85422E-08  4245   0.159E-03
   1 F= -.14347776E+04 E0= -.14347776E+04  d E =0.000000E+00
  in kB       0.05752     0.11316     0.62647    -0.02348    -0.03543    -0.00807
  largest force 1.7 meV/Å
point 9
DAV:  14    -0.143477761029E+04   -0.15974E-07   -0.12435E-07  4320   0.175E-03
   1 F= -.14347776E+04 E0= -.14347776E+04  d E =0.000000E+00
  in kB       0.05904     0.11638     0.62938    -0.02350    -0.03596    -0.00790
  largest force 2.0 meV/Å
point 10
DAV:  14    -0.143477760981E+04   -0.65604E-07   -0.71045E-07  5010   0.376E-03
   1 F= -.14347776E+04 E0= -.14347776E+04  d E =0.000000E+00
  in kB       0.06028     0.11911     0.63128    -0.02406    -0.03635    -0.00863
  largest force 2.4 meV/Å
point 11
DAV:  14    -0.143477761030E+04   -0.88767E-09   -0.17942E-08  4365   0.597E-04
   1 F= -.14347776E+04 E0= -.14347776E+04  d E =0.000000E+00
  in kB       0.05924     0.11666     0.62966    -0.02352    -0.03598    -0.00791
  largest force 2.2 meV/Å
```

The last point's cell, positions and forces are:

```
  volume of cell :     2188.97
      direct lattice vectors                 reciprocal lattice vectors
     5.432375100 -0.039283500  0.255256000     0.184639267 -0.004056707 -0.012493796
     0.177126800  9.240037000 -0.382554600     0.000970517  0.108039324 -0.004027515
     2.990483800  1.601258600 43.674869500    -0.001070616  0.000970042  0.022934204

 POSITION                                       TOTAL-FORCE (eV/Angst)
 -----------------------------------------------------------------------------------
      3.79099      2.04627     32.73710        -0.000409     -0.000567     -0.000829
      6.65911      9.72374     32.55040        -0.000012      0.000433     -0.000972
      6.59543      6.64672     32.67413        -0.000391     -0.000582     -0.001117
      3.85509      5.12343     32.61444        -0.000323      0.000386     -0.000981
      3.27989      2.36111     43.61721        -0.000270      0.000680     -0.000019
      6.07974      6.96276     43.55385        -0.000282     -0.000267     -0.000309
      2.77767      2.44962      4.33442        -0.000142      0.000203     -0.000322
      5.57380      7.05044      4.26943        -0.000250      0.000005      0.000161
      5.26212      4.13123      8.73137        -0.000145      0.000592      0.000393
      2.62612      8.77209      8.41163        -0.000179     -0.000321      0.000638
      2.29875      5.89919     12.87434         0.000164      0.000670     -0.000461
      4.93358      1.26097     13.19357         0.000168     -0.000344     -0.000318
      4.77449      7.60235     17.27171         0.000257     -0.000102      0.000172
      1.97796      3.00145     17.33580         0.000320      0.000146      0.000424
      1.80428      9.36317     21.40902         0.000297     -0.000224      0.000661
      4.43669      4.72318     21.72835         0.000347     -0.000185      0.000278
      4.15173      1.83879     26.19579         0.000269     -0.001110      0.000186
      6.94931      6.43809     26.13051         0.000213     -0.000448      0.000349
      6.64734      3.46593     30.45580         0.000162      0.000362     -0.000717
      4.01909      8.10541     30.13656         0.000269      0.000114     -0.000535
      3.80456      8.30319     34.82967         0.000218     -0.000502      0.002089
      6.43281      3.66347     35.14858         0.000090     -0.000768      0.001941
      6.33709      9.88009     39.08919        -0.000200      0.000587     -0.000506
      3.53935      5.27893     39.15298        -0.000171      0.001241     -0.000204
 -----------------------------------------------------------------------------------
    total drift:                               -0.003684      0.001681      0.000170
```

### From the stresses to their changes

With a finite basis, VASP's normal stresses carry an offset, which its energies don't, and which falls as one over the volume. It can be read from any strain that changes the volume, provided that both its cells settled and stayed in the same state. Between the two signs, Simpson's rule gives the work per volume as (σ₊ + 4σ₀ + σ₋)·ε/3, and the excess of that over the rise in energy per volume, divided by the change in relative volume, is the offset.

| strain | work (MPa) | rise in energy (MPa) | change in relative volume | offset (GPa) |
| --- | --- | --- | --- | --- |
| 4 | 0.68 | -0.09 | 0.040 | 0.019 |
| 5 | 0.76 | -0.03 | 0.040 | 0.020 |
| 6 | 0.89 | 0.15 | 0.040 | 0.018 |

Their median, 0.019 GPa, times the unstrained volume over the cell's own, is taken off every normal stress from here on. The values span 0.001 GPa. That leaves the unstrained cell with a stress of 0.000 0.002 0.004 0.004 0.001 0.002 GPa.

Strain 1. Less the offset, the relaxed stress is 0.014 -0.017 0.000 0.026 0.004 0.004 GPa, and the opposite strain's -0.017 0.020 0.004 -0.018 -0.002 0.007. Half their difference is 0.015 -0.019 -0.002 0.022 0.003 -0.002 GPa. From the first points, with the atoms clamped, it is 0.014 -0.015 -0.004 0.046 0.002 -0.003 GPa. The atoms relaxed away from where the strain put them. Taking half the difference between the two signs, the root mean square and the largest shift of each element are, in mÅ: Hg 3.4 and 3.7; Fr 30.6 and 66.8.

Strain 2. Less the offset, the relaxed stress is 0.006 -0.001 0.001 0.005 0.016 0.025 GPa, and the opposite strain's -0.003 0.001 0.000 -0.002 -0.016 -0.014. Half their difference is 0.004 -0.001 0.001 0.003 0.016 0.020 GPa. From the first points, with the atoms clamped, it is 0.002 -0.002 0.002 0.002 0.038 0.019 GPa. The atoms relaxed away from where the strain put them. Taking half the difference between the two signs, the root mean square and the largest shift of each element are, in mÅ: Hg 5.2 and 5.5; Fr 37.5 and 71.8.

Strain 3. Less the offset, the relaxed stress is 0.000 -0.005 0.003 0.004 0.018 0.046 GPa, and the opposite strain's 0.005 -0.007 0.002 0.004 -0.019 -0.029. Half their difference is -0.002 0.001 0.001 0.000 0.019 0.037 GPa. From the first points, with the atoms clamped, it is -0.002 0.001 0.001 -0.001 0.018 0.040 GPa. The atoms relaxed away from where the strain put them. Taking half the difference between the two signs, the root mean square and the largest shift of each element are, in mÅ: Hg 6.6 and 8.3; Fr 17.4 and 34.0.

Strain 4. Less the offset, the relaxed stress is 0.102 0.051 0.025 0.013 0.002 0.003 GPa, and the opposite strain's -0.116 -0.053 -0.021 -0.007 -0.002 0.002. Half their difference is 0.109 0.052 0.023 0.010 0.002 0.001 GPa. From the first points, with the atoms clamped, it is 0.114 0.058 0.033 0.009 0.001 0.001 GPa. The atoms relaxed away from where the strain put them. Taking half the difference between the two signs, the root mean square and the largest shift of each element are, in mÅ: Hg 9.2 and 10.2; Fr 16.3 and 24.0.

Strain 5. Less the offset, the relaxed stress is 0.048 0.106 0.031 -0.010 0.001 0.001 GPa, and the opposite strain's -0.059 -0.115 -0.027 0.018 0.000 0.005. Half their difference is 0.053 0.111 0.029 -0.014 0.000 -0.002 GPa. From the first points, with the atoms clamped, it is 0.058 0.124 0.042 -0.011 -0.001 -0.002 GPa. The atoms relaxed away from where the strain put them. Taking half the difference between the two signs, the root mean square and the largest shift of each element are, in mÅ: Hg 8.6 and 12.2; Fr 20.5 and 25.7.

Strain 6. Less the offset, the relaxed stress is 0.021 0.027 0.085 0.002 0.000 0.004 GPa, and the opposite strain's -0.026 -0.031 -0.083 0.004 0.001 0.002. Half their difference is 0.023 0.029 0.084 -0.001 0.000 0.001 GPa. From the first points, with the atoms clamped, it is 0.033 0.043 0.107 -0.002 0.000 0.001 GPa. The atoms relaxed away from where the strain put them. Taking half the difference between the two signs, the root mean square and the largest shift of each element are, in mÅ: Hg 1.7 and 1.9; Fr 17.6 and 33.8.

### Checks

The energies give a second estimate of each strain's stiffness, ε·Cε/|ε|², which owes nothing to the stresses. It can be much noisier, since the number of plane waves changes in steps with the cell, and so is only a check against gross errors. The sag is the work done on a cell, by the trapezoid rule, less its rise in energy, as a mean over the two signs. It is near zero if the response is linear, and large if the atoms or electrons fell into another state.

| strain | stiffness from the stresses (GPa) | from the energies (GPa) | mean sag (meV/atom) | largest shift of an atom (mÅ) | largest stress that the fit misses (GPa) |
| --- | --- | --- | --- | --- | --- |
| 1 | 0.7 | 0.7 | 0.018 | 68.4 | 0.001 |
| 2 | 0.5 | 0.5 | 0.007 | 74.7 | 0.000 |
| 3 | 1.2 | 1.1 | 0.031 | 69.3 | 0.001 |
| 4 | 5.5 | 5.4 | 0.010 | 44.3 | 0.002 |
| 5 | 5.5 | 5.4 | 0.010 | 64.2 | 0.002 |
| 6 | 4.2 | 4.1 | 0.008 | 40.3 | 0.000 |

To test the strain's size, strain 3 was repeated at half of it.

For ε₆ = 1.5%, the points were:

```
point 1
DAV:  13    -0.143478523310E+04   -0.57297E-06   -0.12093E-06  5535   0.416E-03
   1 F= -.14347852E+04 E0= -.14347852E+04  d E =0.000000E+00
  in kB      -0.20898    -0.18977    -0.24231    -0.22994    -0.01678    -0.10304
  largest force 9.9 meV/Å
point 2
DAV:   8    -0.143478529996E+04   -0.79297E-07   -0.10568E-05  7890   0.221E-02
   1 F= -.14347853E+04 E0= -.14347853E+04  d E =0.000000E+00
  in kB      -0.20465    -0.17924    -0.22484    -0.22193    -0.02476    -0.10289
  largest force 16.5 meV/Å
point 3
DAV:   8    -0.143478534595E+04    0.10108E-06   -0.22567E-06  5970   0.121E-02
   1 F= -.14347853E+04 E0= -.14347853E+04  d E =0.000000E+00
  in kB      -0.20200    -0.17769    -0.22554    -0.22533    -0.02295    -0.10354
  largest force 10.6 meV/Å
point 4
DAV:   8    -0.143478536047E+04   -0.14752E-07   -0.67042E-07  4365   0.545E-03
   1 F= -.14347854E+04 E0= -.14347854E+04  d E =0.000000E+00
  in kB      -0.20530    -0.18236    -0.22927    -0.22508    -0.02353    -0.10270
  largest force 4.6 meV/Å
point 5
DAV:  14    -0.143478538356E+04   -0.12602E-07   -0.68381E-08  4275   0.144E-03
   1 F= -.14347854E+04 E0= -.14347854E+04  d E =0.000000E+00
  in kB      -0.20359    -0.17814    -0.22593    -0.22350    -0.02455    -0.10349
  largest force 3.1 meV/Å
point 6
DAV:  14    -0.143478541021E+04   -0.17088E-07   -0.81232E-08  4230   0.215E-03
   1 F= -.14347854E+04 E0= -.14347854E+04  d E =0.000000E+00
  in kB      -0.20250    -0.17726    -0.22478    -0.22385    -0.02476    -0.10344
  largest force 2.8 meV/Å
point 7
DAV:  14    -0.143478541029E+04   -0.18409E-06   -0.14079E-06  5520   0.422E-03
   1 F= -.14347854E+04 E0= -.14347854E+04  d E =0.000000E+00
  in kB      -0.20004    -0.17456    -0.22122    -0.22374    -0.02492    -0.10361
  largest force 2.9 meV/Å
point 8
DAV:  14    -0.143478542053E+04    0.34161E-08   -0.55398E-08  4365   0.129E-03
   1 F= -.14347854E+04 E0= -.14347854E+04  d E =0.000000E+00
  in kB      -0.20204    -0.17923    -0.22784    -0.22617    -0.02406    -0.10242
  largest force 2.2 meV/Å
point 9
DAV:  14    -0.143478542056E+04    0.14261E-08   -0.87626E-09  4290   0.414E-04
   1 F= -.14347854E+04 E0= -.14347854E+04  d E =0.000000E+00
  in kB      -0.20224    -0.17937    -0.22803    -0.22608    -0.02406    -0.10241
  largest force 2.5 meV/Å
```

For ε₆ = −1.5%, the points were:

```
point 1
DAV:  12    -0.143478771034E+04   -0.77709E-06   -0.54713E-06  6345   0.541E-03
   1 F= -.14347877E+04 E0= -.14347877E+04  d E =0.000000E+00
  in kB      -0.20887    -0.17360    -0.24222     0.10584    -0.04466     0.07690
  largest force 12.0 meV/Å
point 2
DAV:   9    -0.143478776897E+04    0.54749E-06   -0.86214E-06  7350   0.914E-03
   1 F= -.14347878E+04 E0= -.14347878E+04  d E =0.000000E+00
  in kB      -0.19592    -0.16267    -0.22690     0.09188    -0.03338     0.07812
  largest force 14.2 meV/Å
point 3
DAV:   8    -0.143478783667E+04   -0.19604E-06   -0.46647E-06  6015   0.140E-02
   1 F= -.14347878E+04 E0= -.14347878E+04  d E =0.000000E+00
  in kB      -0.20739    -0.17215    -0.23889     0.09777    -0.03590     0.07807
  largest force 5.6 meV/Å
point 4
DAV:   8    -0.143478786907E+04   -0.96898E-07   -0.10904E-06  4710   0.525E-03
   1 F= -.14347879E+04 E0= -.14347879E+04  d E =0.000000E+00
  in kB      -0.20758    -0.17037    -0.23814     0.09857    -0.03552     0.07840
  largest force 7.9 meV/Å
point 5
DAV:  14    -0.143478790744E+04   -0.44784E-08   -0.80414E-08  4275   0.147E-03
   1 F= -.14347879E+04 E0= -.14347879E+04  d E =0.000000E+00
  in kB      -0.20933    -0.17089    -0.23871     0.09560    -0.03274     0.07906
  largest force 3.3 meV/Å
point 6
DAV:  14    -0.143478793464E+04   -0.16928E-07   -0.10699E-07  4275   0.174E-03
   1 F= -.14347879E+04 E0= -.14347879E+04  d E =0.000000E+00
  in kB      -0.21031    -0.17074    -0.23966     0.09400    -0.03072     0.07994
  largest force 3.7 meV/Å
point 7
DAV:  14    -0.143478798366E+04   -0.94078E-08   -0.69332E-08  4185   0.154E-03
   1 F= -.14347880E+04 E0= -.14347880E+04  d E =0.000000E+00
  in kB      -0.21005    -0.16969    -0.23955     0.09543    -0.03156     0.08067
  largest force 1.2 meV/Å
point 8
DAV:  14    -0.143478802169E+04   -0.10816E-07   -0.79602E-08  4185   0.129E-03
   1 F= -.14347880E+04 E0= -.14347880E+04  d E =0.000000E+00
  in kB      -0.20925    -0.16901    -0.23836     0.09531    -0.03366     0.08176
  largest force 3.3 meV/Å
point 9
DAV:  14    -0.143478808474E+04   -0.44376E-07   -0.16669E-07  4335   0.199E-03
   1 F= -.14347881E+04 E0= -.14347881E+04  d E =0.000000E+00
  in kB      -0.20913    -0.16896    -0.23719     0.09348    -0.03709     0.08417
  largest force 3.5 meV/Å
point 10
DAV:  14    -0.143478808477E+04   -0.13169E-08   -0.87169E-09  4095   0.408E-04
   1 F= -.14347881E+04 E0= -.14347881E+04  d E =0.000000E+00
  in kB      -0.20832    -0.16818    -0.23648     0.09354    -0.03712     0.08424
  largest force 2.8 meV/Å
```

Less the offset, the relaxed stress is 0.001 -0.001 0.003 0.002 0.010 0.023 GPa, and the opposite strain's 0.001 -0.003 0.004 0.004 -0.008 -0.009. Half their difference is 0.000 0.001 0.000 -0.001 0.009 0.016 GPa. Doubled, that is -0.001 0.001 -0.001 -0.001 0.019 0.032 GPa, against the whole strain's -0.002 0.001 0.001 0.000 0.019 0.037. The difference has a part of 0.0001 GPa that is common to the three normal stresses, and at most 0.0054 GPa besides. The first is read as noise in the pressure, which any strain would have, and over a normal strain of 2% it is 0.00 GPa in a constant. The second holds noise as well as any curvature, and over the whole strain's smallest component, 3%, it is 0.18 GPa.

### The tensor

A least-squares fit of a tensor with the crystal's symmetry to all these stresses has 15 to spare. It leaves at most 0.10 GPa unexplained in a constant, and a standard deviation of 0.04 GPa. With the atoms relaxed it is, in GPa:

```
     5.5      2.6      1.2      0.5      0.1      0.0
     2.6      5.5      1.4     -0.6      0.0      0.0
     1.2      1.4      4.2     -0.1      0.0      0.0
     0.5     -0.6     -0.1      0.7      0.1      0.0
     0.1      0.0      0.0      0.1      0.5      0.6
     0.0      0.0      0.0      0.0      0.6      1.2
```

With the atoms clamped it is:

```
     5.7      2.9      1.7      0.5      0.1      0.0
     2.9      6.2      2.1     -0.5     -0.1      0.0
     1.7      2.1      5.3     -0.1      0.1      0.0
     0.5     -0.5     -0.1      1.5      0.1     -0.1
     0.1     -0.1      0.1      0.1      1.3      0.6
     0.0      0.0      0.0     -0.1      0.6      1.3
```

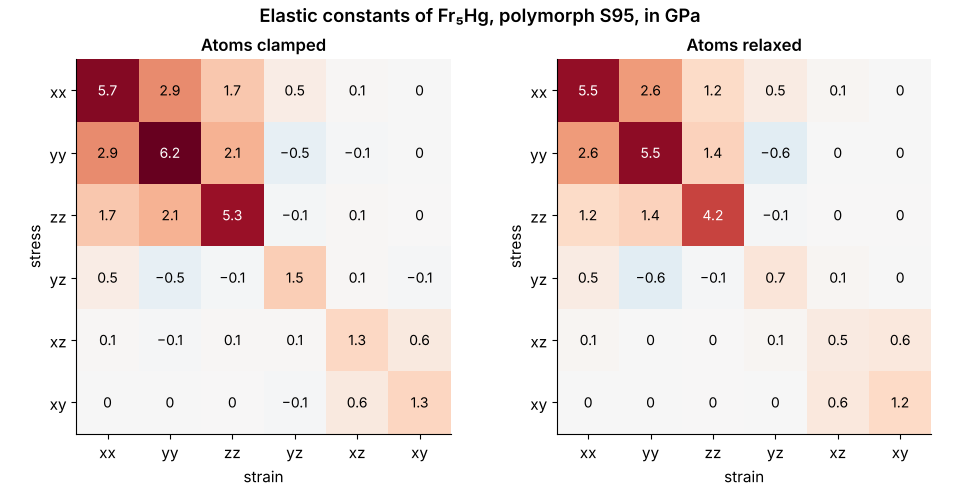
The elastic constants of polymorph S95 in GPa, with the atoms carried along by the strain (left) and after they relax (right). The atoms' own relaxation lowers the six diagonal constants by 4 to 58%.

The error bar of a constant is taken as the root of the summed squares of the fit's scatter and the change with the size of the strain, which is √(0.04² + 0.18²) = 0.19 GPa. A constant with an index of 1, 2 or 3 also has the noise in the pressure, which makes √(0.19² + 0.00²) = 0.19 GPa. It covers those alone, as far as the runs here test them. It leaves out the k-mesh, which wasn't tested, the cutoff, the Fourier grids, the limit on forces, the stress left in the unstrained cell, the functional's error and the effect of temperature.

A crystal is mechanically stable if every strain costs energy, which needs all six eigenvalues to be positive in Kelvin's form, where each shear's row and column is multiplied by √2. They are 0.3, 0.8, 3.2, 3.4, 3.7 and 8.9 GPa. Its mechanical stability is undecided. The tensor's least eigenvalue is 0.3 GPa, for a strain in the proportions ε₄ = −0.25, ε₅ = 1, ε₆ = −0.58, and 523 of 1,000 tensors drawn at random, with the error bars as standard deviations, are stable, where 84% would count as stable. No moduli are given. This tests uniform strains only. The atoms relax within each strained cell's own size and symmetry, so an unstable vibration need not show.

### How far to trust it

These are the constants of a perfect crystal at 0 K without vibrations. Warming usually softens a crystal, and pores soften a polycrystal much more. No error bar here covers the functional's own error.

## Compression and biaxial strain of Fr5Hg, polymorph S95

The elastic constants hold for small strains. These calculations go further, to see how the crystal stiffens under pressure, which of its bonds give way, and what it would cost to hold it to a substrate.

### The set-up

The settings and the unstrained structure are those of the elastic constants: VASP with plane waves up to 600 eV and r²SCAN+rVV10, in a cell of 24 atoms with a 8×5×1 k-mesh. In this calculation the cell at rest has no gap, so every cell's levels are filled by linear tetrahedra, whether or not its distortion opens one. There is no spin polarisation or spin–orbit coupling. Normal stresses first have the finite basis's offset taken off, which the strained cells put at 0.019 GPa, with tension positive, times the unstrained volume over the cell's own. The unstrained cell keeps a stress of 0.000 0.002 0.004 0.004 0.001 0.002 GPa, with tension positive and in the order xx, yy, zz, yz, xz, xy. All pressures, stresses and energies here are counted from the unstrained cell's. A relaxation starts from a guess in the open learned potential PET-MAD, as far as that stays near the start, and DFT takes it to forces under 10 meV/Å, or 20 after eight points. One that doesn't get there may end by repeating its best geometry. For each point the listings have VASP's last cycle, its energy in eV and its stress, and then the largest force. The stress is in kbar, in the order xx, yy, zz, xy, yz, zx, and is positive in compression, so a tenth of the mean of the first three is a pressure in GPa. The unstrained cell's last point was:

```
DAV:  14    -0.143478802756E+04   -0.13206E-08   -0.94773E-09  4260   0.422E-04
   1 F= -.14347880E+04 E0= -.14347880E+04  d E =0.000000E+00
  in kB      -0.19334    -0.21087    -0.23031    -0.02497    -0.03508    -0.01304
```

The last point's cell, and its atoms' positions in Å and forces in eV/Å, follow. The atoms are in the order 4 Hg and 20 Fr.

(This output is printed above, under “Elastic constants of Fr5Hg, polymorph S95”.)

### Under pressure

At each pressure the cell and the atoms relax to the least enthalpy, E + PV. The cell keeps its atoms and whatever symmetry it has, so a transition that needs a larger or less symmetric one would not show. Space groups are those found within 0.01 Å.

At a target of -0.20 GPa the points were:

```
point 1
DAV:  12    -0.143470583948E+04   -0.48076E-06   -0.62803E-06  6165   0.604E-03
   1 F= -.14347058E+04 E0= -.14347058E+04  d E =0.000000E+00
  in kB      -1.92706    -2.31435    -1.49547     0.01115     0.04430    -0.02087
  largest force 54.1 meV/Å
point 2
DAV:  13    -0.143468398996E+04   -0.44581E-06   -0.74131E-07  4365   0.511E-03
   1 F= -.14346840E+04 E0= -.14346840E+04  d E =0.000000E+00
  in kB      -2.12829    -2.25634    -1.59413     0.01566    -0.00082    -0.02487
  largest force 15.5 meV/Å
point 3
DAV:  12    -0.143464054040E+04   -0.82452E-06   -0.28796E-06  5775   0.727E-03
   1 F= -.14346405E+04 E0= -.14346405E+04  d E =0.000000E+00
  in kB      -2.34888    -2.32974    -2.01887     0.00354    -0.02829    -0.03358
  largest force 31.6 meV/Å
point 4
DAV:  10    -0.143463245036E+04    0.49350E-06   -0.11049E-05  7950   0.102E-02
   1 F= -.14346325E+04 E0= -.14346325E+04  d E =0.000000E+00
  in kB      -2.32031    -2.19542    -2.29635    -0.02665    -0.05334    -0.02923
  largest force 24.0 meV/Å
point 5
DAV:  11    -0.143464753621E+04   -0.48496E-06   -0.64820E-07  4410   0.397E-03
   1 F= -.14346475E+04 E0= -.14346475E+04  d E =0.000000E+00
  in kB      -2.19117    -2.16320    -2.19206    -0.02340    -0.03948    -0.02742
  largest force 12.5 meV/Å
point 6
DAV:  11    -0.143465385809E+04   -0.68821E-06   -0.87096E-07  4620   0.447E-03
   1 F= -.14346539E+04 E0= -.14346539E+04  d E =0.000000E+00
  in kB      -2.13596    -2.17066    -2.15570    -0.01783    -0.03000    -0.02154
  largest force 19.2 meV/Å
point 7
DAV:  10    -0.143464955355E+04    0.86317E-06   -0.12834E-06  4950   0.523E-03
   1 F= -.14346496E+04 E0= -.14346496E+04  d E =0.000000E+00
  in kB      -2.15683    -2.19563    -2.19987    -0.02679    -0.03043    -0.02187
  largest force 8.9 meV/Å
point 8
DAV:  11    -0.143464549292E+04    0.15075E-06   -0.98929E-07  4410   0.494E-03
   1 F= -.14346455E+04 E0= -.14346455E+04  d E =0.000000E+00
  in kB      -2.17306    -2.20719    -2.23444    -0.03655    -0.03220    -0.01975
  largest force 10.6 meV/Å
point 9
DAV:  10    -0.143464443083E+04    0.71277E-06   -0.66226E-07  4410   0.482E-03
   1 F= -.14346444E+04 E0= -.14346444E+04  d E =0.000000E+00
  in kB      -2.17631    -2.20665    -2.23172    -0.03047    -0.03344    -0.02224
  largest force 4.9 meV/Å
```

The last point's cell, positions and forces are:

```
  volume of cell :     2440.81
      direct lattice vectors                 reciprocal lattice vectors
     5.568832268 -0.032453276  0.261441119     0.180081339 -0.004172083 -0.011391356
     0.194270554  9.436562316 -0.384995594     0.000805361  0.105790097 -0.004022643
     2.982365353  1.745737130 46.507631470    -0.001005654  0.000899196  0.021532584

 POSITION                                       TOTAL-FORCE (eV/Angst)
 -----------------------------------------------------------------------------------
      3.84992      2.15703     34.84980        -0.002616     -0.003267     -0.000597
      6.79445      9.99108     34.66172         0.002079      0.004424      0.000441
      6.72907      6.85944     34.78841        -0.000303     -0.003735     -0.000165
      3.91345      5.29018     34.72401         0.000568      0.003202      0.001025
      3.25306      2.54856     46.39029        -0.000124      0.000073      0.000159
      6.13051      7.25064     46.32875        -0.000090     -0.000013      0.000207
      2.82641      2.54056      4.58628        -0.000171      0.000202      0.000215
      5.70205      7.24268      4.52402        -0.000140      0.000181      0.000197
      5.37246      4.26628      9.29494        -0.000024      0.000122     -0.000218
      2.67899      9.00041      8.97102        -0.000080      0.000387     -0.000225
      2.34237      6.06452     13.74209        -0.000154     -0.000045     -0.000060
      5.03627      1.32991     14.06596        -0.000110     -0.000009     -0.000098
      4.86404      7.81159     18.44733        -0.000007      0.000063     -0.000582
      1.98808      3.10974     18.50985         0.000047     -0.000107     -0.000542
      1.81349      9.61722     22.88191         0.000014      0.000149      0.000475
      4.50495      4.88287     23.20517        -0.000016      0.000100      0.000338
      4.20574      1.94858     27.98059         0.000311     -0.000186     -0.000599
      7.08045      6.65053     27.91652         0.000157     -0.000327     -0.000424
      6.77292      3.61178     32.57398         0.000299     -0.002229      0.000691
      4.08478      8.34206     32.25047        -0.000175      0.001959      0.000309
      3.86859      8.54067     36.93979         0.000145      0.000297      0.000429
      6.55728      3.80746     37.26300         0.000168     -0.001501      0.000327
      6.41580     10.20763     41.54941         0.000046      0.000153     -0.000622
      3.54146      5.50583     41.61258         0.000176      0.000107     -0.000681
 -----------------------------------------------------------------------------------
    total drift:                                0.002443     -0.002846     -0.000215
```

At a target of 0.20 GPa the points were:

```
point 1
DAV:  13    -0.143460736748E+04   -0.11329E-05   -0.40906E-06  5520   0.544E-03
   1 F= -.14346074E+04 E0= -.14346074E+04  d E =0.000000E+00
  in kB       2.36412     2.39271     2.60278     0.15745    -0.01305     0.04341
  largest force 51.3 meV/Å
point 2
DAV:  11    -0.143469304598E+04   -0.95963E-06   -0.97542E-06  7455   0.110E-02
   1 F= -.14346930E+04 E0= -.14346930E+04  d E =0.000000E+00
  in kB       1.67295     1.65912     1.61557    -0.00260    -0.00781    -0.04988
  largest force 27.4 meV/Å
point 3
DAV:  12    -0.143470382076E+04   -0.90460E-06   -0.11197E-06  4620   0.592E-03
   1 F= -.14347038E+04 E0= -.14347038E+04  d E =0.000000E+00
  in kB       1.73590     1.59610     1.54830    -0.10238    -0.00704    -0.06050
  largest force 13.9 meV/Å
point 4
DAV:  12    -0.143470466755E+04   -0.90336E-06   -0.20273E-06  5520   0.632E-03
   1 F= -.14347047E+04 E0= -.14347047E+04  d E =0.000000E+00
  in kB       1.73205     1.73127     1.66231    -0.09171    -0.04725    -0.03535
  largest force 17.2 meV/Å
point 5
DAV:  15    -0.143470190626E+04   -0.51052E-06   -0.13368E-06  4875   0.407E-03
   1 F= -.14347019E+04 E0= -.14347019E+04  d E =0.000000E+00
  in kB       1.83458     1.86548     1.70635    -0.02364    -0.05456     0.03106
  largest force 17.0 meV/Å
point 6
DAV:   9    -0.143470282177E+04   -0.11839E-05   -0.20066E-06  5880   0.675E-03
   1 F= -.14347028E+04 E0= -.14347028E+04  d E =0.000000E+00
  in kB       1.83216     1.77437     1.69245    -0.00022    -0.03099     0.02312
  largest force 8.7 meV/Å
point 7
DAV:  10    -0.143470359237E+04   -0.30844E-06   -0.10664E-06  4635   0.741E-03
   1 F= -.14347036E+04 E0= -.14347036E+04  d E =0.000000E+00
  in kB       1.72585     1.74686     1.72369    -0.01361    -0.03507    -0.00298
  largest force 7.8 meV/Å
point 8
DAV:  11    -0.143470137799E+04   -0.19202E-06   -0.59594E-07  4410   0.506E-03
   1 F= -.14347014E+04 E0= -.14347014E+04  d E =0.000000E+00
  in kB       1.78649     1.79624     1.73860    -0.03505    -0.03113     0.00066
  largest force 5.1 meV/Å
point 9
DAV:  12    -0.143469214750E+04   -0.42310E-06   -0.13608E-06  5400   0.481E-03
   1 F= -.14346921E+04 E0= -.14346921E+04  d E =0.000000E+00
  in kB       1.99405     1.81755     1.89442    -0.00225    -0.00716    -0.00376
  largest force 17.9 meV/Å
point 10
DAV:  10    -0.143469762248E+04    0.34865E-06   -0.10119E-06  4545   0.417E-03
   1 F= -.14346976E+04 E0= -.14346976E+04  d E =0.000000E+00
  in kB       1.87090     1.82683     1.83468    -0.03681    -0.03035    -0.00689
  largest force 8.3 meV/Å
```

The last point's cell, positions and forces are:

```
  volume of cell :     2087.39
      direct lattice vectors                 reciprocal lattice vectors
     5.324033195 -0.021557407  0.223963022     0.188299511 -0.004693904 -0.011671739
     0.204501301  9.113117653 -0.365721599     0.000621615  0.109548125 -0.004232516
     2.710443295  1.648465143 43.064484781    -0.000974000  0.000954740  0.023245747

 POSITION                                       TOTAL-FORCE (eV/Angst)
 -----------------------------------------------------------------------------------
      3.46353      2.12020     32.25847         0.001854     -0.005790      0.000700
      6.30793      9.70225     32.07111         0.001981     -0.002087      0.000368
      6.22864      6.66612     32.18357         0.000517     -0.006614      0.001492
      3.54293      5.15665     32.13535         0.003077     -0.002659      0.003241
      3.13890      2.34527     43.04893        -0.001048      0.001652     -0.000193
      5.90927      6.88737     42.96390        -0.001500      0.000239      0.000085
      2.88573      2.34727      4.31266        -0.001206      0.000472     -0.003076
      5.66039      6.88624      4.22799        -0.001605      0.001719     -0.002767
      5.27445      4.03017      8.62556        -0.002748     -0.001262     -0.001389
      2.70313      8.58557      8.31714         0.000643      0.002859     -0.000359
      2.32725      5.78484     12.71033        -0.000618      0.000983      0.001267
      4.86123      1.21461     12.98726        -0.000780      0.000343      0.002731
      4.60028      7.54572     17.01720        -0.000191     -0.000608     -0.000180
      1.81029      2.99652     17.07867         0.000840     -0.000745     -0.002674
      1.54587      9.34087     21.09284         0.002656     -0.007206      0.003071
      4.10166      4.75403     21.38031         0.001283      0.004218      0.002577
      3.80779      1.90268     25.78763        -0.000629     -0.002744     -0.003802
      6.57398      6.44299     25.70608         0.001405      0.000510     -0.002725
      6.26133      3.52249     29.94286         0.000554      0.005386      0.000171
      3.70206      8.09449     29.64825         0.000062      0.001959     -0.001572
      3.51729      8.28306     34.38641        -0.001213      0.004679     -0.001929
      6.07631      3.71893     34.68003        -0.001667      0.002287     -0.003919
      6.10900      9.82229     38.56816        -0.001071      0.000320      0.002846
      3.32848      5.27038     38.62102        -0.000594      0.002089      0.006037
 -----------------------------------------------------------------------------------
    total drift:                               -0.002541      0.002394     -0.002208
```

At a target of 0.50 GPa the points were:

```
point 1
DAV:  15    -0.143415214145E+04   -0.75284E-06   -0.21236E-06  5490   0.502E-03
   1 F= -.14341521E+04 E0= -.14341521E+04  d E =0.000000E+00
  in kB       5.94725     5.85887     5.74512     0.09523    -0.00908     0.06680
  largest force 54.1 meV/Å
point 2
DAV:  12    -0.143436071726E+04    0.67878E-06   -0.13185E-06  5250   0.404E-03
   1 F= -.14343607E+04 E0= -.14343607E+04  d E =0.000000E+00
  in kB       4.79243     4.65400     4.69740    -0.02595     0.03724    -0.03727
  largest force 28.7 meV/Å
point 3
DAV:  11    -0.143437756315E+04   -0.51246E-06   -0.10041E-06  4890   0.474E-03
   1 F= -.14343776E+04 E0= -.14343776E+04  d E =0.000000E+00
  in kB       4.69317     4.61539     4.62839    -0.03643    -0.00033    -0.02748
  largest force 14.6 meV/Å
point 4
DAV:  11    -0.143437205528E+04   -0.63104E-06   -0.89104E-07  4725   0.549E-03
   1 F= -.14343721E+04 E0= -.14343721E+04  d E =0.000000E+00
  in kB       4.80015     4.76476     4.59606    -0.03374    -0.00608    -0.00236
  largest force 13.3 meV/Å
point 5
DAV:  11    -0.143436685953E+04   -0.31965E-06   -0.65367E-07  4410   0.468E-03
   1 F= -.14343669E+04 E0= -.14343669E+04  d E =0.000000E+00
  in kB       4.84095     4.79449     4.65718    -0.02264     0.00291     0.00567
  largest force 11.0 meV/Å
point 6
DAV:  10    -0.143436660104E+04   -0.93636E-06   -0.24342E-06  6270   0.661E-03
   1 F= -.14343666E+04 E0= -.14343666E+04  d E =0.000000E+00
  in kB       4.82171     4.76119     4.76310    -0.02243     0.02395     0.00736
  largest force 9.1 meV/Å
point 7
DAV:  11    -0.143436924094E+04   -0.93514E-06   -0.18908E-06  5835   0.573E-03
   1 F= -.14343692E+04 E0= -.14343692E+04  d E =0.000000E+00
  in kB       4.77866     4.74306     4.81426    -0.04123     0.02385     0.00164
  largest force 7.8 meV/Å
point 8
DAV:  11    -0.143436860612E+04   -0.57953E-06   -0.84543E-07  5055   0.380E-03
   1 F= -.14343686E+04 E0= -.14343686E+04  d E =0.000000E+00
  in kB       4.77162     4.75736     4.78665    -0.04791     0.00287    -0.00534
  largest force 11.1 meV/Å
point 9
DAV:  10    -0.143436609103E+04   -0.10963E-05   -0.10114E-05  9015   0.133E-02
   1 F= -.14343661E+04 E0= -.14343661E+04  d E =0.000000E+00
  in kB       4.79507     4.76196     4.72465    -0.01324    -0.04700    -0.00811
  largest force 15.4 meV/Å
point 10
DAV:  14    -0.143435245937E+04   -0.20785E-06   -0.79425E-07  4410   0.480E-03
   1 F= -.14343525E+04 E0= -.14343525E+04  d E =0.000000E+00
  in kB       4.85996     4.88973     4.66080     0.00057    -0.12588     0.02731
  largest force 28.4 meV/Å
point 11
DAV:  13    -0.143436549649E+04   -0.33810E-06   -0.11007E-06  4410   0.584E-03
   1 F= -.14343655E+04 E0= -.14343655E+04  d E =0.000000E+00
  in kB       4.79177     4.81303     4.70648    -0.02038    -0.04601     0.00020
  largest force 7.2 meV/Å
```

The last point's cell, positions and forces are:

```
  volume of cell :     1931.74
      direct lattice vectors                 reciprocal lattice vectors
     5.229296845 -0.056092117  0.270593096     0.191926325 -0.003599931 -0.014197161
     0.138544289  8.917207971 -0.388178704     0.001402280  0.111951482 -0.003892723
     3.097367241  1.404777046 41.515991268    -0.001237827  0.001070221  0.024143241

 POSITION                                       TOTAL-FORCE (eV/Angst)
 -----------------------------------------------------------------------------------
      3.81400      1.85467     31.12029        -0.000041      0.002491      0.001256
      6.54636      9.26604     30.93647        -0.000170     -0.000363      0.000789
      6.49679      6.28509     31.06198         0.000604      0.002059      0.001595
      3.86186      4.83539     30.99680        -0.000059      0.000378     -0.000768
      0.23917      0.76859      0.02756        -0.000308     -0.002442      0.000502
      2.90725      5.18683     -0.03043        -0.001244      0.006999     -0.001131
      2.67265      2.33883      4.17870         0.000013     -0.000161      0.000537
      5.32955      6.76463      4.11707        -0.000580      0.003929      0.000779
      5.08349      3.92061      8.33265        -0.000204      0.004185      0.000110
      2.51653      8.41635      8.00007        -0.000726     -0.001695     -0.000245
      2.25639      5.66651     12.20791        -0.000375     -0.001540     -0.000178
      4.82108      1.17566     12.54198         0.000574      0.000934      0.000273
      4.66512      7.28320     16.36419        -0.000170     -0.000411      0.000356
      2.01051      2.85545     16.42607         0.000063     -0.002602      0.000415
      1.86882      8.91816     20.25377        -0.001055      0.003595      0.000108
      4.43012      4.44217     20.58261        -0.000015     -0.005501     -0.001098
      4.15363      1.60155     24.80790        -0.000244     -0.002140     -0.001788
      6.81993      6.02234     24.74396         0.000306      0.005136      0.000662
      6.56968      3.21407     28.80896         0.002248     -0.000839      0.004527
      4.02430      7.70154     28.47950         0.001588     -0.003209      0.002128
      3.78891      7.91163     33.24921        -0.000247     -0.003170     -0.001841
      6.33464      3.42399     33.57943        -0.000063     -0.002533     -0.002392
      6.23919      9.49710     37.26385        -0.000080     -0.001885     -0.001740
      3.56862      5.06729     37.32241         0.000185     -0.001217     -0.002856
 -----------------------------------------------------------------------------------
    total drift:                                0.002169     -0.004213      0.003198
```

At a target of 1.00 GPa the points were:

```
point 1
DAV:  13    -0.143341103237E+04   -0.10876E-05   -0.53622E-06  6375   0.723E-03
   1 F= -.14334110E+04 E0= -.14334110E+04  d E =0.000000E+00
  in kB      10.29674    10.19148     9.51494     0.09531     0.00150     0.12488
  largest force 59.7 meV/Å
point 2
DAV:  10    -0.143349542381E+04    0.41826E-06   -0.89697E-06  7335   0.851E-03
   1 F= -.14334954E+04 E0= -.14334954E+04  d E =0.000000E+00
  in kB       9.81585     9.67099     9.52414    -0.02454     0.05979     0.01410
  largest force 23.0 meV/Å
point 3
DAV:  10    -0.143350647110E+04   -0.24826E-06   -0.34710E-06  5865   0.786E-03
   1 F= -.14335065E+04 E0= -.14335065E+04  d E =0.000000E+00
  in kB       9.72577     9.59903     9.56867    -0.06057     0.09779    -0.01852
  largest force 18.8 meV/Å
point 4
DAV:  11    -0.143350179761E+04   -0.70007E-06   -0.15227E-06  5265   0.469E-03
   1 F= -.14335018E+04 E0= -.14335018E+04  d E =0.000000E+00
  in kB       9.72962     9.62236     9.58806    -0.06153     0.12571    -0.02022
  largest force 13.3 meV/Å
point 5
DAV:  13    -0.143348480834E+04   -0.20436E-06   -0.10125E-06  4410   0.458E-03
   1 F= -.14334848E+04 E0= -.14334848E+04  d E =0.000000E+00
  in kB       9.74027     9.75353     9.69556    -0.05542     0.10239     0.00627
  largest force 12.1 meV/Å
point 6
DAV:  13    -0.143347292181E+04   -0.24790E-06   -0.60147E-07  4410   0.381E-03
   1 F= -.14334729E+04 E0= -.14334729E+04  d E =0.000000E+00
  in kB       9.77562     9.83412     9.79799    -0.04118    -0.00367     0.01796
  largest force 14.9 meV/Å
point 7
DAV:  11    -0.143347414184E+04   -0.95577E-07   -0.98255E-07  4485   0.363E-03
   1 F= -.14334741E+04 E0= -.14334741E+04  d E =0.000000E+00
  in kB       9.81212     9.79628     9.78675    -0.03512    -0.04090     0.00868
  largest force 7.1 meV/Å
point 8
DAV:  11    -0.143348170493E+04   -0.27999E-06   -0.63278E-06  7905   0.110E-02
   1 F= -.14334817E+04 E0= -.14334817E+04  d E =0.000000E+00
  in kB       9.78897     9.74082     9.74656    -0.01911    -0.07461    -0.00542
  largest force 7.7 meV/Å
point 9
DAV:  10    -0.143348517734E+04    0.73327E-06   -0.38375E-06  5925   0.733E-03
   1 F= -.14334852E+04 E0= -.14334852E+04  d E =0.000000E+00
  in kB       9.75834     9.74128     9.74239    -0.02205    -0.07213    -0.00606
  largest force 4.4 meV/Å
```

The last point's cell, positions and forces are:

```
  volume of cell :     1737.77
      direct lattice vectors                 reciprocal lattice vectors
     5.067108962 -0.069411301  0.285291428     0.198208736 -0.003076788 -0.015979545
     0.106037177  8.685199084 -0.357020421     0.001811683  0.114943149 -0.004211978
     3.214354821  1.400472190 39.600892359    -0.001411596  0.001058432  0.025329103

 POSITION                                       TOTAL-FORCE (eV/Angst)
 -----------------------------------------------------------------------------------
      3.87185      1.81748     29.69907         0.001137      0.000019      0.000894
      6.49021      9.03046     29.54904         0.001615     -0.001010     -0.001571
      6.45808      6.12540     29.66417         0.001373      0.000090      0.000921
      3.90338      4.72258     29.58579         0.001515     -0.000756     -0.001938
      0.16927      0.64914      0.10933        -0.000696     -0.000390     -0.000806
      2.75044      4.95356      0.07306        -0.000763      0.002791     -0.001192
      2.57844      2.23957      4.04807        -0.000714      0.002174     -0.001179
      5.15429      6.54904      4.00894        -0.000770      0.001301     -0.001101
      4.94513      3.84388      7.98724        -0.000643     -0.001755      0.000039
      2.45666      8.21629      7.66776        -0.000423      0.003060      0.000092
      2.22629      5.53717     11.64751         0.000001      0.003259     -0.000731
      4.71573      1.16661     11.96728        -0.000844     -0.004359      0.000053
      4.59836      7.14097     15.58882        -0.001349     -0.000087      0.000866
      2.02169      2.83420     15.62763        -0.000451     -0.002535      0.000203
      1.91858      8.81554     19.24227        -0.000469     -0.001964      0.001530
      4.40462      4.43695     19.56412        -0.000763      0.000416      0.001835
      4.17638      1.62162     23.56488        -0.000408      0.000774     -0.001129
      6.75871      5.92920     23.52947        -0.000236      0.001862     -0.001339
      6.55014      3.13629     27.37094         0.000994     -0.000808      0.000612
      4.06923      7.51325     27.05004         0.000655     -0.000857      0.000210
      3.80707      7.71226     31.87382         0.000754     -0.000335      0.003011
      6.28793      3.33437     32.19476         0.001114     -0.000688      0.003016
      6.18130      9.18678     35.67895        -0.000328     -0.000674     -0.000994
      3.59901      4.87791     35.71335        -0.000301      0.000471     -0.001299
 -----------------------------------------------------------------------------------
    total drift:                                0.017276     -0.001967      0.010432
```

At a target of 1.50 GPa the points were:

```
point 1
DAV:  14    -0.143263680213E+04   -0.95992E-07   -0.13402E-06  5370   0.436E-03
   1 F= -.14326368E+04 E0= -.14326368E+04  d E =0.000000E+00
  in kB      14.49464    14.17198    12.82036     0.06966     0.05036     0.08099
  largest force 115.3 meV/Å
point 2
DAV:  12    -0.143252232445E+04    0.24174E-07   -0.10218E-06  4560   0.460E-03
   1 F= -.14325223E+04 E0= -.14325223E+04  d E =0.000000E+00
  in kB      14.58692    14.91461    14.00236    -0.02578     0.05645    -0.01534
  largest force 22.6 meV/Å
point 3
DAV:  12    -0.143243419634E+04   -0.34703E-07   -0.23682E-06  5640   0.401E-03
   1 F= -.14324342E+04 E0= -.14324342E+04  d E =0.000000E+00
  in kB      14.79992    14.98554    14.92389    -0.02282     0.02809    -0.04358
  largest force 9.5 meV/Å
point 4
DAV:  10    -0.143244493482E+04   -0.83774E-06   -0.77571E-06  7350   0.120E-02
   1 F= -.14324449E+04 E0= -.14324449E+04  d E =0.000000E+00
  in kB      14.78729    14.83660    14.85275    -0.01717    -0.02423    -0.03901
  largest force 10.1 meV/Å
point 5
DAV:  11    -0.143246595080E+04    0.27229E-06   -0.27800E-06  5625   0.740E-03
   1 F= -.14324660E+04 E0= -.14324660E+04  d E =0.000000E+00
  in kB      14.78237    14.70504    14.73539    -0.01807    -0.04070    -0.01861
  largest force 3.9 meV/Å
point 6
DAV:  13    -0.143248118884E+04   -0.61686E-06   -0.32826E-06  6795   0.669E-03
   1 F= -.14324812E+04 E0= -.14324812E+04  d E =0.000000E+00
  in kB      14.72897    14.63720    14.62675    -0.02134    -0.06339    -0.00075
  largest force 12.4 meV/Å
point 7
DAV:  14    -0.143251791541E+04    0.53050E-06   -0.24292E-06  6225   0.771E-03
   1 F= -.14325179E+04 E0= -.14325179E+04  d E =0.000000E+00
  in kB      14.63511    14.48745    14.38475    -0.04191    -0.14496     0.05390
  largest force 47.4 meV/Å
point 8
DAV:  14    -0.143248673906E+04   -0.73991E-06   -0.18772E-06  5355   0.587E-03
   1 F= -.14324867E+04 E0= -.14324867E+04  d E =0.000000E+00
  in kB      14.71223    14.67066    14.59603    -0.03277    -0.05676     0.01107
  largest force 21.2 meV/Å
point 9
DAV:  11    -0.143247668274E+04   -0.10077E-05   -0.68577E-06  7575   0.845E-03
   1 F= -.14324767E+04 E0= -.14324767E+04  d E =0.000000E+00
  in kB      14.72823    14.72430    14.65349    -0.03417    -0.05550     0.00693
  largest force 4.7 meV/Å
```

The last point's cell, positions and forces are:

```
  volume of cell :     1607.18
      direct lattice vectors                 reciprocal lattice vectors
     4.967475595 -0.047902988  0.243696394     0.202025171 -0.003946590 -0.015364043
     0.141021299  8.527971623 -0.336275536     0.001346534  0.117063971 -0.004436501
     2.918772676  1.407240116 38.018100973    -0.001283073  0.001060745  0.026362502

 POSITION                                       TOTAL-FORCE (eV/Angst)
 -----------------------------------------------------------------------------------
      3.62511      1.77976     28.50030         0.001275      0.004362     -0.001205
      6.23199      8.87376     28.34440        -0.001061     -0.002267      0.000432
      6.17944      6.02008     28.45342        -0.000187      0.003582     -0.001224
      3.67744      4.63347     28.39071         0.000614     -0.001749      0.000059
      0.20714      0.72955      0.13957        -0.000056     -0.000321      0.000442
      2.75999      4.97017      0.09363         0.000002     -0.000715      0.000402
      2.50509      2.27969      3.89384        -0.000039      0.000877      0.000574
      5.05392      6.51946      3.84748        -0.000005      0.001557      0.000519
      4.80244      3.84140      7.65780        -0.000149      0.000879      0.000483
      2.38604      8.12915      7.36782        -0.000080      0.000883      0.000429
      2.13955      5.43117     11.17785         0.000021     -0.000127     -0.001139
      4.55628      1.14355     11.46776        -0.000045     -0.000180     -0.001036
      4.43363      7.00597     14.93864         0.000026     -0.000560     -0.000340
      1.88526      2.76590     14.98555        -0.000019     -0.000694     -0.000271
      1.75788      8.62664     18.44577         0.000405     -0.000796     -0.000341
      4.17288      4.33884     18.73630         0.000391     -0.000855     -0.000360
      3.92889      1.60213     22.54772        -0.000126     -0.000487      0.000840
      6.48187      5.84291     22.50154        -0.000033     -0.001160      0.000881
      6.24957      3.08581     26.14588        -0.000563     -0.000062      0.001174
      3.83636      7.37384     25.85579        -0.000583     -0.000109      0.001464
      3.60850      7.56891     30.69867        -0.000366      0.001129     -0.000401
      6.02171      3.28164     30.98870        -0.000248      0.000682     -0.000235
      5.92246      9.10723     34.29677         0.000550     -0.001853     -0.000502
      3.37023      4.86749     34.34411         0.000278     -0.002017     -0.000646
 -----------------------------------------------------------------------------------
    total drift:                               -0.001719      0.001323     -0.002134
```

Together, the points are:

| pressure (GPa) | volume (Å³/atom) | energy (meV/atom) | a, b, c (Å) | space group | Fr–Hg (Å) | Hg–Hg (Å) |
| --- | --- | --- | --- | --- | --- | --- |
| -0.201 | 101.700 | 5.98 | 5.5751, 9.4464, 46.3526 | P1 | 3.9567 | 3.1838 |
| 0.000 | 93.068 | 0.00 | 5.4388, 9.2500, 44.4033 | P1 | 3.9091 | 3.1117 |
| 0.207 | 86.975 | 3.77 | 5.3288, 9.1227, 42.9526 | P1 | 3.8711 | 3.0588 |
| 0.501 | 80.489 | 17.61 | 5.2366, 8.9267, 41.3263 | P1 | 3.8354 | 2.9996 |
| 1.001 | 72.407 | 54.29 | 5.0756, 8.6932, 39.3867 | P1 | 3.7863 | 2.9141 |
| 1.499 | 66.966 | 96.31 | 4.9737, 8.5358, 37.8579 | P1 | 3.7492 | 2.8585 |

By 1.50 GPa the crystal's lengths have changed by -10.39% on average, and its mean bond lengths by -4.09% for Fr–Hg and -8.14% for Hg–Hg. The columns of bonds follow the same pairs of atoms at every pressure, those that at rest are within 1.2 times an atom's nearest distance and under 1 Å longer than the sum of the covalent radii.

The Birch–Murnaghan equation of third order is P = (3K/2)(x⁷ − x⁵)[1 + (3/4)(K′ − 4)(x² − 1)], with x = (V₀/V)^(1/3). With V₀ held at 93.068 Å³/atom, a fit to 6 points gives K = 2.67 ± 0.04 GPa and K′ = 3.34 ± 0.08, where the error bars are the standard errors of the fit. It returns the pressures -0.204 0.000 0.203 0.493 1.010 1.496 GPa, and misses none by more than 0.008. The same equation fitted to the energies, with V₀ free, gives V₀ = 93.073 Å³/atom, K = 2.7 GPa and K′ = 3.31.

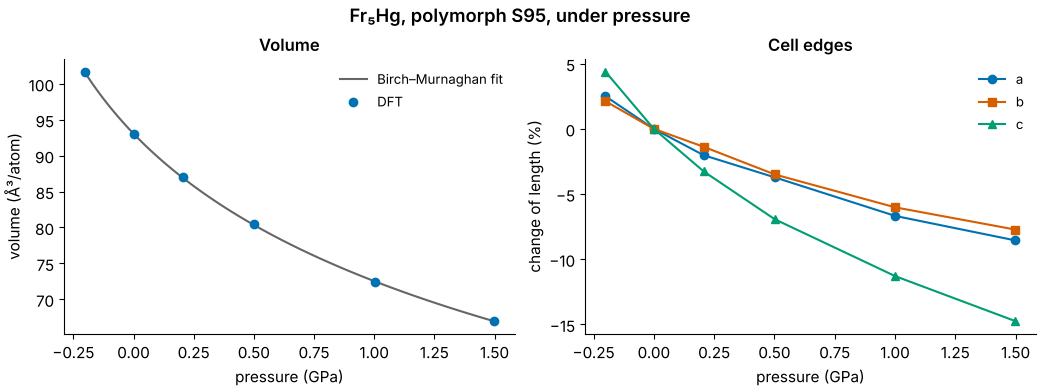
The volume of polymorph S95 against pressure (left), and the change in its cell's edges (right). That is the conventional P1 cell of these runs, whose a, b and c at rest are 5.44, 9.25 and 44.40 Å. At 1.50 GPa the volume is 28.0% smaller than at rest.

### As a strained film

The (0 0 1) planes are the lattice's most widely spaced, with the normal (-0.05, 0.04, 1.00), and are the one orientation tried for a film. That plane is stretched or squeezed equally in all directions, as a substrate would hold it, with a positive misfit for a stretch, while the atoms, the thickness and the tilt of the cell's third axis relax. The cell is bulk crystal, with no surface or interface.

At a misfit of -3.0% the points were:

```
point 1
DAV:  13    -0.143468466177E+04   -0.15678E-06   -0.18493E-06  6075   0.372E-03
   1 F= -.14346847E+04 E0= -.14346847E+04  d E =0.000000E+00
  in kB       2.31926     2.26691    -0.40721    -0.06853    -0.12470     0.08298
  largest force 18.9 meV/Å
point 2
DAV:  13    -0.143468594137E+04   -0.77108E-06   -0.27737E-06  5565   0.513E-03
   1 F= -.14346859E+04 E0= -.14346859E+04  d E =0.000000E+00
  in kB       2.34537     2.32573    -0.27465    -0.06685    -0.13615     0.09369
  largest force 10.1 meV/Å
point 3
DAV:  10    -0.143468652556E+04   -0.10448E-05   -0.72472E-07  4410   0.491E-03
   1 F= -.14346865E+04 E0= -.14346865E+04  d E =0.000000E+00
  in kB       2.35167     2.33669    -0.24036    -0.05550    -0.13862     0.09328
  largest force 6.9 meV/Å
point 4
DAV:  11    -0.143468704048E+04   -0.59558E-06   -0.14790E-06  4590   0.588E-03
   1 F= -.14346870E+04 E0= -.14346870E+04  d E =0.000000E+00
  in kB       2.34402     2.37969    -0.15276    -0.04590    -0.13961     0.09552
  largest force 2.8 meV/Å
point 5
DAV:   8    -0.143468716497E+04   -0.22286E-06   -0.90607E-07  4770   0.479E-03
   1 F= -.14346872E+04 E0= -.14346872E+04  d E =0.000000E+00
  in kB       2.33382     2.37228    -0.15645    -0.03984    -0.13720     0.08968
  largest force 2.9 meV/Å
point 6
DAV:  11    -0.143468552595E+04   -0.72231E-06   -0.86198E-07  5265   0.379E-03
   1 F= -.14346855E+04 E0= -.14346855E+04  d E =0.000000E+00
  in kB       2.28798     2.32632    -0.22052     0.00899    -0.14171     0.10246
  largest force 12.7 meV/Å
point 7
DAV:  11    -0.143468721918E+04   -0.44258E-06   -0.79765E-07  5235   0.387E-03
   1 F= -.14346872E+04 E0= -.14346872E+04  d E =0.000000E+00
  in kB       2.31878     2.35763    -0.20618    -0.01624    -0.13896     0.09307
  largest force 3.8 meV/Å
```

The last point's cell, positions and forces are:

```
  volume of cell :     2137.89
      direct lattice vectors                 reciprocal lattice vectors
     5.269734220 -0.038409230  0.245405294     0.190261341 -0.004104956 -0.011345998
     0.171366571  8.963240735 -0.369228926     0.001008310  0.111373652 -0.004220568
     2.738570399  1.692288910 45.310892189    -0.001022245  0.000929793  0.022096806

 POSITION                                       TOTAL-FORCE (eV/Angst)
 -----------------------------------------------------------------------------------
      3.57134      2.07103     33.95524         0.003379      0.000890     -0.001023
      6.35757      9.53205     33.77215        -0.001145     -0.002982     -0.000883
      6.29159      6.53351     33.89316         0.003303      0.000849     -0.001180
      3.63724      5.06948     33.83414        -0.001018     -0.002707     -0.000797
      2.99624      2.45047     45.27928        -0.000050      0.000448      0.000142
      5.70865      6.91281     45.21946        -0.000042      0.000467      0.000562
      2.65390      2.41362      4.51170        -0.000551      0.001481      0.000355
      5.36055      6.87914      4.44897        -0.000503     -0.000496      0.000768
      5.04955      4.06023      9.06323        -0.000452      0.001027      0.000208
      2.48805      8.56307      8.75482        -0.000575     -0.000508      0.000118
      2.18256      5.76312     13.37185         0.000162     -0.001855      0.000023
      4.74433      1.25728     13.67943         0.000276      0.001914     -0.000495
      4.56280      7.42258     17.92019         0.000214     -0.002160      0.000064
      1.85732      2.95455     17.98298         0.000187      0.001640     -0.000779
      1.67176      9.13854     22.21431         0.000055     -0.000192     -0.000133
      4.22959      4.63799     22.51991         0.000127     -0.000319     -0.000767
      3.93128      1.84611     27.13041         0.000414     -0.000747      0.000699
      6.63997      6.30715     27.06620         0.000324     -0.000158      0.000696
      6.35050      3.44695     31.58249        -0.001516      0.000849      0.003195
      3.80082      7.94743     31.27452        -0.001358      0.001058      0.003406
      3.58106      8.15410     36.14376        -0.000437      0.000397     -0.000862
      6.13090      3.65348     36.45193        -0.000667      0.000383     -0.001079
      5.99580      9.72898     40.60380        -0.000063      0.000989     -0.001101
      3.28831      5.26902     40.66837        -0.000064     -0.000268     -0.001137
 -----------------------------------------------------------------------------------
    total drift:                                0.001396     -0.000298     -0.001161
```

At a misfit of -1.5% the points were:

```
point 1
DAV:  13    -0.143476280521E+04    0.18747E-07   -0.18273E-06  6075   0.365E-03
   1 F= -.14347628E+04 E0= -.14347628E+04  d E =0.000000E+00
  in kB       0.94340     0.96494    -0.35373    -0.03533    -0.06278     0.00809
  largest force 7.0 meV/Å
point 2
DAV:  11    -0.143476347983E+04   -0.27060E-06   -0.45710E-07  4410   0.347E-03
   1 F= -.14347635E+04 E0= -.14347635E+04  d E =0.000000E+00
  in kB       0.95262     0.99953    -0.26378    -0.02935    -0.07867     0.02674
  largest force 5.2 meV/Å
point 3
DAV:  11    -0.143476378710E+04   -0.10893E-06   -0.59369E-07  4410   0.449E-03
   1 F= -.14347638E+04 E0= -.14347638E+04  d E =0.000000E+00
  in kB       0.96606     1.02486    -0.17095    -0.01679    -0.09061     0.03843
  largest force 3.6 meV/Å
```

The last point's cell, positions and forces are:

```
  volume of cell :     2184.07
      direct lattice vectors                 reciprocal lattice vectors
     5.350964194 -0.038762092  0.254788288     0.187418433 -0.004067062 -0.011880348
     0.173900506  9.101952355 -0.372552115     0.000992919  0.109676999 -0.004167241
     2.882855315  1.680029939 44.903353164    -0.001055202  0.000933040  0.022302888

 POSITION                                       TOTAL-FORCE (eV/Angst)
 -----------------------------------------------------------------------------------
      3.69568      2.08509     33.65827         0.003284      0.001170      0.000507
      6.52316      9.65584     33.47770        -0.002970     -0.002045      0.000463
      6.45793      6.61680     33.59901         0.000690      0.000621      0.000254
      3.76070      5.12429     33.53643         0.000019     -0.001763      0.000671
      3.15862      2.43244     44.84506        -0.000758      0.000895      0.000145
      5.90443      6.96570     44.78806         0.000378     -0.000555      0.000182
      2.72882      2.42675      4.45723        -0.000348      0.003544     -0.000067
      5.46915      6.96663      4.39689        -0.000455     -0.002968      0.000568
      5.17143      4.09948      8.98091        -0.000684      0.002027     -0.000811
      2.56086      8.67525      8.65931        -0.000089     -0.002053      0.001210
      2.24398      5.83895     13.24726         0.000150     -0.002505      0.000092
      4.85219      1.26076     13.56365        -0.000130      0.002666     -0.000776
      4.67467      7.52431     17.77034         0.000063     -0.001465     -0.000569
      1.93459      2.98905     17.83117        -0.000288      0.001264     -0.001234
      1.73356      9.27104     22.02944         0.000662      0.000745      0.000340
      4.33819      4.70357     22.34338        -0.000133     -0.000886     -0.000024
      4.05298      1.87035     26.92723         0.000157     -0.001616     -0.001570
      6.79528      6.39929     26.86978         0.000810      0.000206     -0.002097
      6.51731      3.48114     31.32963        -0.001818      0.002018      0.000133
      3.92835      8.05219     31.01537        -0.001682      0.001576      0.000417
      3.70103      8.25715     35.80454         0.001979     -0.000773      0.000805
      6.29010      3.68717     36.11820         0.001890     -0.001004      0.000865
      6.17029      9.83535     40.20644         0.000391     -0.000046     -0.000083
      3.43179      5.30291     40.26589        -0.001116      0.000946      0.000580
 -----------------------------------------------------------------------------------
    total drift:                                0.001592      0.001195      0.005086
```

At a misfit of +1.5% the points were:

```
point 1
DAV:  12    -0.143475275394E+04   -0.88368E-06   -0.67008E-06  6285   0.590E-03
   1 F= -.14347528E+04 E0= -.14347528E+04  d E =0.000000E+00
  in kB      -1.14539    -1.09217     0.26253     0.02923    -0.00994     0.01221
  largest force 20.8 meV/Å
point 2
DAV:  12    -0.143476160478E+04   -0.56385E-07   -0.24170E-06  5745   0.639E-03
   1 F= -.14347616E+04 E0= -.14347616E+04  d E =0.000000E+00
  in kB      -1.21499    -1.23091    -0.26064    -0.00918     0.03485    -0.07266
  largest force 15.4 meV/Å
point 3
DAV:  12    -0.143476380216E+04   -0.38227E-06   -0.15791E-06  5265   0.578E-03
   1 F= -.14347638E+04 E0= -.14347638E+04  d E =0.000000E+00
  in kB      -1.21151    -1.23620    -0.30834    -0.02515     0.01477    -0.07090
  largest force 8.1 meV/Å
point 4
DAV:  18    -0.143476369390E+04   -0.47123E-06   -0.87196E-07  4905   0.488E-03
   1 F= -.14347637E+04 E0= -.14347637E+04  d E =0.000000E+00
  in kB      -1.18686    -1.21742    -0.30092    -0.03510    -0.01180    -0.04177
  largest force 14.8 meV/Å
point 5
DAV:  12    -0.143476499007E+04   -0.31674E-06   -0.68893E-07  4410   0.491E-03
   1 F= -.14347650E+04 E0= -.14347650E+04  d E =0.000000E+00
  in kB      -1.21862    -1.24760    -0.32631    -0.03352    -0.00334    -0.03779
  largest force 6.8 meV/Å
point 6
DAV:  10    -0.143476557646E+04   -0.11016E-05   -0.13095E-06  4470   0.560E-03
   1 F= -.14347656E+04 E0= -.14347656E+04  d E =0.000000E+00
  in kB      -1.20165    -1.23307    -0.28605    -0.03803     0.00994    -0.05000
  largest force 5.0 meV/Å
point 7
DAV:  11    -0.143476609330E+04   -0.24177E-06   -0.60801E-07  4425   0.418E-03
   1 F= -.14347661E+04 E0= -.14347661E+04  d E =0.000000E+00
  in kB      -1.17919    -1.21395    -0.20981    -0.04589     0.02237    -0.06906
  largest force 6.4 meV/Å
point 8
DAV:   8    -0.143476639155E+04   -0.59917E-06   -0.10629E-05  9585   0.107E-02
   1 F= -.14347664E+04 E0= -.14347664E+04  d E =0.000000E+00
  in kB      -1.17476    -1.21115    -0.19574    -0.05045     0.01593    -0.04870
  largest force 8.8 meV/Å
point 9
DAV:  12    -0.143476539859E+04   -0.89633E-06   -0.11125E-06  5115   0.520E-03
   1 F= -.14347654E+04 E0= -.14347654E+04  d E =0.000000E+00
  in kB      -1.17385    -1.22767    -0.28344    -0.09116    -0.01475    -0.06206
  largest force 26.1 meV/Å
point 10
DAV:  11    -0.143476660306E+04   -0.54075E-06   -0.60615E-06  7980   0.101E-02
   1 F= -.14347666E+04 E0= -.14347666E+04  d E =0.000000E+00
  in kB      -1.18187    -1.22175    -0.23827    -0.06174     0.00608    -0.06577
  largest force 4.8 meV/Å
```

The last point's cell, positions and forces are:

```
  volume of cell :     2279.00
      direct lattice vectors                 reciprocal lattice vectors
     5.513128797 -0.039283982  0.276702521     0.182007342 -0.004048135 -0.012970412
     0.180082435  9.378426618 -0.400050174     0.000950669  0.106446102 -0.003829143
     3.181822970  1.560204709 44.161990211    -0.001131778  0.000989627  0.022690488

 POSITION                                       TOTAL-FORCE (eV/Angst)
 -----------------------------------------------------------------------------------
      3.95813      2.02774     33.10784        -0.004227     -0.002031      0.000841
      6.86568      9.81316     32.91706         0.002659      0.001956      0.000872
      6.80407      6.69711     33.04614        -0.004130     -0.001692      0.000561
      4.01938      5.14355     32.97875         0.002859      0.001663      0.000522
      3.52421      2.34427     44.07803        -0.001261      0.000900      0.000415
      6.36592      7.01460     44.01664        -0.000964      0.000752      0.000368
      2.88481      2.47719      4.37674        -0.000471      0.000305     -0.000534
      5.72529      7.14670      4.31593        -0.000561      0.000509     -0.000694
      5.40119      4.17498      8.83821        -0.000491      0.000062     -0.001044
      2.72818      8.88364      8.50040        -0.000364      0.000313     -0.001137
      2.36678      5.95701     13.01640         0.000297      0.000666      0.000159
      5.04012      1.24896     13.35500         0.000209      0.000301      0.000238
      4.85075      7.68681     17.47447         0.001247     -0.000310      0.000338
      2.01142      3.01725     17.53662         0.001329     -0.000412      0.000327
      1.85076      9.47643     21.65870         0.001782     -0.001121     -0.000336
      4.52240      4.76686     21.99685         0.001605     -0.000899     -0.000340
      4.26010      1.82004     26.52991         0.001307     -0.001109     -0.000810
      7.10094      6.48949     26.46616         0.001330     -0.001138     -0.000519
      6.85921      3.46325     30.85399        -0.000882      0.001004      0.000966
      4.19176      8.17248     30.51574        -0.000506      0.000498      0.000699
      3.96724      8.37598     35.16739         0.000363     -0.000501      0.000235
      6.63435      3.66792     35.50605         0.000334     -0.001103      0.000033
      6.59162     10.00146     39.48818        -0.000568      0.000560     -0.000570
      3.75274      5.33163     39.55165        -0.000898      0.000828     -0.000591
 -----------------------------------------------------------------------------------
    total drift:                               -0.007743      0.000662      0.008908
```

At a misfit of +3.0% the points were:

```
point 1
DAV:  14    -0.143467815640E+04   -0.98866E-06   -0.44873E-07  4815   0.308E-03
   1 F= -.14346782E+04 E0= -.14346782E+04  d E =0.000000E+00
  in kB      -1.92523    -1.98997     0.38876     0.12974     0.09352     0.07140
  largest force 52.4 meV/Å
point 2
DAV:  12    -0.143469572212E+04   -0.20445E-07   -0.34389E-06  5955   0.634E-03
   1 F= -.14346957E+04 E0= -.14346957E+04  d E =0.000000E+00
  in kB      -2.02286    -2.04300    -0.06863     0.05230     0.07835    -0.03323
  largest force 16.1 meV/Å
point 3
DAV:  11    -0.143470008469E+04   -0.11784E-05   -0.33727E-06  6795   0.691E-03
   1 F= -.14347001E+04 E0= -.14347001E+04  d E =0.000000E+00
  in kB      -2.06284    -2.06571    -0.28515    -0.02873     0.05727    -0.10050
  largest force 10.2 meV/Å
point 4
DAV:  14    -0.143470126616E+04   -0.22024E-07   -0.22054E-06  5850   0.555E-03
   1 F= -.14347013E+04 E0= -.14347013E+04  d E =0.000000E+00
  in kB      -2.08267    -2.09672    -0.33280    -0.05640     0.02919    -0.11158
  largest force 10.5 meV/Å
point 5
DAV:  17    -0.143469898209E+04   -0.25377E-06   -0.53138E-06  7545   0.990E-03
   1 F= -.14346990E+04 E0= -.14346990E+04  d E =0.000000E+00
  in kB      -2.09606    -2.12970    -0.40565    -0.12536    -0.00080    -0.10853
  largest force 37.8 meV/Å
point 6
DAV:  13    -0.143470256332E+04    0.42326E-06   -0.53653E-06  7005   0.109E-02
   1 F= -.14347026E+04 E0= -.14347026E+04  d E =0.000000E+00
  in kB      -2.06875    -2.07578    -0.32238    -0.06678     0.03462    -0.10231
  largest force 14.5 meV/Å
point 7
DAV:  11    -0.143470368667E+04   -0.18640E-06   -0.84963E-07  4500   0.491E-03
   1 F= -.14347037E+04 E0= -.14347037E+04  d E =0.000000E+00
  in kB      -2.03766    -2.05782    -0.27226    -0.07276     0.04210    -0.10144
  largest force 9.6 meV/Å
point 8
DAV:  11    -0.143470461374E+04   -0.10071E-05   -0.63420E-06  7635   0.106E-02
   1 F= -.14347046E+04 E0= -.14347046E+04  d E =0.000000E+00
  in kB      -2.00755    -2.03999    -0.21050    -0.08840     0.05342    -0.12102
  largest force 11.3 meV/Å
point 9
DAV:  10    -0.143470497373E+04    0.47892E-06   -0.73224E-07  4365   0.435E-03
   1 F= -.14347050E+04 E0= -.14347050E+04  d E =0.000000E+00
  in kB      -2.00694    -2.03955    -0.22290    -0.08042     0.05645    -0.12157
  largest force 4.3 meV/Å
```

The last point's cell, positions and forces are:

```
  volume of cell :     2320.67
      direct lattice vectors                 reciprocal lattice vectors
     5.593577440 -0.039535667  0.290886617     0.179456089 -0.004023803 -0.013615668
     0.182474508  9.516988045 -0.407495753     0.000935519  0.104897511 -0.003732393
     3.349354273  1.524828736 43.694251834    -0.001185972  0.001005070  0.022942141

 POSITION                                       TOTAL-FORCE (eV/Angst)
 -----------------------------------------------------------------------------------
      4.10886      2.05174     32.76581        -0.000949      0.000465     -0.001888
      7.05699      9.94593     32.57725         0.001650     -0.000148     -0.001843
      6.99701      6.79337     32.70763        -0.001568     -0.003478     -0.002070
      4.16872      5.20453     32.63493         0.001985      0.002367     -0.001688
      3.70932      2.27622     43.60296        -0.000892      0.000596      0.000503
      6.59475      7.01362     43.54310        -0.000874      0.000829      0.000654
      2.97900      2.43017      4.32559        -0.001151      0.001076      0.001301
      5.86137      7.16888      4.26706        -0.001191      0.000964      0.000709
      5.52157      4.18989      8.74883        -0.000636      0.000216     -0.000664
      2.80962      8.96772      8.39955        -0.000396      0.000491     -0.000489
      2.45077      6.01285     12.87946         0.000031      0.000462     -0.000475
      5.16135      1.23591     13.22961        -0.000112     -0.000024     -0.000430
      4.96305      7.79097     17.29804         0.000731     -0.000062      0.000511
      2.08048      3.05308     17.35802         0.000738     -0.000351      0.000649
      1.90145      9.60655     21.42194         0.000675     -0.000229     -0.000028
      4.60967      4.82976     21.77132         0.000948     -0.000887      0.000266
      4.36356      1.86254     26.26051         0.001367     -0.001531      0.001050
      7.25119      6.60071     26.20168         0.000636     -0.001031      0.001393
      7.04806      3.50939     30.54894        -0.000065      0.001765      0.000677
      4.34200      8.29055     30.20105         0.000565     -0.002304     -0.000355
      4.11783      8.48705     34.78621        -0.000546     -0.002773      0.001357
      6.82334      3.70667     35.13410        -0.000511      0.000519      0.001874
      6.78357     10.04739     39.05980        -0.000160      0.001600     -0.000850
      3.90058      5.30833     39.11457        -0.000277      0.001466     -0.000164
 -----------------------------------------------------------------------------------
    total drift:                                0.001321     -0.000229      0.001013
```

The stress that the unstrained cell keeps does work on any strain, which would favour one sign. So the strain energy is the energy less V₀ σ₀:ε, where ε is the whole strain of the relaxed cell. Together, the points are:

| misfit (%) | energy (meV/atom) | strain energy (meV/atom) | mean tension in the plane (GPa) | strain along the normal (%) | space group |
| --- | --- | --- | --- | --- | --- |
| -3.0 | 4.20 | 4.19 | -0.255 | 1.72 | P1 |
| -1.5 | 1.01 | 1.00 | -0.120 | 0.78 | P1 |
| 0.0 | 0.00 | 0.00 | 0.000 | 0.00 | P1 |
| 1.5 | 0.89 | 0.90 | 0.101 | -0.96 | P1 |
| 3.0 | 3.46 | 3.48 | 0.183 | -2.07 | P1 |

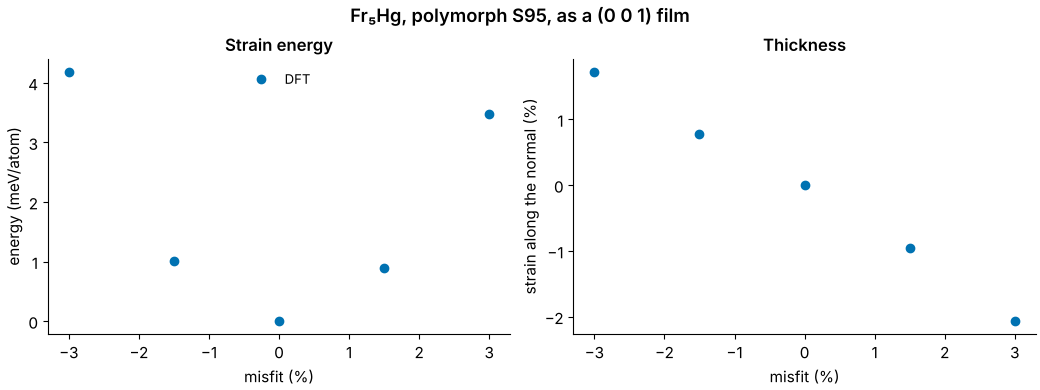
The strain energy of polymorph S95 when its (0 0 1) plane is stretched or squeezed equally in all directions (left), and its strain along the normal (right).

This structure's mechanical stability is undecided, so a strain that broke its symmetry might meet no resistance.

### How far to trust it

The error bars are those of the fits, and leave out the functional's error and the effect of temperature. These runs follow this polymorph alone, in its own cell and symmetry, so they would miss most transitions.

## Ideal strength of Fr5Hg, polymorph S95

The ideal strength is the highest stress that a perfect crystal bears before it gives way. A real one fails at its flaws far sooner, but the ideal strength sets the limit, and shows which bonds go first and whether shear or tension is the easier way to fail.

The settings and the unstrained structure are those of the elastic constants: VASP with plane waves up to 600 eV and r²SCAN+rVV10, in a cell of 24 atoms with a 8×5×1 k-mesh. In this calculation the cell at rest has no gap, so every cell's levels are filled by linear tetrahedra, whether or not its distortion opens one. There is no spin polarisation or spin–orbit coupling. A load is applied in steps, each to the last one's relaxed cell. One strain is imposed, and the other five and the atoms relax until those stresses match the unstrained cell's, to forces under 10 meV/Å, or 20 after eight points. A relaxation starts from a guess in the open learned potential PET-MAD, where that stays near the start. That guess could break a bond too soon, so where the stress falls by over 3% straight after its highest, the step is done again without it. So only the first peak is found, which may be a slip or a change of structure rather than a fracture. The first pull is across the most widely spaced planes. The shear slides the most widely spaced planes along their shortest repeat, in one sense only. The cell keeps whatever symmetry the load leaves it, so a weaker way of failing that breaks that symmetry, or needs a larger cell, would be missed. The numbers of k-points and of points in the Fourier grids stay as they were, so along a stretch the k-mesh gets finer and the grids coarser.

For each point the listings have VASP's last cycle, its energy in eV and its stress, and then the largest force. The stress is in kbar, in the order xx, yy, zz, xy, yz, zx, and is positive in compression. In the tables it is multiplied by −0.1 and resolved on the load. It is the true stress, and the strain is the engineering one. Normal stresses first have the finite basis's offset taken off, which is 0.019 GPa, with tension positive, times the unstrained volume over the cell's own. The unstrained cell keeps a stress of 0.000 0.002 0.004 0.004 0.001 0.002 GPa, with tension positive and in the order xx, yy, zz, yz, xz, xy. Indices are the conventional cell's, and Cartesian directions refer to the Cartesian frame of the conventional cell's vectors. The unstrained cell's last point was:

```
DAV:  14    -0.143478802756E+04   -0.13206E-08   -0.94773E-09  4260   0.422E-04
   1 F= -.14347880E+04 E0= -.14347880E+04  d E =0.000000E+00
  in kB      -0.19334    -0.21087    -0.23031    -0.02497    -0.03508    -0.01304
```

The last point's cell, and its atoms' positions in Å and forces in eV/Å, follow. The atoms are in the order 4 Hg and 20 Fr.

(This output is printed above, under “Elastic constants of Fr5Hg, polymorph S95”.)

### The pull across (0 0 1)

In Cartesian axes the pull is along (-0.05, 0.04, 1.00). Each step adds a strain of 3% to the last cell. At step 3 the stress fell when the relaxation started from the guess, so that run is set aside, and from that step on the listings are of runs without one.

Step 1:

```
point 1
DAV:  12    -0.143475067017E+04   -0.87227E-06   -0.54680E-06  6240   0.610E-03
   1 F= -.14347507E+04 E0= -.14347507E+04  d E =0.000000E+00
  in kB       0.50179     0.52536    -1.27206    -0.00132    -0.08086     0.07260
  largest force 32.7 meV/Å
point 2
DAV:  11    -0.143476025765E+04   -0.83873E-06   -0.38746E-06  6675   0.699E-03
   1 F= -.14347603E+04 E0= -.14347603E+04  d E =0.000000E+00
  in kB      -0.53384    -0.43110    -1.42602    -0.01345    -0.06632     0.02453
  largest force 13.1 meV/Å
point 3
DAV:  12    -0.143476223256E+04    0.55461E-07   -0.48002E-07  4410   0.356E-03
   1 F= -.14347622E+04 E0= -.14347622E+04  d E =0.000000E+00
  in kB      -0.18551    -0.27652    -1.33545    -0.03184    -0.04590     0.03389
  largest force 9.2 meV/Å
point 4
DAV:  10    -0.143476266905E+04   -0.11429E-05   -0.66101E-07  4410   0.451E-03
   1 F= -.14347627E+04 E0= -.14347627E+04  d E =0.000000E+00
  in kB      -0.15909    -0.19004    -1.31440    -0.02728    -0.05171     0.03423
  largest force 7.3 meV/Å
point 5
DAV:  11    -0.143476311611E+04   -0.64087E-07   -0.55044E-07  4410   0.402E-03
   1 F= -.14347631E+04 E0= -.14347631E+04  d E =0.000000E+00
  in kB      -0.15341    -0.15462    -1.29564    -0.02405    -0.06252     0.03495
  largest force 3.4 meV/Å
```

The last point's cell, positions and forces are:

```
  volume of cell :     2278.22
      direct lattice vectors                 reciprocal lattice vectors
     5.408602073 -0.058043699  0.272287826     0.185460136 -0.003376855 -0.012031694
     0.142712084  9.189430026 -0.379328708     0.001372054  0.108630246 -0.004097104
     3.009162973  1.693492889 45.908839283    -0.001088637  0.000917602  0.021819805

 POSITION                                       TOTAL-FORCE (eV/Angst)
 -----------------------------------------------------------------------------------
      3.80473      2.10223     34.40915         0.000823     -0.000415      0.001015
      6.62950      9.73395     34.23194        -0.000795      0.000455      0.000893
      6.57998      6.66777     34.35571         0.000636     -0.000266      0.000743
      3.85418      5.16842     34.28563        -0.000495      0.000089      0.000782
      3.26477      2.44290     45.81729        -0.000258      0.000071     -0.000817
      6.02227      7.00951     45.76330         0.000404     -0.000390     -0.000700
      2.75217      2.44131      4.54156        -0.000107      0.000042      0.000170
      5.50327      7.00723      4.48719         0.000091      0.000158      0.000210
      5.23577      4.12627      9.18439        -0.000485      0.000190      0.000209
      2.57671      8.75057      8.85729         0.000130     -0.000067      0.000152
      2.27526      5.88791     13.56007         0.000404     -0.000354     -0.000423
      4.93280      1.26271     13.88626        -0.000182      0.000443     -0.000374
      4.74057      7.58940     18.20395         0.000075     -0.000117     -0.000569
      1.98734      3.02316     18.25803         0.000102     -0.000109     -0.000607
      1.79251      9.36669     22.56393         0.000355     -0.000211      0.001070
      4.44394      4.74187     22.89052        -0.000278      0.000567      0.000997
      4.16189      1.89258     27.58743         0.000094     -0.000630     -0.002996
      6.91356      6.45846     27.53399         0.000545     -0.000675     -0.003336
      6.64994      3.50731     32.09719         0.000358     -0.000228      0.000824
      4.01797      8.13100     31.77125        -0.000918     -0.000078      0.000984
      3.78604      8.32775     36.54635        -0.000810      0.000063     -0.001214
      6.41777      3.70414     36.87238         0.000573     -0.000133     -0.001280
      6.28818      9.88213     41.06580         0.000083      0.000906      0.002141
      3.53583      5.31683     41.12134        -0.000346      0.000690      0.002127
 -----------------------------------------------------------------------------------
    total drift:                               -0.001858      0.001493     -0.001826
```

Step 2:

```
point 1
DAV:  13    -0.143468323684E+04   -0.47809E-06   -0.31335E-06  6225   0.479E-03
   1 F= -.14346832E+04 E0= -.14346832E+04  d E =0.000000E+00
  in kB      -0.53270    -0.66355    -2.77204    -0.03899    -0.10325     0.07682
  largest force 72.1 meV/Å
point 2
DAV:  11    -0.143469069959E+04    0.68176E-07   -0.11041E-06  4755   0.457E-03
   1 F= -.14346907E+04 E0= -.14346907E+04  d E =0.000000E+00
  in kB       0.09063    -0.01893    -2.21677    -0.00873    -0.10196     0.10791
  largest force 27.2 meV/Å
point 3
DAV:  10    -0.143469201487E+04    0.65469E-06   -0.16597E-06  5685   0.530E-03
   1 F= -.14346920E+04 E0= -.14346920E+04  d E =0.000000E+00
  in kB      -0.30514    -0.19284    -2.37546    -0.01788    -0.12977     0.08645
  largest force 5.9 meV/Å
point 4
DAV:   8    -0.143469214582E+04   -0.10991E-05   -0.31120E-06  6555   0.654E-03
   1 F= -.14346921E+04 E0= -.14346921E+04  d E =0.000000E+00
  in kB      -0.17032    -0.22505    -2.40051    -0.01501    -0.11436     0.08562
  largest force 6.8 meV/Å
```

The last point's cell, positions and forces are:

```
  volume of cell :     2332.49
      direct lattice vectors                 reciprocal lattice vectors
     5.393705719 -0.063054266  0.273200346     0.185943695 -0.003173558 -0.011440970
     0.133226185  9.159515307 -0.375464987     0.001484492  0.108984193 -0.004154440
     2.939093020  1.762211206 47.278626987    -0.001062690  0.000883841  0.021184326

 POSITION                                       TOTAL-FORCE (eV/Angst)
 -----------------------------------------------------------------------------------
      3.74769      2.14994     35.44200        -0.000572      0.002294      0.001026
      6.55404      9.75847     35.26730         0.001804     -0.001747      0.001007
      6.50933      6.69825     35.39005         0.001560      0.002089      0.001011
      3.79245      5.21038     35.31825        -0.000285     -0.001809      0.000528
      3.18937      2.50935     47.19067        -0.000071     -0.000710      0.000394
      5.93824      7.05706     47.13976         0.000021      0.000185      0.000299
      2.73452      2.43817      4.68129         0.000006      0.000937     -0.000496
      5.47802      6.98870      4.62912        -0.000157     -0.001000     -0.000366
      5.20003      4.12249      9.46082         0.000311     -0.000209     -0.000189
      2.54882      8.73378      9.13591        -0.000357      0.000077     -0.000420
      2.24686      5.88870     13.96640        -0.000387      0.000189     -0.000530
      4.89749      1.27742     14.29110         0.000156     -0.000289     -0.000438
      4.69590      7.58961     18.74358         0.000053     -0.000749      0.000022
      1.95154      3.03973     18.79520         0.000045      0.000483      0.000060
      1.75557      9.37030     23.23757         0.000105     -0.000286      0.000056
      4.40039      4.75821     23.56296         0.000098      0.000305     -0.000035
      4.11366      1.92183     28.39722         0.000168      0.001169     -0.001848
      6.85511      6.47413     28.34445         0.000120     -0.001994     -0.001772
      6.58624      3.54616     33.09907        -0.000154      0.001874      0.005875
      3.95455      8.15852     32.77395        -0.001077      0.000545      0.006730
      3.71772      8.36010     37.60814        -0.000253     -0.000849     -0.006012
      6.34996      3.74919     37.93292        -0.000810     -0.000983     -0.006151
      6.21019      9.91325     42.31131        -0.000329      0.000386      0.000628
      3.46798      5.36537     42.36390         0.000003      0.000096      0.000621
 -----------------------------------------------------------------------------------
    total drift:                               -0.000081      0.004102      0.007740
```

Step 3:

```
point 1
DAV:  13    -0.143456231290E+04   -0.52263E-06   -0.25107E-06  6285   0.461E-03
   1 F= -.14345623E+04 E0= -.14345623E+04  d E =0.000000E+00
  in kB      -0.48916    -0.66201    -3.82432    -0.01502    -0.15339     0.13066
  largest force 78.9 meV/Å
point 2
DAV:  10    -0.143457207688E+04   -0.72706E-06   -0.13410E-06  5370   0.459E-03
   1 F= -.14345721E+04 E0= -.14345721E+04  d E =0.000000E+00
  in kB      -0.04696    -0.08559    -3.25820    -0.00715    -0.15174     0.13162
  largest force 22.9 meV/Å
point 3
DAV:  10    -0.143457274551E+04    0.18697E-06   -0.10182E-06  4515   0.509E-03
   1 F= -.14345727E+04 E0= -.14345727E+04  d E =0.000000E+00
  in kB      -0.25151    -0.19641    -3.38093     0.03520    -0.17425     0.13784
  largest force 3.1 meV/Å
point 4
DAV:   9    -0.143457269333E+04   -0.10803E-05   -0.11720E-06  5040   0.480E-03
   1 F= -.14345727E+04 E0= -.14345727E+04  d E =0.000000E+00
  in kB      -0.18335    -0.24966    -3.41949    -0.02481    -0.16639     0.12444
  largest force 8.5 meV/Å
```

The last point's cell, positions and forces are:

```
  volume of cell :     2390.83
      direct lattice vectors                 reciprocal lattice vectors
     5.385655017 -0.048185989  0.270862656     0.186186854 -0.003628641 -0.010754587
     0.157226894  9.129699950 -0.358435383     0.001197910  0.109340547 -0.004366959
     2.849288749  1.913109666 48.682306215    -0.001027102  0.000825236  0.020569028

 POSITION                                       TOTAL-FORCE (eV/Angst)
 -----------------------------------------------------------------------------------
      3.67992      2.26235     36.48889        -0.000586      0.002290      0.001238
      6.50529      9.85667     36.32659         0.001555     -0.001015      0.000418
      6.45059      6.80276     36.44528         0.000272      0.002477      0.001136
      3.73435      5.31561     36.37015         0.000940     -0.001139      0.000378
      3.09936      2.65602     48.60119        -0.000004     -0.000047     -0.000700
      5.85961      7.19674     48.55708         0.000363     -0.000090     -0.000704
      2.72399      2.45198      4.82966        -0.000168     -0.000178     -0.000011
      5.48065      6.99240      4.78531         0.000099      0.000224     -0.000102
      5.17997      4.15135      9.74817        -0.000352     -0.000160      0.000307
      2.55059      8.74004      9.43315        -0.000121     -0.000006      0.000187
      2.23430      5.91985     14.39670         0.000044     -0.000083     -0.000176
      4.86269      1.33098     14.71174        -0.000095      0.000020     -0.000070
      4.67599      7.63595     19.31341         0.000018      0.000050     -0.000096
      1.91825      3.09545     19.35828        -0.000168     -0.000310     -0.000132
      1.73748      9.41832     23.95030         0.000038      0.000404      0.001280
      4.36298      4.83065     24.26477        -0.000359     -0.000581      0.001237
      4.05962      2.02017     29.24724         0.000017     -0.001891     -0.001936
      6.81443      6.55686     29.20262         0.000756      0.001172     -0.001854
      6.52042      3.66696     34.12752         0.000192     -0.000357      0.008399
      3.90534      8.25597     33.81502         0.000533     -0.000420      0.005881
      3.66654      8.45158     38.68894        -0.000999     -0.000216     -0.007909
      6.28158      3.86289     39.00387        -0.001287     -0.000533     -0.008343
      6.14416     10.03542     43.57893        -0.000016      0.000170      0.000746
      3.38871      5.49486     43.62362        -0.000673      0.000222      0.000825
 -----------------------------------------------------------------------------------
    total drift:                                0.000460      0.003618     -0.001701
```

Step 4:

```
point 1
DAV:  15    -0.143439679127E+04    0.11209E-05   -0.29345E-07  4455   0.314E-03
   1 F= -.14343968E+04 E0= -.14343968E+04  d E =0.000000E+00
  in kB      -0.52274    -0.57250    -4.65618    -0.04364    -0.15724     0.16794
  largest force 81.5 meV/Å
point 2
DAV:  20    -0.143440697435E+04    0.10916E-05   -0.76694E-08  4410   0.163E-03
   1 F= -.14344070E+04 E0= -.14344070E+04  d E =0.000000E+00
  in kB      -0.03157    -0.14410    -4.18032     0.00468    -0.17138     0.18082
  largest force 16.4 meV/Å
point 3
DAV:  13    -0.143440812635E+04    0.99097E-06   -0.37976E-07  4410   0.371E-03
   1 F= -.14344081E+04 E0= -.14344081E+04  d E =0.000000E+00
  in kB      -0.22970    -0.22633    -4.19341     0.00520    -0.17944     0.17638
  largest force 5.3 meV/Å
point 4
DAV:  14    -0.143440842170E+04    0.71693E-06   -0.22415E-07  4410   0.282E-03
   1 F= -.14344084E+04 E0= -.14344084E+04  d E =0.000000E+00
  in kB      -0.20330    -0.24062    -4.17098    -0.01889    -0.16670     0.16804
  largest force 3.9 meV/Å
point 5
DAV:  15    -0.143440827584E+04    0.65154E-06   -0.21890E-07  4410   0.297E-03
   1 F= -.14344083E+04 E0= -.14344083E+04  d E =0.000000E+00
  in kB      -0.20676    -0.16125    -4.12798    -0.06955    -0.19768     0.16290
  largest force 5.0 meV/Å
point 6
DAV:  10    -0.143440866464E+04   -0.60916E-06   -0.24888E-06  5400   0.573E-03
   1 F= -.14344087E+04 E0= -.14344087E+04  d E =0.000000E+00
  in kB      -0.19049    -0.16442    -4.09816    -0.04236    -0.20234     0.16870
  largest force 5.6 meV/Å
point 7
DAV:  10    -0.143440894969E+04   -0.73283E-06   -0.29934E-06  5565   0.712E-03
   1 F= -.14344089E+04 E0= -.14344089E+04  d E =0.000000E+00
  in kB      -0.17624    -0.22037    -4.09013    -0.00608    -0.23510     0.16876
  largest force 5.7 meV/Å
point 8
DAV:   9    -0.143440902165E+04   -0.28894E-06   -0.28060E-06  6090   0.760E-03
   1 F= -.14344090E+04 E0= -.14344090E+04  d E =0.000000E+00
  in kB      -0.17865    -0.21686    -4.08434    -0.01494    -0.24437     0.17164
  largest force 6.3 meV/Å
point 9
DAV:  10    -0.143440871022E+04    0.32929E-06   -0.25450E-06  5595   0.608E-03
   1 F= -.14344087E+04 E0= -.14344087E+04  d E =0.000000E+00
  in kB      -0.19444    -0.21785    -4.05545     0.02446    -0.26128     0.15570
  largest force 4.8 meV/Å
```

The last point's cell, positions and forces are:

```
  volume of cell :     2445.47
      direct lattice vectors                 reciprocal lattice vectors
     5.339634497 -0.045334084  0.250114444     0.187696213 -0.003026574 -0.009461189
     0.146167807  9.172681443 -0.034525762     0.001311438  0.108967436 -0.008246858
     2.582221351  3.755006735 50.026307725    -0.000937512  0.000090336  0.020031094

 POSITION                                       TOTAL-FORCE (eV/Angst)
 -----------------------------------------------------------------------------------
      3.47323      3.65506     37.57938         0.002699      0.000100     -0.002653
      6.27115     11.27994     37.67642        -0.002995     -0.001329     -0.003563
      6.21656      8.21862     37.68640         0.001761      0.000433     -0.002104
      3.52802      6.71628     37.56756        -0.002177     -0.001138     -0.002412
      2.82192      4.48175     49.94544         0.000007      0.000043      0.000476
      5.55652      9.04568     50.05329        -0.000021     -0.000149      0.000453
      2.65918      2.63349      4.99460        -0.000121     -0.000098      0.000258
      5.39735      7.19732      5.10197        -0.000165     -0.000183      0.000265
      5.05943      4.51972     10.07701         0.000097      0.000278      0.000030
      2.45423      9.12884      9.93337         0.000053      0.000206      0.000164
      2.13322      6.48727     14.91687        -0.000057     -0.000187      0.002100
      4.73708      1.87841     15.06014         0.000054     -0.000324      0.001984
      4.53098      8.39614     20.03087         0.000287      0.000037      0.000873
      1.79284      3.83185     19.92336         0.000231      0.000392      0.000934
      1.59302     10.39621     24.90919         0.000093     -0.000130     -0.000537
      4.19956      5.78713     25.05199         0.000046     -0.000112     -0.000636
      3.92446      3.14913     30.08725        -0.000144      0.000057     -0.000213
      6.65635      7.71286     30.19331        -0.000208      0.000012     -0.000151
      6.28488      5.14252     35.24296        -0.000423      0.000391      0.001861
      3.68838      9.75178     35.10022        -0.000279      0.000554      0.002210
      3.45878      9.78892     40.00323         0.000840      0.000951     -0.000373
      6.05553      5.18010     40.14570         0.000501      0.001259     -0.000382
      5.83219     11.73504     45.07661        -0.000072     -0.000561      0.000698
      3.09929      7.17126     44.97018        -0.000004     -0.000500      0.000718
 -----------------------------------------------------------------------------------
    total drift:                                0.000519      0.003638      0.004715
```

Step 5:

```
point 1
DAV:  12    -0.143420380915E+04   -0.33335E-07   -0.19018E-06  6150   0.417E-03
   1 F= -.14342038E+04 E0= -.14342038E+04  d E =0.000000E+00
  in kB      -0.41179    -0.55537    -5.18056    -0.04980    -0.24579     0.21602
  largest force 75.6 meV/Å
point 2
DAV:  11    -0.143421377294E+04   -0.32389E-06   -0.12675E-06  5325   0.451E-03
   1 F= -.14342138E+04 E0= -.14342138E+04  d E =0.000000E+00
  in kB      -0.12626    -0.16261    -4.61758     0.02931    -0.21246     0.20774
  largest force 28.4 meV/Å
point 3
DAV:  10    -0.143421481346E+04   -0.21586E-06   -0.14839E-06  5880   0.453E-03
   1 F= -.14342148E+04 E0= -.14342148E+04  d E =0.000000E+00
  in kB      -0.18882    -0.20863    -4.75768    -0.00718    -0.23255     0.19539
  largest force 4.5 meV/Å
```

The last point's cell, positions and forces are:

```
  volume of cell :     2511.20
      direct lattice vectors                 reciprocal lattice vectors
     5.346223021 -0.052857698  0.237752995     0.187398567 -0.002767530 -0.008499647
     0.133240079  9.134067687 -0.036449633     0.001437424  0.109427378 -0.007994481
     2.391208513  3.731478362 51.505914818    -0.000864021  0.000090214  0.019448823

 POSITION                                       TOTAL-FORCE (eV/Angst)
 -----------------------------------------------------------------------------------
      3.33824      3.63525     38.68915        -0.000870     -0.000244     -0.003112
      6.12537     11.22811     38.77836         0.001674      0.000453     -0.002777
      6.07795      8.17585     38.78980        -0.000667     -0.000199     -0.003163
      3.38568      6.68737     38.67725         0.001261      0.000712     -0.003084
      2.62872      4.45479     51.41343        -0.000128     -0.000038      0.000073
      5.35908      8.99533     51.51450        -0.000447     -0.000036     -0.000008
      2.64094      2.61906      5.13089        -0.000386     -0.000245      0.000122
      5.37635      7.15924      5.23065        -0.000023      0.000197      0.000222
      5.02165      4.49195     10.36197        -0.000329     -0.000080      0.000831
      2.40659      9.08574     10.22376        -0.000229     -0.000313      0.000812
      2.06857      6.45423     15.36336        -0.000083     -0.000076      0.001414
      4.68286      1.86083     15.50131        -0.000201     -0.000185      0.001381
      4.44781      8.35251     20.62004        -0.000006      0.000011      0.001349
      1.71193      3.81176     20.52015        -0.000358     -0.000026      0.001346
      1.48716     10.35037     25.64514        -0.000116     -0.000120     -0.000057
      4.10441      5.75694     25.78154         0.000326     -0.000051      0.000046
      3.80833      3.11742     30.94221        -0.000165     -0.000541      0.001293
      6.53720      7.65717     31.04360        -0.000200      0.000273      0.001225
      6.14042      5.11451     36.33256         0.000545      0.001565      0.003040
      3.53466      9.70865     36.19677         0.000089      0.000944      0.001997
      3.32116      9.74656     41.13179         0.000603     -0.000544     -0.004442
      5.92806      5.15349     41.26782         0.000222     -0.000815     -0.003408
      5.63690     11.66050     46.38437        -0.000434      0.000044      0.002339
      2.90751      7.12064     46.28355        -0.000077     -0.000684      0.002562
 -----------------------------------------------------------------------------------
    total drift:                                0.002663      0.002841     -0.007449
```

Step 6:

```
point 1
DAV:  17    -0.143397812572E+04    0.13801E-06   -0.19360E-07  4410   0.210E-03
   1 F= -.14339781E+04 E0= -.14339781E+04  d E =0.000000E+00
  in kB      -0.44100    -0.48156    -5.75919     0.00863    -0.19516     0.23131
  largest force 80.9 meV/Å
point 2
DAV:  10    -0.143398920646E+04    0.94642E-06   -0.68036E-06  7950   0.793E-03
   1 F= -.14339892E+04 E0= -.14339892E+04  d E =0.000000E+00
  in kB      -0.15620    -0.14885    -5.13411     0.01345    -0.17842     0.20754
  largest force 28.5 meV/Å
point 3
DAV:  10    -0.143399058548E+04    0.71994E-06   -0.13293E-06  5535   0.443E-03
   1 F= -.14339906E+04 E0= -.14339906E+04  d E =0.000000E+00
  in kB      -0.17740    -0.19817    -5.25717    -0.00560    -0.19422     0.21041
  largest force 7.4 meV/Å
point 4
DAV:   9    -0.143399151451E+04    0.99828E-06   -0.10649E-05  7905   0.178E-02
   1 F= -.14339915E+04 E0= -.14339915E+04  d E =0.000000E+00
  in kB      -0.17630    -0.21552    -5.27746    -0.03539    -0.20131     0.19906
  largest force 11.3 meV/Å
point 5
DAV:  11    -0.143399568473E+04   -0.65353E-06   -0.67086E-06  6780   0.930E-03
   1 F= -.14339957E+04 E0= -.14339957E+04  d E =0.000000E+00
  in kB      -0.20835    -0.25533    -5.23457    -0.04097    -0.22259     0.16493
  largest force 17.6 meV/Å
point 6
DAV:  13    -0.143400192948E+04    0.11281E-05   -0.58899E-07  4530   0.431E-03
   1 F= -.14340019E+04 E0= -.14340019E+04  d E =0.000000E+00
  in kB      -0.18482    -0.28008    -5.11226    -0.04592    -0.26289     0.12479
  largest force 19.2 meV/Å
point 7
DAV:  11    -0.143401135659E+04    0.91326E-06   -0.45396E-06  5775   0.638E-03
   1 F= -.14340114E+04 E0= -.14340114E+04  d E =0.000000E+00
  in kB      -0.16822    -0.23453    -5.00185    -0.03226    -0.26071     0.07787
  largest force 17.4 meV/Å
point 8
DAV:  11    -0.143402533934E+04   -0.84125E-06   -0.47033E-06  5295   0.662E-03
   1 F= -.14340253E+04 E0= -.14340253E+04  d E =0.000000E+00
  in kB      -0.15943    -0.24142    -4.87009    -0.03731    -0.27774     0.02252
  largest force 21.5 meV/Å
point 9
DAV:  13    -0.143404344157E+04   -0.26164E-06   -0.32561E-07  4425   0.330E-03
   1 F= -.14340434E+04 E0= -.14340434E+04  d E =0.000000E+00
  in kB      -0.16506    -0.24563    -4.73557    -0.00921    -0.29684    -0.01881
  largest force 28.6 meV/Å
point 10
DAV:  13    -0.143406287537E+04   -0.22785E-06   -0.36518E-07  4425   0.323E-03
   1 F= -.14340629E+04 E0= -.14340629E+04  d E =0.000000E+00
  in kB      -0.15295    -0.25610    -4.61050    -0.08543    -0.28245    -0.09133
  largest force 35.2 meV/Å
point 11
DAV:  13    -0.143409073265E+04   -0.92557E-06   -0.48438E-07  4440   0.372E-03
   1 F= -.14340907E+04 E0= -.14340907E+04  d E =0.000000E+00
  in kB      -0.15460    -0.27960    -4.46270    -0.03218    -0.26831    -0.13415
  largest force 41.6 meV/Å
point 12
DAV:  15    -0.143412432631E+04   -0.75081E-06   -0.21626E-07  4410   0.320E-03
   1 F= -.14341243E+04 E0= -.14341243E+04  d E =0.000000E+00
  in kB      -0.13750    -0.28217    -4.32585    -0.01200    -0.21162    -0.20221
  largest force 48.8 meV/Å
point 13
DAV:  44    -0.143416530162E+04    0.11818E-05   -0.48940E-07  4635   0.392E-03
   1 F= -.14341653E+04 E0= -.14341653E+04  d E =0.000000E+00
  in kB      -0.09868    -0.29650    -4.15290    -0.00649    -0.19696    -0.25059
  largest force 59.9 meV/Å
point 14
DAV:  17    -0.143416548257E+04    0.18669E-06   -0.38472E-07  4410   0.426E-03
   1 F= -.14341655E+04 E0= -.14341655E+04  d E =0.000000E+00
  in kB      -0.09870    -0.29552    -4.15284    -0.00613    -0.19596    -0.25103
  largest force 60.4 meV/Å
point 15
DAV:  16    -0.143420722816E+04   -0.74425E-06   -0.10299E-05  6255   0.160E-02
   1 F= -.14342072E+04 E0= -.14342072E+04  d E =0.000000E+00
  in kB      -0.19788    -0.21832    -4.11917     0.08820    -0.03074    -0.35795
  largest force 43.2 meV/Å
point 16
DAV:  14    -0.143425005291E+04   -0.11873E-05   -0.10353E-05  6300   0.154E-02
   1 F= -.14342501E+04 E0= -.14342501E+04  d E =0.000000E+00
  in kB      -0.29162    -0.27479    -4.06375     0.08740     0.05130    -0.42246
  largest force 37.6 meV/Å
point 17
DAV:  13    -0.143429357433E+04   -0.10220E-05   -0.10429E-05  6405   0.155E-02
   1 F= -.14342936E+04 E0= -.14342936E+04  d E =0.000000E+00
  in kB      -0.32946    -0.23032    -4.00222     0.13500     0.10862    -0.45065
  largest force 38.8 meV/Å
point 18
DAV:  14    -0.143433699626E+04    0.65229E-07   -0.10065E-05  6255   0.146E-02
   1 F= -.14343370E+04 E0= -.14343370E+04  d E =0.000000E+00
  in kB      -0.30958    -0.23025    -3.93327     0.08180     0.12758    -0.46075
  largest force 39.9 meV/Å
point 19
DAV:  22    -0.143438533668E+04    0.97543E-06   -0.37093E-07  4410   0.393E-03
   1 F= -.14343853E+04 E0= -.14343853E+04  d E =0.000000E+00
  in kB      -0.30201    -0.26728    -3.72460     0.05518     0.11652    -0.44268
  largest force 44.5 meV/Å
```

The last point's cell, positions and forces are:

```
  volume of cell :     2444.06
      direct lattice vectors                 reciprocal lattice vectors
     5.344311324  0.038761249 -0.656592460     0.190186697 -0.006922647  0.024594535
     0.206371051  9.084678776  0.961229746    -0.003419701  0.112396178 -0.021199348
    -6.397521248  9.648496030 52.187063055     0.002455825 -0.002157314  0.019861743

 POSITION                                       TOTAL-FORCE (eV/Angst)
 -----------------------------------------------------------------------------------
     -3.30108      8.16759     39.04977         0.001456      0.001581     -0.003529
     -0.44674     15.76740     39.51880        -0.002478     -0.001636     -0.005405
     -0.52575     12.72914     39.20140         0.001534      0.001655     -0.003730
     -3.22178     11.20527     39.36616        -0.002543     -0.001536     -0.005589
     -6.02569     10.31131     52.20317        -0.001473      0.002291     -0.016066
     -3.24270     14.87443     52.35040        -0.001142      0.002092     -0.016304
      1.79932      3.20666      5.06815         0.000744     -0.000795      0.006515
      4.57509      7.76765      5.22221         0.000936     -0.000962      0.006729
      3.28502      5.74144     10.19619         0.000491      0.000222      0.000143
      0.70990     10.26465     11.00521         0.000226      0.000561     -0.000009
     -0.49054      8.22811     15.97802         0.000443     -0.000178     -0.001885
      2.08077      3.70469     15.17048        -0.001162     -0.000179     -0.001434
      0.98296     10.75609     21.09416        -0.000298      0.000932     -0.000282
     -1.79435      6.19582     20.93798        -0.000172      0.000812     -0.000513
     -2.84551     13.22943     26.83789        -0.001150     -0.001155      0.002493
     -0.27671      8.70432     26.03590         0.000087     -0.001158      0.002135
     -1.44367      6.48443     31.00513        -0.006402     -0.001199      0.006297
      1.33532     11.04763     31.14549        -0.005751     -0.001019      0.006503
     -0.80549      9.94385     36.45527        -0.039013      0.014607     -0.008971
     -3.37437     14.46691     37.26592        -0.039325      0.014499     -0.009410
     -2.94182     13.99204     42.09714         0.041887     -0.013705      0.006165
     -0.37166      9.47018     41.28883         0.041004     -0.014070      0.004559
     -2.05331     16.92173     47.22599         0.005669     -0.001150      0.016026
     -4.82558     12.35775     47.08317         0.006432     -0.000511      0.015561
 -----------------------------------------------------------------------------------
    total drift:                               -0.000201     -0.003313      0.001921
```

The table follows the longest of each kind of bond that the unstrained crystal has, which are the contacts within 1.2 times an atom's nearest distance and under 1 Å longer than the sum of the covalent radii. Together, the steps are:

| strain (%) | stress (GPa) | energy (meV/atom) | volume (Å³/atom) | space group | longest Fr–Hg (Å) | longest Hg–Hg (Å) |
| --- | --- | --- | --- | --- | --- | --- |
| 0.00 | 0.004 | 0.00 | 93.068 | P1 | 3.936 | 3.136 |
| 3.00 | 0.111 | 1.04 | 94.926 | P1 | 3.933 | 3.113 |
| 6.09 | 0.222 | 4.00 | 97.187 | P1 | 3.941 | 3.102 |
| 9.27 | 0.325 | 8.97 | 99.618 | P1 | 3.957 | 3.099 |
| 12.56 | 0.390 | 15.80 | 101.894 | P1 | 3.955 | 3.082 |
| 15.93 | 0.461 | 23.88 | 104.633 | P1 | 3.962 | 3.078 |
| 20.93 | 0.348 | 16.78 | 101.836 | P1 | 4.014 | 3.101 |

At step 6 the atoms were still moving when the relaxation stopped, with a force of 44 meV/Å, so that row is no relaxed state. In the relaxed steps the other five stresses stay within 0.006 GPa of the unstrained cell's. The first step's rise in stress over its strain is 3.6 GPa. The work of a step is the mean of stress times volume at its two ends, times its logarithmic strain, summed over the components. Up to step 5 that comes to 23.8 meV per atom, against a rise in energy of 23.9.

The stress was at its highest in the last relaxed step, and the next step did not settle, so that stress, 0.46 GPa at a strain of 15.9%, is only a lower bound on this path's strength.

### The pull along [0 −1 0]

In Cartesian axes the pull is along (0.02, 1.00, -0.04). Each step adds a strain of 3% to the last cell.

Step 1:

```
point 1
DAV:  12    -0.143475765570E+04   -0.10130E-05   -0.94283E-06  6345   0.717E-03
   1 F= -.14347577E+04 E0= -.14347577E+04  d E =0.000000E+00
  in kB       0.21188    -1.15794    -0.04008     0.11526     0.12524     0.08893
  largest force 32.3 meV/Å
point 2
DAV:  12    -0.143476296466E+04   -0.59499E-07   -0.10774E-06  4890   0.407E-03
   1 F= -.14347630E+04 E0= -.14347630E+04  d E =0.000000E+00
  in kB      -0.33556    -1.33869    -0.20679     0.04044     0.07001    -0.00022
  largest force 37.4 meV/Å
point 3
DAV:  10    -0.143476466984E+04   -0.28474E-06   -0.99949E-06  7815   0.134E-02
   1 F= -.14347647E+04 E0= -.14347647E+04  d E =0.000000E+00
  in kB      -0.26630    -1.31980    -0.27878    -0.01044     0.05327    -0.01605
  largest force 10.2 meV/Å
point 4
DAV:  11    -0.143476511637E+04   -0.28946E-06   -0.59033E-07  4410   0.367E-03
   1 F= -.14347651E+04 E0= -.14347651E+04  d E =0.000000E+00
  in kB      -0.13864    -1.25112    -0.27919    -0.03642     0.03972    -0.00830
  largest force 4.0 meV/Å
point 5
DAV:  10    -0.143476536727E+04   -0.22140E-06   -0.70651E-07  4410   0.458E-03
   1 F= -.14347654E+04 E0= -.14347654E+04  d E =0.000000E+00
  in kB      -0.16664    -1.21472    -0.26350    -0.04701     0.00576     0.00063
  largest force 3.7 meV/Å
```

The last point's cell, positions and forces are:

```
  volume of cell :     2255.65
      direct lattice vectors                 reciprocal lattice vectors
     5.349482982 -0.032600634  0.265124307     0.187529669 -0.003933655 -0.012503625
     0.182563854  9.523579427 -0.258032125     0.000906264  0.104839004 -0.005394541
     3.004730019  2.256342030 44.355163937    -0.001115650  0.000633404  0.022588645

 POSITION                                       TOTAL-FORCE (eV/Angst)
 -----------------------------------------------------------------------------------
      3.76658      2.57534     33.26692         0.000501     -0.001278      0.000111
      6.59835     10.47686     33.18975        -0.000110      0.000887     -0.000186
      6.53211      7.32066     33.27004         0.000427     -0.001153     -0.000248
      3.83293      5.73123     33.18574         0.000034      0.001170     -0.000323
      3.37589      3.00360     44.30368        -0.000571      0.000452     -0.000154
      6.13608      7.74936     44.30637        -0.000823      0.000100      0.000086
      2.77589      2.56313      4.42697         0.000078      0.000423      0.000099
      5.53184      7.30913      4.42935        -0.000399      0.000127      0.000213
      5.20030      4.37864      8.91581         0.000106      0.000390     -0.000033
      2.60652      9.15666      8.65373        -0.000318      0.000377     -0.000146
      2.30693      6.25401     13.15479        -0.000165      0.000033     -0.000136
      4.90134      1.47579     13.41725         0.000175      0.000150     -0.000156
      4.71881      8.09538     17.64458        -0.000053      0.000101      0.000137
      1.96398      3.34947     17.64205         0.000361      0.000122      0.000021
      1.74412      9.98558     21.86337         0.000307     -0.000177      0.000155
      4.33427      5.20753     22.12393         0.000432      0.000016      0.000617
      4.07862      2.31914     26.63389         0.000425     -0.001619      0.001463
      6.83143      7.06482     26.63788         0.000320     -0.001986      0.001134
      6.58885      4.06726     31.01807        -0.001236      0.002711     -0.001837
      4.00461      8.84702     30.75655        -0.001125      0.001384     -0.001710
      3.77820      8.98290     35.43403         0.000986     -0.002138      0.002088
      6.36258      4.20590     35.69564         0.000806     -0.002867      0.002128
      6.33427     10.69504     39.80506        -0.000181      0.001368     -0.001782
      3.58046      5.94975     39.80218         0.000022      0.001408     -0.001541
 -----------------------------------------------------------------------------------
    total drift:                               -0.002292     -0.000335      0.005194
```

Step 2:

```
point 1
DAV:  14    -0.143468829251E+04   -0.41073E-07   -0.67671E-07  5730   0.299E-03
   1 F= -.14346883E+04 E0= -.14346883E+04  d E =0.000000E+00
  in kB       0.18914    -2.19393    -0.27409    -0.10647     0.11849     0.03042
  largest force 36.1 meV/Å
point 2
DAV:  11    -0.143469348623E+04   -0.20627E-06   -0.10315E-05  9585   0.983E-03
   1 F= -.14346935E+04 E0= -.14346935E+04  d E =0.000000E+00
  in kB      -0.27708    -2.35630    -0.28316    -0.12069     0.07680    -0.03423
  largest force 48.5 meV/Å
point 3
DAV:  15    -0.143469705198E+04   -0.59242E-06   -0.34052E-06  6375   0.595E-03
   1 F= -.14346971E+04 E0= -.14346971E+04  d E =0.000000E+00
  in kB      -0.28558    -2.27834    -0.21867    -0.10110     0.06156    -0.03285
  largest force 15.2 meV/Å
point 4
DAV:  13    -0.143469828522E+04   -0.20216E-06   -0.66693E-07  4470   0.409E-03
   1 F= -.14346983E+04 E0= -.14346983E+04  d E =0.000000E+00
  in kB      -0.20873    -2.24052    -0.28643    -0.07361     0.06213     0.00817
  largest force 31.8 meV/Å
point 5
DAV:  15    -0.143469717087E+04    0.24769E-06   -0.17152E-06  4950   0.587E-03
   1 F= -.14346972E+04 E0= -.14346972E+04  d E =0.000000E+00
  in kB      -0.08316    -2.18855    -0.34496    -0.02416     0.03597     0.06818
  largest force 29.4 meV/Å
point 6
DAV:  10    -0.143469917796E+04   -0.11696E-05   -0.73848E-06  8040   0.952E-03
   1 F= -.14346992E+04 E0= -.14346992E+04  d E =0.000000E+00
  in kB      -0.13302    -2.19576    -0.28153    -0.03126     0.02096     0.05017
  largest force 13.4 meV/Å
point 7
DAV:  14    -0.143470025383E+04    0.64080E-06   -0.55970E-06  7425   0.792E-03
   1 F= -.14347003E+04 E0= -.14347003E+04  d E =0.000000E+00
  in kB      -0.24109    -2.22646    -0.24629    -0.07128     0.03738     0.01125
  largest force 23.1 meV/Å
point 8
DAV:  13    -0.143468667443E+04    0.48326E-06   -0.35493E-06  6300   0.107E-02
   1 F= -.14346867E+04 E0= -.14346867E+04  d E =0.000000E+00
  in kB      -0.46858    -2.33456    -0.15603    -0.17875     0.08380    -0.12909
  largest force 67.8 meV/Å
point 9
DAV:  13    -0.143470025386E+04   -0.11351E-05   -0.29423E-06  5535   0.558E-03
   1 F= -.14347003E+04 E0= -.14347003E+04  d E =0.000000E+00
  in kB      -0.24285    -2.23511    -0.25909    -0.06893     0.03485     0.01288
  largest force 14.7 meV/Å
point 10
DAV:  11    -0.143470004820E+04   -0.96564E-06   -0.62307E-06  7095   0.108E-02
   1 F= -.14347000E+04 E0= -.14347000E+04  d E =0.000000E+00
  in kB      -0.17563    -2.19949    -0.24345    -0.07372     0.04110     0.02053
  largest force 34.5 meV/Å
point 11
DAV:  11    -0.143470065667E+04    0.88165E-06   -0.93889E-06  7650   0.165E-02
   1 F= -.14347007E+04 E0= -.14347007E+04  d E =0.000000E+00
  in kB      -0.18346    -2.20555    -0.23281    -0.06910     0.04203     0.00692
  largest force 8.9 meV/Å
```

The last point's cell, positions and forces are:

```
  volume of cell :     2278.06
      direct lattice vectors                 reciprocal lattice vectors
     5.290873459 -0.045187961  0.271541403     0.189640583 -0.003156096 -0.012914961
     0.153341954  9.817019778 -0.147394807     0.001206346  0.101746373 -0.006573254
     3.040748776  2.804239114 43.964430501    -0.001167250  0.000360607  0.022803391

 POSITION                                       TOTAL-FORCE (eV/Angst)
 -----------------------------------------------------------------------------------
      3.78068      2.99761     32.95597        -0.000978      0.000185     -0.000055
      6.55418     11.14717     32.97772         0.000623     -0.008852      0.000266
      6.50181      7.87972     33.01597         0.000268      0.004044      0.000860
      3.83287      6.25242     32.91390         0.000086      0.006465      0.000767
      3.47289      3.51173     43.93526        -0.002532      0.001329      0.000043
      6.18814      8.39791     43.99768        -0.002721      0.001275     -0.000046
      2.80499      2.66754      4.44211        -0.000476     -0.000095     -0.000880
      5.51522      7.55385      4.50407        -0.000673     -0.000099     -0.000948
      5.16113      4.61840      8.91371         0.000239      0.000075      0.000092
      2.58263      9.54987      8.70408         0.000071     -0.000068     -0.000019
      2.27175      6.59232     13.12748        -0.000420      0.000079     -0.000288
      4.85029      1.66097     13.33701        -0.000340      0.000203      0.000048
      4.63143      8.56166     17.59520        -0.000094     -0.000140      0.000423
      1.92191      3.67546     17.53393         0.000157     -0.000066      0.000583
      1.66340     10.60143     21.78294         0.001733     -0.001572     -0.000796
      4.24092      5.67062     21.99307         0.001739     -0.001300     -0.000369
      3.99994      2.69726     26.41811         0.001836     -0.001559      0.000594
      6.71392      7.58446     26.48280         0.001348     -0.001543      0.000489
      6.56602      4.57068     30.75262         0.000493      0.002431      0.001675
      3.99433      9.50667     30.54746         0.002085     -0.001674      0.000191
      3.76891      9.56424     35.17943        -0.000941     -0.002629      0.001554
      6.33813      4.62986     35.39365        -0.000684      0.002647     -0.000425
      6.34681     11.41168     39.54800        -0.000359      0.000344     -0.001917
      3.63309      6.52678     39.48748        -0.000461      0.000519     -0.001840
 -----------------------------------------------------------------------------------
    total drift:                                0.002646      0.005722     -0.004476
```

Step 3:

```
point 1
DAV:  15    -0.143451713544E+04   -0.14400E-06   -0.49499E-07  4530   0.352E-03
   1 F= -.14345171E+04 E0= -.14345171E+04  d E =0.000000E+00
  in kB      -1.46011    -3.17134    -0.16662    -0.39398     0.08896    -0.13238
  largest force 54.0 meV/Å
point 2
DAV:  13    -0.143454630039E+04   -0.20886E-07   -0.54070E-07  4395   0.414E-03
   1 F= -.14345463E+04 E0= -.14345463E+04  d E =0.000000E+00
  in kB      -0.72407    -2.96808     0.08730    -0.41761     0.12940    -0.10222
  largest force 31.6 meV/Å
point 3
DAV:  13    -0.143456048922E+04   -0.79273E-06   -0.14037E-06  5235   0.497E-03
   1 F= -.14345605E+04 E0= -.14345605E+04  d E =0.000000E+00
  in kB       0.00926    -2.94187     0.10582    -0.38735     0.12860    -0.07716
  largest force 66.5 meV/Å
point 4
DAV:  13    -0.143455952013E+04   -0.73996E-06   -0.19250E-06  5550   0.694E-03
   1 F= -.14345595E+04 E0= -.14345595E+04  d E =0.000000E+00
  in kB       0.56418    -2.70842    -0.22774    -0.20930     0.13109    -0.03094
  largest force 138.3 meV/Å
point 5
DAV:  13    -0.143457070176E+04   -0.10337E-05   -0.29270E-06  5940   0.762E-03
   1 F= -.14345707E+04 E0= -.14345707E+04  d E =0.000000E+00
  in kB      -0.10985    -2.99049    -0.10686    -0.30471     0.09984    -0.04589
  largest force 21.8 meV/Å
point 6
DAV:  11    -0.143457690296E+04   -0.82590E-06   -0.27438E-06  6315   0.652E-03
   1 F= -.14345769E+04 E0= -.14345769E+04  d E =0.000000E+00
  in kB      -0.17152    -3.01542    -0.21998    -0.19480     0.09305     0.00110
  largest force 35.4 meV/Å
point 7
DAV:  13    -0.143457833627E+04   -0.10585E-05   -0.20369E-06  5340   0.558E-03
   1 F= -.14345783E+04 E0= -.14345783E+04  d E =0.000000E+00
  in kB      -0.08367    -2.92777    -0.31606    -0.03574     0.07362     0.05231
  largest force 103.9 meV/Å
point 8
DAV:  12    -0.143458339764E+04    0.87941E-07   -0.16098E-06  5925   0.125E-02
   1 F= -.14345834E+04 E0= -.14345834E+04  d E =0.000000E+00
  in kB      -0.15550    -2.97418    -0.30931    -0.05959     0.05145     0.04815
  largest force 23.4 meV/Å
point 9
DAV:  13    -0.143458428553E+04   -0.67880E-06   -0.14289E-06  5385   0.469E-03
   1 F= -.14345843E+04 E0= -.14345843E+04  d E =0.000000E+00
  in kB      -0.29936    -3.08147    -0.35744    -0.04530     0.02770     0.04722
  largest force 50.3 meV/Å
point 10
DAV:  12    -0.143458756382E+04   -0.53870E-06   -0.13844E-06  5175   0.766E-03
   1 F= -.14345876E+04 E0= -.14345876E+04  d E =0.000000E+00
  in kB      -0.27439    -3.08555    -0.29613    -0.05808     0.02592     0.05375
  largest force 38.2 meV/Å
point 11
DAV:  13    -0.143459071727E+04   -0.75992E-06   -0.13870E-06  5145   0.433E-03
   1 F= -.14345907E+04 E0= -.14345907E+04  d E =0.000000E+00
  in kB      -0.23217    -3.06480    -0.23746    -0.05468     0.03645     0.01779
  largest force 22.9 meV/Å
point 12
DAV:  10    -0.143459253229E+04   -0.10271E-05   -0.62383E-06  7245   0.880E-03
   1 F= -.14345925E+04 E0= -.14345925E+04  d E =0.000000E+00
  in kB      -0.20103    -3.04557    -0.22012    -0.04739     0.05697     0.01090
  largest force 18.9 meV/Å
point 13
DAV:  12    -0.143459438166E+04   -0.89388E-06   -0.12820E-06  4770   0.476E-03
   1 F= -.14345944E+04 E0= -.14345944E+04  d E =0.000000E+00
  in kB      -0.16069    -3.04603    -0.21904    -0.04945     0.08346     0.00923
  largest force 17.8 meV/Å
point 14
DAV:  13    -0.143459618147E+04   -0.35668E-06   -0.85560E-07  4785   0.444E-03
   1 F= -.14345962E+04 E0= -.14345962E+04  d E =0.000000E+00
  in kB      -0.17892    -3.09787    -0.16865    -0.07194     0.15102    -0.01916
  largest force 17.9 meV/Å
point 15
DAV:  14    -0.143459618155E+04   -0.19741E-06   -0.71062E-07  5175   0.317E-03
   1 F= -.14345962E+04 E0= -.14345962E+04  d E =0.000000E+00
  in kB      -0.17724    -3.09619    -0.16703    -0.07164     0.15275    -0.02060
  largest force 16.0 meV/Å
point 16
DAV:  12    -0.143459662851E+04   -0.80717E-06   -0.16185E-06  5370   0.577E-03
   1 F= -.14345966E+04 E0= -.14345966E+04  d E =0.000000E+00
  in kB      -0.20956    -3.08150    -0.25089    -0.06660     0.08160    -0.01446
  largest force 15.2 meV/Å
point 17
DAV:  10    -0.143459685302E+04   -0.63302E-06   -0.65622E-06  7350   0.898E-03
   1 F= -.14345969E+04 E0= -.14345969E+04  d E =0.000000E+00
  in kB      -0.21128    -3.06305    -0.24720    -0.08434     0.05964    -0.01336
  largest force 18.3 meV/Å
point 18
DAV:  12    -0.143459688967E+04   -0.14630E-06   -0.17045E-06  5235   0.702E-03
   1 F= -.14345969E+04 E0= -.14345969E+04  d E =0.000000E+00
  in kB      -0.18528    -3.05231    -0.22367    -0.09305     0.06222    -0.01032
  largest force 17.8 meV/Å
```

The last point's cell, positions and forces are:

```
  volume of cell :     2302.33
      direct lattice vectors                 reciprocal lattice vectors
     5.238032518 -0.043613450  0.284650508     0.191620305 -0.002974244 -0.013501144
     0.152184409 10.108313239 -0.066880435     0.001224638  0.098861154 -0.007388076
     3.123593798  3.221347654 43.623187701    -0.001248485  0.000170976  0.023000359

 POSITION                                       TOTAL-FORCE (eV/Angst)
 -----------------------------------------------------------------------------------
      3.84815      3.28652     32.72722         0.013020      0.005282      0.001898
      6.60404     11.69469     32.82763        -0.010238      0.014449     -0.001192
      6.54662      8.34828     32.84028         0.010971     -0.004786     -0.000489
      3.91031      6.70538     32.71919        -0.011342     -0.012508     -0.000482
      3.60807      3.97079     43.57465        -0.002543     -0.000545      0.005762
      6.26657      8.99603     43.69846        -0.001135      0.000820     -0.000458
      2.85545      2.78379      4.42534        -0.000759      0.000265     -0.002414
      5.53908      7.81959      4.52981        -0.000886      0.000561     -0.001586
      5.15305      4.83525      8.87569        -0.000257     -0.000727      0.000357
      2.61778      9.90811      8.70049         0.000053      0.001088      0.001805
      2.18427      6.92408     13.05450         0.000741      0.001489      0.000588
      4.77397      1.85483     13.24006        -0.000527     -0.001726     -0.001663
      4.48155      8.98224     17.51211         0.000871     -0.000596     -0.000713
      1.83596      3.95197     17.40865         0.000621     -0.000205      0.000116
      6.83547     11.03599     21.96202         0.002332     -0.000321      0.001480
      4.18966      6.00367     21.86499         0.001851     -0.000274     -0.001188
      4.03383      2.97785     26.24824         0.000584     -0.001311      0.000204
      6.74335      8.00822     26.35737         0.000486      0.000129     -0.000342
      6.61872      4.97053     30.57420        -0.000143     -0.002947      0.004209
      4.08191     10.04089     30.39114        -0.002281      0.001254     -0.009480
      3.83551     10.04865     34.99049        -0.000778      0.003982      0.010961
      6.37736      4.97767     35.15714         0.000394     -0.003920     -0.003754
      6.42344     12.03970     39.31633        -0.000005     -0.001256     -0.003688
      3.72322      7.00384     39.19549        -0.001029      0.001802      0.000071
 -----------------------------------------------------------------------------------
    total drift:                               -0.000406      0.001613      0.001182
```

Step 4:

```
point 1
DAV:  13    -0.143441684906E+04   -0.99256E-06   -0.15635E-06  5415   0.472E-03
   1 F= -.14344168E+04 E0= -.14344168E+04  d E =0.000000E+00
  in kB      -0.78402    -3.51659    -0.43074    -0.20502     0.11993    -0.02754
  largest force 72.6 meV/Å
point 2
DAV:  14    -0.143443715644E+04   -0.44537E-06   -0.56467E-06  6765   0.882E-03
   1 F= -.14344372E+04 E0= -.14344372E+04  d E =0.000000E+00
  in kB      -0.26549    -3.46410    -0.20479    -0.30097     0.11301    -0.03482
  largest force 45.1 meV/Å
point 3
DAV:  13    -0.143444282651E+04    0.50915E-06   -0.10992E-06  5100   0.726E-03
   1 F= -.14344428E+04 E0= -.14344428E+04  d E =0.000000E+00
  in kB      -0.22758    -3.52358    -0.21375    -0.27844     0.07134    -0.03587
  largest force 35.7 meV/Å
point 4
DAV:  12    -0.143444736906E+04   -0.11052E-05   -0.50934E-06  7530   0.110E-02
   1 F= -.14344474E+04 E0= -.14344474E+04  d E =0.000000E+00
  in kB      -0.20571    -3.50381    -0.28402    -0.22701     0.02614    -0.02859
  largest force 20.8 meV/Å
point 5
DAV:  12    -0.143444929926E+04   -0.13513E-06   -0.26171E-06  6000   0.870E-03
   1 F= -.14344493E+04 E0= -.14344493E+04  d E =0.000000E+00
  in kB      -0.19967    -3.46371    -0.30290    -0.17346     0.02601     0.00730
  largest force 22.8 meV/Å
point 6
DAV:  10    -0.143445124621E+04   -0.11736E-06   -0.10142E-05  7950   0.994E-03
   1 F= -.14344512E+04 E0= -.14344512E+04  d E =0.000000E+00
  in kB      -0.23657    -3.46427    -0.28105    -0.15532     0.04562     0.00639
  largest force 15.7 meV/Å
point 7
DAV:  10    -0.143445419056E+04   -0.10668E-05   -0.85068E-06  7095   0.903E-03
   1 F= -.14344542E+04 E0= -.14344542E+04  d E =0.000000E+00
  in kB      -0.24902    -3.50272    -0.24522    -0.12860     0.10629     0.01197
  largest force 15.9 meV/Å
point 8
DAV:  11    -0.143445690750E+04   -0.10675E-05   -0.84925E-06  7680   0.140E-02
   1 F= -.14344569E+04 E0= -.14344569E+04  d E =0.000000E+00
  in kB      -0.24036    -3.53534    -0.22095    -0.11941     0.15012     0.00285
  largest force 15.3 meV/Å
point 9
DAV:  11    -0.143445895969E+04   -0.10422E-05   -0.14886E-06  5295   0.527E-03
   1 F= -.14344590E+04 E0= -.14344590E+04  d E =0.000000E+00
  in kB      -0.18684    -3.52029    -0.17555    -0.10787     0.14259     0.01635
  largest force 8.9 meV/Å
point 10
DAV:  12    -0.143446015448E+04   -0.95138E-06   -0.15805E-06  5295   0.514E-03
   1 F= -.14344602E+04 E0= -.14344602E+04  d E =0.000000E+00
  in kB      -0.17893    -3.51504    -0.17361    -0.10390     0.12127     0.00461
  largest force 16.7 meV/Å
```

The last point's cell, positions and forces are:

```
  volume of cell :     2313.91
      direct lattice vectors                 reciprocal lattice vectors
     5.208325555  0.002531227  0.168067759     0.192311303 -0.004486411 -0.009570658
     0.242504294 10.410915777 -0.007452912     0.000215561  0.096042191 -0.008126582
     2.211283797  3.611489937 42.740241833    -0.000756190  0.000034389  0.023433371

 POSITION                                       TOTAL-FORCE (eV/Angst)
 -----------------------------------------------------------------------------------
      3.16990      3.58814     32.02817        -0.001573      0.004819      0.001091
      5.98609     12.32916     32.12379         0.002995      0.004946      0.000190
      5.90028      8.82351     32.10761         0.002295     -0.001825      0.003018
      3.26125      7.15616     32.03275        -0.003796     -0.008876      0.000035
      2.75914      4.35884     42.68449        -0.004105     -0.002956     -0.000888
      5.25907      9.54779     42.75842         0.002104      0.003776      0.000760
      2.74258      2.90252      4.29714         0.000225      0.003048     -0.000281
      5.41582      8.12597      4.36807        -0.001984     -0.001930     -0.002526
      4.89344      5.07788      8.62825        -0.001136     -0.004041     -0.000571
      2.50147     10.26394      8.56087         0.003115      0.004716      0.000818
      1.86872      7.22360     12.80273         0.001030     -0.000328      0.000556
      4.66800      2.03041     12.92998        -0.002682     -0.000448     -0.000205
      4.02416      9.40494     17.13233         0.003683      0.001700     -0.000389
      1.73741      4.21962     17.10676        -0.002885     -0.003340      0.000688
      6.32476     11.59300     21.46877         0.002497      0.002758     -0.000988
      3.98519      6.41406     21.43562        -0.002047     -0.003840     -0.000685
      3.36238      3.29457     25.68319         0.001693     -0.003380     -0.006487
      6.28808      8.50800     25.78792        -0.001507     -0.001539     -0.001699
      5.87664      5.37466     29.83931         0.003967      0.006099      0.015047
      3.41799     10.59314     29.75992        -0.001014      0.000598     -0.002985
      3.27533     10.56458     34.31410        -0.002025     -0.003398     -0.004609
      5.74448      5.35966     34.38404        -0.000823      0.000280     -0.009168
      5.74088     12.66516     38.46289        -0.001890      0.004506      0.006889
      2.85435      7.46857     38.37813         0.003864     -0.001344      0.002388
 -----------------------------------------------------------------------------------
    total drift:                                0.001469      0.001143      0.001155
```

The table follows the longest of each kind of bond that the unstrained crystal has, which are the contacts within 1.2 times an atom's nearest distance and under 1 Å longer than the sum of the covalent radii. Together, the steps are:

| strain (%) | stress (GPa) | energy (meV/atom) | volume (Å³/atom) | space group | longest Fr–Hg (Å) | longest Hg–Hg (Å) |
| --- | --- | --- | --- | --- | --- | --- |
| 0.00 | 0.002 | 0.00 | 93.068 | P1 | 3.936 | 3.136 |
| 3.00 | 0.102 | 0.94 | 93.986 | P1 | 3.957 | 3.158 |
| 6.12 | 0.202 | 3.64 | 94.919 | P1 | 4.030 | 3.268 |
| 9.22 | 0.287 | 7.96 | 95.930 | P1 | 4.107 | 3.419 |
| 12.48 | 0.333 | 13.66 | 96.413 | P1 | 4.149 | 3.569 |

In the relaxed steps the other five stresses stay within 0.006 GPa of the unstrained cell's. The first step's rise in stress over its strain is 3.4 GPa. The work of a step is the mean of stress times volume at its two ends, times its logarithmic strain, summed over the components. Up to step 4 that comes to 13.3 meV per atom, against a rise in energy of 13.7.

The stress was at its highest in the last relaxed step, and the steps ended there, so that stress, 0.33 GPa at a strain of 12.5%, is only a lower bound on this path's strength.

### The pull along [−1 0 0]

In Cartesian axes the pull is along (1.00, -0.01, 0.05). Each step adds a strain of 3% to the last cell.

Step 1:

```
point 1
DAV:  13    -0.143475098436E+04   -0.52839E-06   -0.18280E-06  6015   0.433E-03
   1 F= -.14347510E+04 E0= -.14347510E+04  d E =0.000000E+00
  in kB      -1.39263    -0.27798     0.09714    -0.14334    -0.20349    -0.03947
  largest force 23.4 meV/Å
point 2
DAV:  13    -0.143476068060E+04   -0.17282E-06   -0.35991E-07  4500   0.358E-03
   1 F= -.14347607E+04 E0= -.14347607E+04  d E =0.000000E+00
  in kB      -1.14296     0.03789    -0.18960     0.07573    -0.11800    -0.00354
  largest force 35.7 meV/Å
point 3
DAV:  11    -0.143476495291E+04   -0.99714E-06   -0.40082E-06  6645   0.797E-03
   1 F= -.14347650E+04 E0= -.14347650E+04  d E =0.000000E+00
  in kB      -1.23650    -0.28207    -0.44272    -0.02633    -0.05964    -0.04804
  largest force 35.7 meV/Å
point 4
DAV:  11    -0.143476840060E+04   -0.28611E-06   -0.22223E-06  5730   0.655E-03
   1 F= -.14347684E+04 E0= -.14347684E+04  d E =0.000000E+00
  in kB      -1.23619    -0.37848    -0.38984    -0.00582    -0.07346    -0.02621
  largest force 8.3 meV/Å
point 5
DAV:  11    -0.143477019792E+04    0.10429E-05   -0.12224E-06  4800   0.632E-03
   1 F= -.14347702E+04 E0= -.14347702E+04  d E =0.000000E+00
  in kB      -1.11381    -0.16885    -0.25147     0.02566    -0.09615    -0.00421
  largest force 10.2 meV/Å
point 6
DAV:  11    -0.143477143315E+04   -0.71462E-06   -0.11151E-06  4785   0.548E-03
   1 F= -.14347714E+04 E0= -.14347714E+04  d E =0.000000E+00
  in kB      -1.00669    -0.07887    -0.17396    -0.00196    -0.07060    -0.01881
  largest force 8.5 meV/Å
point 7
DAV:  10    -0.143477249490E+04    0.34868E-06   -0.11116E-06  5220   0.430E-03
   1 F= -.14347725E+04 E0= -.14347725E+04  d E =0.000000E+00
  in kB      -1.03570    -0.23254    -0.24233    -0.02899    -0.01651    -0.05327
  largest force 4.6 meV/Å
point 8
DAV:   8    -0.143477287920E+04   -0.10442E-05   -0.52706E-06  7380   0.910E-03
   1 F= -.14347729E+04 E0= -.14347729E+04  d E =0.000000E+00
  in kB      -1.02567    -0.22235    -0.24459    -0.02064    -0.02178    -0.06013
  largest force 4.6 meV/Å
point 9
DAV:  11    -0.143477152071E+04   -0.79456E-06   -0.15746E-06  5550   0.504E-03
   1 F= -.14347715E+04 E0= -.14347715E+04  d E =0.000000E+00
  in kB      -0.96817    -0.15139    -0.24065     0.02914    -0.05513    -0.10275
  largest force 42.3 meV/Å
point 10
DAV:  11    -0.143477330050E+04   -0.37043E-06   -0.14942E-06  5595   0.496E-03
   1 F= -.14347733E+04 E0= -.14347733E+04  d E =0.000000E+00
  in kB      -1.01879    -0.20319    -0.23362    -0.00357    -0.03803    -0.06598
  largest force 8.6 meV/Å
```

The last point's cell, positions and forces are:

```
  volume of cell :     2253.35
      direct lattice vectors                 reciprocal lattice vectors
     5.592799835 -0.067509224  0.300344463     0.179488987 -0.003675672 -0.013631411
     0.141297585  9.086701884 -0.589695028     0.001411514  0.109926725 -0.001575684
     3.389602890  0.593932344 44.471793193    -0.001193479  0.001482450  0.022557331

 POSITION                                       TOTAL-FORCE (eV/Angst)
 -----------------------------------------------------------------------------------
      4.12050      1.27621     33.33355        -0.004177     -0.004361     -0.000388
      7.03504      8.82292     32.99322         0.002387      0.008116      0.001402
      6.98756      5.78562     33.18918        -0.003780     -0.003846     -0.000561
      4.16797      4.31373     33.13834         0.001892      0.007074      0.000798
      3.72217      1.37279     44.39178        -0.001163     -0.000472     -0.002519
      6.59110      5.87854     44.24699        -0.001187      0.001566     -0.001974
      2.94634      2.29348      4.38145        -0.000912      0.001813      0.000590
      5.81920      6.80824      4.23655        -0.001490     -0.001206      0.000171
      5.50747      3.80773      8.84390        -0.000383     -0.000657     -0.001139
      2.78440      8.38226      8.40003        -0.000258      0.000793     -0.000908
      2.44012      5.48633     12.99596         0.000200     -0.000515      0.000180
      5.16467      0.90851     13.44101         0.000097      0.000311     -0.000739
      4.96425      7.04955     17.45187         0.000968     -0.002205      0.001470
      2.09355      2.53477     17.59705         0.001339      0.001389      0.001654
      1.93099      8.69170     21.61823         0.001812     -0.000410      0.001021
      4.65578      4.11783     22.06647         0.001613     -0.002181     -0.000100
      4.39715      1.15214     26.68944         0.001139     -0.000109     -0.001625
      7.26466      5.66340     26.54451         0.001414     -0.000838     -0.000855
      7.05658      2.60691     31.03763         0.002317      0.000330     -0.000411
      4.32954      7.18412     30.59296         0.003078     -0.000017     -0.000759
      4.10088      7.49366     35.28586        -0.001097     -0.002557      0.000027
      6.82652      2.91612     35.73067        -0.001085     -0.002421      0.000192
      6.81031      8.89300     39.62407        -0.001422      0.000313      0.002483
      3.94032      4.38383     39.76833        -0.001301      0.000090      0.001991
 -----------------------------------------------------------------------------------
    total drift:                               -0.005964      0.006446      0.006761
```

Step 2:

```
point 1
DAV:  14    -0.143471426901E+04   -0.29680E-06   -0.90988E-07  5145   0.361E-03
   1 F= -.14347143E+04 E0= -.14347143E+04  d E =0.000000E+00
  in kB      -1.86532    -0.74258    -0.01209    -0.05782     0.00292    -0.03203
  largest force 52.0 meV/Å
point 2
DAV:  12    -0.143472451310E+04   -0.97109E-06   -0.10574E-06  4650   0.481E-03
   1 F= -.14347245E+04 E0= -.14347245E+04  d E =0.000000E+00
  in kB      -1.62566     0.01137     0.05018     0.06400    -0.12982    -0.03013
  largest force 26.5 meV/Å
point 3
DAV:  12    -0.143472407540E+04   -0.23732E-06   -0.10468E-06  5325   0.366E-03
   1 F= -.14347241E+04 E0= -.14347241E+04  d E =0.000000E+00
  in kB      -1.64940     0.03965    -0.11159    -0.10514    -0.13385    -0.11704
  largest force 38.0 meV/Å
point 4
DAV:  11    -0.143472769272E+04   -0.57860E-06   -0.14369E-06  5640   0.427E-03
   1 F= -.14347277E+04 E0= -.14347277E+04  d E =0.000000E+00
  in kB      -1.74411    -0.32482    -0.23844    -0.02448    -0.07516    -0.10918
  largest force 5.9 meV/Å
point 5
DAV:  11    -0.143472877269E+04   -0.18836E-06   -0.47517E-07  4440   0.365E-03
   1 F= -.14347288E+04 E0= -.14347288E+04  d E =0.000000E+00
  in kB      -1.65858    -0.17533    -0.17865    -0.00632    -0.08863    -0.08810
  largest force 6.0 meV/Å
point 6
DAV:  10    -0.143472997095E+04   -0.21677E-06   -0.94072E-07  4830   0.474E-03
   1 F= -.14347300E+04 E0= -.14347300E+04  d E =0.000000E+00
  in kB      -1.59752    -0.14903    -0.13648     0.02060    -0.08922    -0.08284
  largest force 6.4 meV/Å
point 7
DAV:  12    -0.143473287543E+04   -0.40837E-06   -0.87655E-07  4890   0.583E-03
   1 F= -.14347329E+04 E0= -.14347329E+04  d E =0.000000E+00
  in kB      -1.37686    -0.01792    -0.20795     0.00968    -0.07186    -0.09559
  largest force 10.3 meV/Å
point 8
DAV:  12    -0.143473424627E+04   -0.67884E-06   -0.14111E-06  5085   0.507E-03
   1 F= -.14347342E+04 E0= -.14347342E+04  d E =0.000000E+00
  in kB      -1.31014    -0.14937    -0.21382    -0.03581    -0.04626    -0.08160
  largest force 13.1 meV/Å
point 9
DAV:  10    -0.143473474505E+04    0.37915E-07   -0.46010E-06  6420   0.624E-03
   1 F= -.14347347E+04 E0= -.14347347E+04  d E =0.000000E+00
  in kB      -1.30654    -0.27035    -0.20578    -0.02211    -0.02159    -0.05556
  largest force 7.6 meV/Å
```

The last point's cell, positions and forces are:

```
  volume of cell :     2255.97
      direct lattice vectors                 reciprocal lattice vectors
     5.760722162 -0.063531188  0.299220804     0.174247768 -0.005041158 -0.013746543
     0.172400360  8.867851003 -1.066731008     0.001031457  0.113250571  0.004187569
     3.464479457 -1.678111429 44.530281533    -0.001146147  0.002746812  0.022649312

 POSITION                                       TOTAL-FORCE (eV/Angst)
 -----------------------------------------------------------------------------------
      4.26483     -0.46125     33.33749        -0.007304      0.001106     -0.000599
      7.27854      6.92447     32.59464         0.007091     -0.002610     -0.000172
      7.21890      3.93924     32.95335         0.005398      0.003967     -0.000275
      4.32168      2.52318     32.97977        -0.004211     -0.002637     -0.001331
      3.70939     -0.84119     44.40516        -0.000448      0.000028     -0.001151
      6.67607      3.55861     44.01885        -0.000590      0.001764      0.000535
      2.91414      2.02429      4.26346         0.000163      0.001782      0.000834
      5.88070      6.43049      3.88200         0.000375     -0.001247     -0.000839
      5.59290      3.35987      8.64940         0.000206     -0.001628     -0.002227
      2.79964      7.82298      7.96227         0.000062      0.000297     -0.000110
      2.50739      4.64546     12.72820        -0.000212      0.001146      0.002262
      5.30045      0.18012     13.41476         0.000021      0.000397     -0.000114
      5.18317      6.00377     17.11526         0.000139     -0.001174     -0.000549
      2.21685      1.59941     17.49459        -0.000194      0.000635      0.001571
      2.10271      7.25563     21.21336        -0.000405     -0.000245      0.000814
      4.89621      2.79054     21.89941        -0.000040     -0.001077     -0.001183
      4.60998     -0.33231     26.67828         0.000227     -0.001341      0.000410
      7.57986      4.06773     26.29304        -0.001330      0.000328      0.000979
      7.29436      0.71462     30.97882         0.000929      0.000980      0.001835
      4.49238      5.17941     30.29525        -0.000200      0.002645      0.001855
      4.24856      5.74851     34.94892        -0.000863     -0.001508     -0.001091
      7.04836      1.28294     35.63314         0.001803     -0.002865     -0.001026
      6.95622      6.72968     39.24308        -0.000915      0.001954      0.000047
      3.98682      2.33129     39.62792         0.000298     -0.000695     -0.000475
 -----------------------------------------------------------------------------------
    total drift:                                0.000941     -0.000256      0.004579
```

Step 3:

```
point 1
DAV:  15    -0.143465181670E+04    0.29304E-07   -0.15649E-06  5385   0.460E-03
   1 F= -.14346518E+04 E0= -.14346518E+04  d E =0.000000E+00
  in kB      -2.62939    -0.41235    -0.27412    -0.03528    -0.21670    -0.14579
  largest force 31.6 meV/Å
point 2
DAV:  12    -0.143465725989E+04   -0.10586E-05   -0.14512E-06  5085   0.517E-03
   1 F= -.14346573E+04 E0= -.14346573E+04  d E =0.000000E+00
  in kB      -2.48753    -0.04015    -0.25121     0.01206    -0.19693    -0.15760
  largest force 30.8 meV/Å
point 3
DAV:  13    -0.143466141293E+04   -0.98325E-06   -0.16806E-06  5085   0.510E-03
   1 F= -.14346614E+04 E0= -.14346614E+04  d E =0.000000E+00
  in kB      -2.40020     0.04539    -0.23498    -0.01150    -0.15404    -0.17145
  largest force 38.5 meV/Å
point 4
DAV:  15    -0.143466944134E+04   -0.17686E-06   -0.10964E-06  5130   0.626E-03
   1 F= -.14346694E+04 E0= -.14346694E+04  d E =0.000000E+00
  in kB      -2.27525    -0.10833    -0.18469    -0.00022    -0.14216    -0.17129
  largest force 57.2 meV/Å
point 5
DAV:  14    -0.143467616073E+04   -0.99378E-06   -0.36348E-06  6840   0.768E-03
   1 F= -.14346762E+04 E0= -.14346762E+04  d E =0.000000E+00
  in kB      -2.20106    -0.34146    -0.13639    -0.02171    -0.07403    -0.12525
  largest force 51.0 meV/Å
point 6
DAV:  11    -0.143467924173E+04   -0.65487E-06   -0.11954E-05  7350   0.137E-02
   1 F= -.14346792E+04 E0= -.14346792E+04  d E =0.000000E+00
  in kB      -2.13794    -0.26795    -0.05095    -0.01219    -0.08100    -0.09302
  largest force 27.0 meV/Å
point 7
DAV:  10    -0.143468095386E+04   -0.74876E-06   -0.17233E-06  5160   0.569E-03
   1 F= -.14346810E+04 E0= -.14346810E+04  d E =0.000000E+00
  in kB      -2.13707    -0.12826    -0.06908     0.00817    -0.09237    -0.10115
  largest force 10.4 meV/Å
point 8
DAV:  11    -0.143468290203E+04   -0.60855E-06   -0.11325E-06  4665   0.537E-03
   1 F= -.14346829E+04 E0= -.14346829E+04  d E =0.000000E+00
  in kB      -2.12963    -0.07928    -0.12534    -0.01022    -0.08900    -0.11106
  largest force 13.2 meV/Å
point 9
DAV:  12    -0.143468474734E+04   -0.18359E-06   -0.61154E-07  4455   0.465E-03
   1 F= -.14346847E+04 E0= -.14346847E+04  d E =0.000000E+00
  in kB      -2.14460    -0.18595    -0.21617    -0.02904    -0.06148    -0.12434
  largest force 13.5 meV/Å
point 10
DAV:  10    -0.143468604334E+04   -0.11581E-05   -0.12731E-06  5115   0.566E-03
   1 F= -.14346860E+04 E0= -.14346860E+04  d E =0.000000E+00
  in kB      -2.15047    -0.23613    -0.24372    -0.01479    -0.03071    -0.10767
  largest force 6.2 meV/Å
```

The last point's cell, positions and forces are:

```
  volume of cell :     2273.80
      direct lattice vectors                 reciprocal lattice vectors
     5.933332783 -0.061080111  0.312744995     0.169219671 -0.006542433 -0.014184819
     0.204051407  8.684301331 -1.571182903     0.000644725  0.117058420  0.010630302
     3.617397213 -4.111032280 45.050338690    -0.001152258  0.004127967  0.022666608

 POSITION                                       TOTAL-FORCE (eV/Angst)
 -----------------------------------------------------------------------------------
      4.40862     -2.31525     33.66815         0.002782      0.004030     -0.000222
      7.54096      4.92617     32.51378        -0.000143     -0.005310      0.001324
      7.48577      1.99806     33.04099        -0.002588      0.002710     -0.000673
      4.47057      0.61390     33.14515         0.002579     -0.003213      0.000327
      3.86805     -2.85055     44.77803         0.001131      0.001319     -0.000237
      6.94189      1.46383     44.14291        -0.000969     -0.000985      0.003115
      3.02411      1.98990      4.14908         0.000250     -0.001124      0.001619
      6.09140      6.29602      3.52612         0.001316      0.002809     -0.001991
      5.80641      2.91017      8.54844         0.000169      0.001693     -0.001268
      2.94329      7.28926      7.60459        -0.000421     -0.002286      0.001497
      2.63907      3.72058     12.65148        -0.000440     -0.000453     -0.001639
      5.50206     -0.65335     13.59905        -0.000114      0.000633     -0.003299
      5.39282      4.66849     17.02293         0.000383     -0.001427     -0.000439
      2.32417      0.35661     17.65586         0.000109     -0.000621     -0.001099
      2.21366      5.45207     21.10994        -0.000201      0.000710     -0.001644
      5.07584      1.08205     22.05059         0.000811     -0.001176     -0.000615
      4.76576     -2.43657     27.06322         0.000058      0.001029      0.002439
      7.83844      1.87319     26.43282        -0.001190      0.002126      0.002414
      7.52435     -1.30147     31.26155        -0.000873     -0.000336     -0.001487
      4.66028      3.07093     30.31901         0.001668     -0.002291     -0.000111
      4.43957      3.91283     34.92420        -0.000442      0.000211     -0.005453
      7.30353     -0.46165     35.86429        -0.002944      0.001926     -0.003147
      7.02919     -3.68296     40.67548        -0.001169     -0.000459      0.006020
      4.16186      0.68839     39.73404         0.000238      0.000486      0.004569
 -----------------------------------------------------------------------------------
    total drift:                               -0.004344     -0.000938     -0.002702
```

Step 4:

```
point 1
DAV:  12    -0.143457443700E+04   -0.15583E-06   -0.13375E-06  5835   0.371E-03
   1 F= -.14345744E+04 E0= -.14345744E+04  d E =0.000000E+00
  in kB      -3.37568    -0.72624    -0.73269    -0.00354    -0.03288    -0.11930
  largest force 24.5 meV/Å
point 2
DAV:  11    -0.143458027094E+04    0.78000E-06   -0.17812E-06  5250   0.618E-03
   1 F= -.14345803E+04 E0= -.14345803E+04  d E =0.000000E+00
  in kB      -3.16610    -0.23304    -0.26045     0.00624    -0.11356    -0.15648
  largest force 20.5 meV/Å
point 3
DAV:  11    -0.143458104492E+04   -0.10736E-05   -0.75822E-06  6540   0.109E-02
   1 F= -.14345810E+04 E0= -.14345810E+04  d E =0.000000E+00
  in kB      -3.13011    -0.21025    -0.21176    -0.02246    -0.05528    -0.15762
  largest force 16.1 meV/Å
point 4
DAV:  12    -0.143458153005E+04    0.34376E-06   -0.39596E-06  7035   0.790E-03
   1 F= -.14345815E+04 E0= -.14345815E+04  d E =0.000000E+00
  in kB      -3.15802    -0.27837    -0.25918    -0.00144    -0.03973    -0.16164
  largest force 14.1 meV/Å
point 5
DAV:  11    -0.143458195686E+04    0.51004E-07   -0.15229E-06  5070   0.558E-03
   1 F= -.14345820E+04 E0= -.14345820E+04  d E =0.000000E+00
  in kB      -3.15936    -0.25903    -0.25087     0.00311    -0.08217    -0.15585
  largest force 5.8 meV/Å
point 6
DAV:  11    -0.143458220380E+04   -0.40192E-07   -0.11445E-06  4890   0.609E-03
   1 F= -.14345822E+04 E0= -.14345822E+04  d E =0.000000E+00
  in kB      -3.14485    -0.22962    -0.23241    -0.00198    -0.07022    -0.15559
  largest force 4.7 meV/Å
```

The last point's cell, positions and forces are:

```
  volume of cell :     2304.90
      direct lattice vectors                 reciprocal lattice vectors
     6.111132751 -0.062535116  0.326943059     0.164361678 -0.006559704 -0.014822911
     0.203595622  8.639790743 -1.565897189     0.000621418  0.117704106  0.010898138
     3.856627845 -4.149853945 44.600122222    -0.001183042  0.004180643  0.022912754

 POSITION                                       TOTAL-FORCE (eV/Angst)
 -----------------------------------------------------------------------------------
      4.66114     -2.34357     33.32767         0.001189     -0.004032      0.001878
      7.88176      4.85100     32.19575         0.000182      0.003817     -0.001029
      7.81413      1.94502     32.70844         0.002310     -0.003818      0.001384
      4.72484      0.56234     32.81568        -0.000119      0.004314     -0.001116
      4.10954     -2.88462     44.33607        -0.000166     -0.000150      0.000384
      7.26711      1.40435     43.71573        -0.000306     -0.000486      0.000717
      3.11837      1.96006      4.11533        -0.000173      0.002315      0.001027
      6.27656      6.24876      3.49663        -0.000349      0.002459      0.001100
      5.98727      2.88852      8.46469        -0.000160     -0.001644     -0.001517
      3.03410      7.24052      7.52141        -0.000436     -0.001871     -0.001814
      2.73717      3.67408     12.50797        -0.000510      0.001940      0.001153
      5.69128     -0.67613     13.45808        -0.000329      0.001802      0.000929
      5.59453      4.62921     16.84644        -0.000381     -0.002268     -0.000625
      2.43763      0.34144     17.46822        -0.000429     -0.002480     -0.000651
      2.33314      5.38734     20.89289        -0.000236      0.000341     -0.000545
      5.28780      1.03618     21.84062        -0.000301      0.000404     -0.000544
      4.98285     -2.43007     26.80614         0.000178      0.000530     -0.000231
      8.14106      1.85824     26.18724        -0.000161      0.000868     -0.000114
      7.85538     -1.34958     30.94680         0.000656      0.000253     -0.001482
      4.90187      3.00142     30.00049        -0.000370      0.000238     -0.001361
      4.68082      3.85793     34.57893        -0.000539     -0.000828      0.001649
      7.63424     -0.49349     35.52551         0.000501     -0.000804      0.001432
      7.35337     -3.75190     40.30520        -0.000216     -0.000893     -0.000035
      4.39933      0.59807     39.35912         0.000167     -0.000009     -0.000590
 -----------------------------------------------------------------------------------
    total drift:                                0.007765     -0.001057     -0.000904
```

Step 5:

```
point 1
DAV:  14    -0.143428915087E+04   -0.11166E-05   -0.23023E-06  5385   0.479E-03
   1 F= -.14342892E+04 E0= -.14342892E+04  d E =0.000000E+00
  in kB      -2.99925    -0.10952     0.17467    -0.17394     0.19869    -0.17697
  largest force 140.0 meV/Å
point 2
DAV:  15    -0.143438830848E+04   -0.68368E-06   -0.81284E-07  4455   0.473E-03
   1 F= -.14343883E+04 E0= -.14343883E+04  d E =0.000000E+00
  in kB      -3.77688    -0.59094    -0.34864    -0.16321     0.02836    -0.16645
  largest force 77.8 meV/Å
point 3
DAV:  13    -0.143442586521E+04   -0.93598E-06   -0.20924E-06  6120   0.572E-03
   1 F= -.14344259E+04 E0= -.14344259E+04  d E =0.000000E+00
  in kB      -3.93043    -0.26877    -0.75092     0.14391    -0.09107    -0.20142
  largest force 31.5 meV/Å
point 4
DAV:  13    -0.143443486123E+04   -0.31868E-06   -0.11512E-06  4650   0.519E-03
   1 F= -.14344349E+04 E0= -.14344349E+04  d E =0.000000E+00
  in kB      -3.98251    -0.60019    -0.60909    -0.02994     0.04325    -0.13838
  largest force 26.6 meV/Å
point 5
DAV:  11    -0.143443814049E+04   -0.36700E-06   -0.10921E-06  4635   0.575E-03
   1 F= -.14344381E+04 E0= -.14344381E+04  d E =0.000000E+00
  in kB      -3.91092    -0.46534    -0.52351     0.00543     0.03246    -0.16021
  largest force 8.0 meV/Å
point 6
DAV:  11    -0.143444082297E+04    0.16800E-07   -0.13152E-06  4845   0.495E-03
   1 F= -.14344408E+04 E0= -.14344408E+04  d E =0.000000E+00
  in kB      -3.79217    -0.26079    -0.33087     0.03791     0.04897    -0.18440
  largest force 12.8 meV/Å
point 7
DAV:  12    -0.143444082211E+04   -0.76892E-07   -0.32524E-06  6240   0.510E-03
   1 F= -.14344408E+04 E0= -.14344408E+04  d E =0.000000E+00
  in kB      -3.79066    -0.25900    -0.32102     0.04118     0.05009    -0.18721
  largest force 13.0 meV/Å
point 8
DAV:  10    -0.143444128319E+04    0.24496E-06   -0.44654E-06  6630   0.768E-03
   1 F= -.14344413E+04 E0= -.14344413E+04  d E =0.000000E+00
  in kB      -3.79368    -0.26560    -0.32077    -0.00018     0.02710    -0.18242
  largest force 8.6 meV/Å
point 9
DAV:  12    -0.143444138222E+04   -0.11514E-05   -0.61997E-06  7440   0.908E-03
   1 F= -.14344414E+04 E0= -.14344414E+04  d E =0.000000E+00
  in kB      -3.78605    -0.28781    -0.33944    -0.05388     0.00484    -0.17660
  largest force 19.7 meV/Å
point 10
DAV:  13    -0.143443404668E+04    0.35426E-06   -0.67540E-06  6765   0.120E-02
   1 F= -.14344340E+04 E0= -.14344340E+04  d E =0.000000E+00
  in kB      -3.56752    -0.30171    -0.34884    -0.21102    -0.07140    -0.16141
  largest force 88.0 meV/Å
point 11
DAV:  12    -0.143444220285E+04   -0.19500E-06   -0.56433E-06  7710   0.590E-03
   1 F= -.14344422E+04 E0= -.14344422E+04  d E =0.000000E+00
  in kB      -3.75214    -0.29067    -0.33765    -0.08898    -0.02775    -0.16676
  largest force 18.5 meV/Å
point 12
DAV:  13    -0.143444390577E+04   -0.34589E-06   -0.56226E-07  4410   0.434E-03
   1 F= -.14344439E+04 E0= -.14344439E+04  d E =0.000000E+00
  in kB      -3.69467    -0.25944    -0.31306    -0.06163    -0.04234    -0.16322
  largest force 17.4 meV/Å
point 13
DAV:  12    -0.143444390537E+04    0.29741E-06   -0.33440E-06  6285   0.514E-03
   1 F= -.14344439E+04 E0= -.14344439E+04  d E =0.000000E+00
  in kB      -3.69578    -0.26163    -0.31150    -0.06126    -0.04269    -0.16357
  largest force 17.4 meV/Å
point 14
DAV:  13    -0.143444598984E+04   -0.17716E-06   -0.59852E-07  4425   0.394E-03
   1 F= -.14344460E+04 E0= -.14344460E+04  d E =0.000000E+00
  in kB      -3.61450    -0.19278    -0.24467     0.00215    -0.02243    -0.18470
  largest force 13.1 meV/Å
point 15
DAV:  12    -0.143444755401E+04   -0.10836E-05   -0.59130E-06  8625   0.847E-03
   1 F= -.14344476E+04 E0= -.14344476E+04  d E =0.000000E+00
  in kB      -3.52658    -0.24557    -0.25693     0.04084    -0.01052    -0.18237
  largest force 14.5 meV/Å
point 16
DAV:  13    -0.143444422105E+04    0.33117E-07   -0.43481E-06  7590   0.114E-02
   1 F= -.14344442E+04 E0= -.14344442E+04  d E =0.000000E+00
  in kB      -3.18643    -0.34474    -0.28682    -0.01193    -0.01072    -0.14493
  largest force 77.2 meV/Å
point 17
DAV:  13    -0.143444852368E+04    0.11538E-05   -0.23572E-06  6135   0.573E-03
   1 F= -.14344485E+04 E0= -.14344485E+04  d E =0.000000E+00
  in kB      -3.53648    -0.28189    -0.27599     0.02106    -0.02256    -0.17573
  largest force 20.5 meV/Å
point 18
DAV:  12    -0.143444595446E+04   -0.62722E-06   -0.24673E-06  6210   0.592E-03
   1 F= -.14344460E+04 E0= -.14344460E+04  d E =0.000000E+00
  in kB      -3.59380    -0.27290    -0.26155    -0.02390    -0.03928    -0.15638
  largest force 27.6 meV/Å
point 19
DAV:  11    -0.143444859402E+04   -0.50602E-06   -0.56918E-06  7470   0.846E-03
   1 F= -.14344486E+04 E0= -.14344486E+04  d E =0.000000E+00
  in kB      -3.53674    -0.25217    -0.24782     0.00846    -0.03038    -0.17501
  largest force 9.6 meV/Å
```

The last point's cell, positions and forces are:

```
  volume of cell :     2326.38
      direct lattice vectors                 reciprocal lattice vectors
     6.293733519 -0.071159967  0.329907999     0.159612956 -0.006618177 -0.015253826
     0.200260246  8.581167893 -1.627628373     0.000708003  0.118816895  0.012121628
     4.029722434 -4.526123163 44.129949722    -0.001167126  0.004431755  0.023221460

 POSITION                                       TOTAL-FORCE (eV/Angst)
 -----------------------------------------------------------------------------------
      4.71520     -2.67350     32.98318        -0.009365     -0.000310     -0.002062
      8.29690      4.45918     31.81720         0.008667      0.000187      0.000262
      8.22899      1.57799     32.34545         0.006983      0.000663     -0.001276
      4.77689      0.20684     32.45055        -0.007744     -0.000383     -0.000718
      4.30294     -3.11413     43.84472         0.000339     -0.004097     -0.002812
      7.53357      1.13932     43.19493        -0.000413     -0.003489     -0.002217
      3.20939      2.09803      4.01995         0.000336      0.001710      0.001754
      6.45130      6.35562      3.37078         0.000175      0.000744      0.001836
      6.15687      2.85254      8.32052         0.000158     -0.002046      0.000617
      3.10892      7.17733      7.34175         0.000137     -0.001632      0.000633
      2.81174      3.50976     12.32371         0.000105      0.002554     -0.000006
      5.85967     -0.81514     13.30244         0.000114      0.002085     -0.000025
      5.76224      4.28719     16.62418         0.000071     -0.001365     -0.000513
      2.52025      0.03117     17.27310         0.000210     -0.001098     -0.000602
      2.40999      5.05091     20.60826        -0.000207      0.003265      0.001407
      5.47292      0.72474     21.58720         0.000684      0.003231      0.001071
      5.13983     -2.56218     26.50912        -0.000775     -0.001996     -0.000958
      8.45291      1.69159     25.86103         0.001058     -0.002181     -0.000939
      7.99777     -1.71404     30.60906         0.000814      0.001670      0.000800
      5.22189      2.60988     29.64177        -0.001548      0.001697      0.000832
      5.01195      3.49788     34.18788        -0.000582     -0.001058      0.000386
      7.78821     -0.82331     35.15547         0.001377     -0.001582     -0.000526
      7.87159      4.40500     38.27657         0.000610      0.001857      0.001494
      4.55852      0.15198     38.92471        -0.001203      0.001573      0.001560
 -----------------------------------------------------------------------------------
    total drift:                               -0.002516     -0.000153     -0.003190
```

The table follows the longest of each kind of bond that the unstrained crystal has, which are the contacts within 1.2 times an atom's nearest distance and under 1 Å longer than the sum of the covalent radii. Together, the steps are:

| strain (%) | stress (GPa) | energy (meV/atom) | volume (Å³/atom) | space group | longest Fr–Hg (Å) | longest Hg–Hg (Å) |
| --- | --- | --- | --- | --- | --- | --- |
| 0.00 | 0.000 | 0.00 | 93.068 | P1 | 3.936 | 3.136 |
| 2.99 | 0.083 | 0.61 | 93.890 | P1 | 3.971 | 3.182 |
| 6.07 | 0.112 | 2.22 | 93.999 | P1 | 4.019 | 3.246 |
| 9.25 | 0.197 | 4.25 | 94.742 | P1 | 4.079 | 3.319 |
| 12.53 | 0.296 | 8.58 | 96.038 | P1 | 4.138 | 3.391 |
| 15.88 | 0.336 | 14.14 | 96.932 | P1 | 4.196 | 3.716 |

In the relaxed steps the other five stresses stay within 0.006 GPa of the unstrained cell's. The first step's rise in stress over its strain is 2.8 GPa. The work of a step is the mean of stress times volume at its two ends, times its logarithmic strain, summed over the components. Up to step 5 that comes to 14.2 meV per atom, against a rise in energy of 14.1.

The stress was at its highest in the last relaxed step, and the steps ended there, so that stress, 0.34 GPa at a strain of 15.9%, is only a lower bound on this path's strength.

### The shear on (0 0 −1) along [−1 0 0]

In Cartesian axes the plane's normal is (0.05, -0.04, -1.00), and the side that it faces slides along (1.00, -0.01, 0.05). Each step adds a strain of 4% to the last cell. Step 3, where the stress falls, started without a guess.

Step 1:

```
point 1
DAV:  13    -0.143477434127E+04   -0.37454E-06   -0.12008E-06  5925   0.336E-03
   1 F= -.14347743E+04 E0= -.14347743E+04  d E =0.000000E+00
  in kB      -0.16936    -0.34287     0.28681     0.04334     0.16949     0.19475
  largest force 18.8 meV/Å
point 2
DAV:  11    -0.143477898053E+04   -0.87102E-06   -0.11778E-06  5445   0.415E-03
   1 F= -.14347790E+04 E0= -.14347790E+04  d E =0.000000E+00
  in kB      -0.09168     0.12753    -0.05084    -0.18733     0.01418     0.12972
  largest force 7.8 meV/Å
point 3
DAV:  11    -0.143478255663E+04   -0.61684E-06   -0.22339E-06  5430   0.617E-03
   1 F= -.14347826E+04 E0= -.14347826E+04  d E =0.000000E+00
  in kB      -0.22010    -0.21643    -0.16697    -0.05034     0.03809     0.15463
  largest force 13.1 meV/Å
point 4
DAV:  10    -0.143478314793E+04    0.22484E-06   -0.66213E-06  8295   0.995E-03
   1 F= -.14347831E+04 E0= -.14347831E+04  d E =0.000000E+00
  in kB      -0.25634    -0.30430    -0.25963    -0.04275     0.02569     0.13523
  largest force 13.0 meV/Å
point 5
DAV:  10    -0.143478358468E+04   -0.31000E-06   -0.30526E-06  6135   0.767E-03
   1 F= -.14347836E+04 E0= -.14347836E+04  d E =0.000000E+00
  in kB      -0.22163    -0.26687    -0.24764     0.00089     0.00224     0.12611
  largest force 2.7 meV/Å
point 6
DAV:   9    -0.143478359943E+04   -0.10176E-05   -0.14000E-06  5265   0.634E-03
   1 F= -.14347836E+04 E0= -.14347836E+04  d E =0.000000E+00
  in kB      -0.20305    -0.21272    -0.22815    -0.00524    -0.03308     0.11860
  largest force 4.6 meV/Å
```

The last point's cell, positions and forces are:

```
  volume of cell :     2236.09
      direct lattice vectors                 reciprocal lattice vectors
     5.417104058  0.007071580  0.258268846     0.184834691 -0.005219926 -0.004769608
     0.252964627  9.264480836 -0.336142861     0.000077215  0.107771194 -0.004570407
     1.202755171  1.888156680 44.543463199    -0.001071113  0.000843551  0.022443148

 POSITION                                       TOTAL-FORCE (eV/Angst)
 -----------------------------------------------------------------------------------
      2.49178      2.27223     33.39710         0.004264      0.001673     -0.000157
      5.42388      9.99334     33.25013        -0.004175     -0.001703      0.000042
      5.32641      6.90785     33.35718         0.003887      0.001770     -0.000267
      2.58930      5.35785     33.28930        -0.003887     -0.002327      0.000046
      1.54594      2.68139     44.48100        -0.000110     -0.000655     -0.000603
      4.37518      7.31741     44.44459         0.000212     -0.000544     -0.000819
      2.62511      2.52586      4.42496        -0.000060     -0.000237      0.000347
      5.44375      7.16177      4.38482         0.000157      0.000064      0.000066
      4.90602      4.25429      8.91760        -0.000575      0.000358      0.000476
      2.30947      8.88352      8.61904        -0.000565     -0.000029      0.000370
      1.77876      5.99797     13.15850         0.000194      0.000047     -0.000462
      4.37400      1.36955     13.45683         0.000237     -0.000177     -0.000115
      4.04172      7.74286     17.65439        -0.000279      0.000308      0.000123
      1.21839      3.10709     17.69474        -0.000154      0.000176      0.000293
      0.88909      9.50119     21.89144         0.000057      0.000347      0.000310
      3.47059      4.87130     22.18890         0.000093      0.001110     -0.000443
      2.98399      2.03345     26.73553         0.000382     -0.001101     -0.000018
      5.80714      6.66814     26.69331         0.000423     -0.000492     -0.000169
      5.35922      3.72541     31.11004         0.000686      0.001720      0.000387
      2.77698      8.35395     30.81194         0.000465      0.001855      0.000220
      2.55348      8.53768     35.53378        -0.000124     -0.001019      0.001275
      5.13629      3.90995     35.83197        -0.000256     -0.001495      0.001267
      4.88565     10.20450     39.90361        -0.000393      0.000127     -0.001097
      2.06278      5.56925     39.94706        -0.000478      0.000223     -0.001074
 -----------------------------------------------------------------------------------
    total drift:                                0.005232      0.002100      0.004499
```

Step 2:

```
point 1
DAV:  13    -0.143476530542E+04   -0.93491E-06   -0.25883E-06  6285   0.424E-03
   1 F= -.14347653E+04 E0= -.14347653E+04  d E =0.000000E+00
  in kB      -0.07985    -0.40076     0.10463     0.07815     0.17156     0.36459
  largest force 17.1 meV/Å
point 2
DAV:  12    -0.143476856313E+04   -0.59791E-06   -0.75820E-07  4410   0.416E-03
   1 F= -.14347686E+04 E0= -.14347686E+04  d E =0.000000E+00
  in kB      -0.40710    -0.08257    -0.17517    -0.11648    -0.00317     0.29490
  largest force 12.2 meV/Å
point 3
DAV:  11    -0.143477035274E+04   -0.63550E-06   -0.80988E-07  4560   0.380E-03
   1 F= -.14347704E+04 E0= -.14347704E+04  d E =0.000000E+00
  in kB      -0.10269    -0.19218    -0.26696    -0.10290     0.00940     0.29124
  largest force 14.2 meV/Å
point 4
DAV:  10    -0.143477129264E+04   -0.67662E-06   -0.14004E-06  4815   0.554E-03
   1 F= -.14347713E+04 E0= -.14347713E+04  d E =0.000000E+00
  in kB      -0.23396    -0.29173    -0.20347     0.01669    -0.00599     0.28724
  largest force 5.0 meV/Å
point 5
DAV:   9    -0.143477147685E+04   -0.64625E-06   -0.90352E-07  4410   0.521E-03
   1 F= -.14347715E+04 E0= -.14347715E+04  d E =0.000000E+00
  in kB      -0.22043    -0.23540    -0.20789     0.00264    -0.02119     0.27029
  largest force 2.8 meV/Å
```

The last point's cell, positions and forces are:

```
  volume of cell :     2237.30
      direct lattice vectors                 reciprocal lattice vectors
     5.406103756  0.043877202  0.256805016     0.184897356 -0.006106697  0.002701098
     0.310650821  9.284612730 -0.274035452    -0.000620323  0.107568810 -0.005320337
    -0.577366545  2.197117909 44.489570342    -0.001071095  0.000697824  0.022428816

 POSITION                                       TOTAL-FORCE (eV/Angst)
 -----------------------------------------------------------------------------------
      1.16686      2.50795     33.35985        -0.000409      0.000546      0.000158
      4.14268     10.26298     33.26353        -0.000030     -0.000085      0.000873
      4.02505      7.17236     33.35091        -0.000368      0.000455      0.000306
      1.28449      5.59886     33.27285        -0.000054      0.000022      0.000721
     -0.22027      2.98191     44.43565         0.000539     -0.000369      0.000833
      2.62780      7.64635     44.42728         0.000331     -0.000556      0.000651
      2.45809      2.57904      4.43171        -0.000210      0.000215      0.000404
      5.30178      7.24412      4.42058         0.000022      0.000164      0.000451
      4.56364      4.36243      8.92915        -0.000645      0.000000     -0.000014
      2.00867      8.98190      8.66532        -0.000095      0.000316      0.000003
      1.28814      6.09798     13.18294         0.000685     -0.000233     -0.000093
      3.84828      1.47828     13.45096        -0.000035     -0.000288     -0.000262
      3.38260      7.90278     17.68648         0.000380     -0.000062     -0.000233
      0.52694      3.23879     17.69545        -0.000162     -0.000136     -0.000254
      0.04994      9.70235     21.92188        -0.000197      0.000484     -0.001021
      2.58607      5.08235     22.18435        -0.000293      0.000348     -0.000897
      1.86784      2.26660     26.69775        -0.000133     -0.001570      0.001235
      4.72560      6.92929     26.68902         0.000041     -0.000813      0.000703
      4.04630      3.99933     31.08163        -0.000032      0.001604     -0.001307
      1.49905      8.61947     30.81541        -0.000317      0.001616     -0.001129
      1.26085      8.77054     35.54049        -0.000231     -0.001974      0.001474
      3.80970      4.15016     35.80636        -0.000388     -0.001854      0.001860
      3.33845     10.51664     39.92087         0.000821      0.001458     -0.002287
      0.49105      5.85364     39.93124         0.000780      0.000711     -0.002176
 -----------------------------------------------------------------------------------
    total drift:                                0.001012      0.003183      0.005560
```

Step 3:

```
point 1
DAV:  13    -0.143474221808E+04   -0.42422E-06   -0.12759E-06  5610   0.419E-03
   1 F= -.14347422E+04 E0= -.14347422E+04  d E =0.000000E+00
  in kB      -0.29355    -0.26582    -0.02965     0.16226     0.05915     0.74860
  largest force 51.7 meV/Å
point 2
DAV:  12    -0.143475150719E+04   -0.26901E-06   -0.68004E-07  4440   0.464E-03
   1 F= -.14347515E+04 E0= -.14347515E+04  d E =0.000000E+00
  in kB      -0.28701    -0.26305    -0.40183    -0.06347     0.04854     0.23832
  largest force 25.6 meV/Å
point 3
DAV:  12    -0.143475389562E+04   -0.17976E-06   -0.56884E-07  4410   0.428E-03
   1 F= -.14347539E+04 E0= -.14347539E+04  d E =0.000000E+00
  in kB      -0.05401    -0.18663    -0.19194    -0.07082     0.04389     0.30445
  largest force 10.3 meV/Å
point 4
DAV:   9    -0.143475434488E+04   -0.87364E-06   -0.31260E-06  5835   0.669E-03
   1 F= -.14347543E+04 E0= -.14347543E+04  d E =0.000000E+00
  in kB      -0.35251    -0.18237    -0.20339     0.03815    -0.03310     0.32815
  largest force 9.2 meV/Å
point 5
DAV:   9    -0.143475488709E+04   -0.78847E-06   -0.16223E-06  5535   0.586E-03
   1 F= -.14347549E+04 E0= -.14347549E+04  d E =0.000000E+00
  in kB      -0.25010    -0.23824    -0.23940    -0.00808    -0.01836     0.29559
  largest force 4.5 meV/Å
point 6
DAV:  10    -0.143475487978E+04   -0.11302E-05   -0.89557E-07  4410   0.562E-03
   1 F= -.14347549E+04 E0= -.14347549E+04  d E =0.000000E+00
  in kB      -0.17196    -0.22372    -0.21404    -0.02664    -0.01950     0.26806
  largest force 4.4 meV/Å
point 7
DAV:   9    -0.143475497222E+04    0.26557E-07   -0.53566E-07  4410   0.433E-03
   1 F= -.14347550E+04 E0= -.14347550E+04  d E =0.000000E+00
  in kB      -0.19222    -0.19560    -0.19667    -0.01816    -0.03069     0.25795
  largest force 3.5 meV/Å
```

The last point's cell, positions and forces are:

```
  volume of cell :     2236.06
      direct lattice vectors                 reciprocal lattice vectors
     5.383663572  0.078355061  0.255492109     0.185361885 -0.006961972  0.010252668
     0.357284700  9.315469855 -0.133908924    -0.001228981  0.107294703 -0.007008671
    -2.350686383  2.876780551 44.452403869    -0.001069078  0.000363230  0.022415931

 POSITION                                       TOTAL-FORCE (eV/Angst)
 -----------------------------------------------------------------------------------
     -0.16642      3.02444     33.34496         0.000640      0.001654     -0.001654
      2.84358     10.82124     33.36340        -0.000755     -0.002640      0.002083
      2.70408      7.72142     33.40524         0.000869      0.001361     -0.001809
     -0.02698      6.12428     33.30195        -0.000886     -0.002526      0.002229
     -1.96165      3.64427     44.42903         0.000509     -0.000662      0.000705
      0.89350      8.33992     44.49054         0.000398      0.000448     -0.000639
      2.28208      2.68120      4.48203        -0.000123     -0.002929      0.000002
      5.13903      7.37069      4.54189        -0.000072      0.002904     -0.001094
      4.20094      4.55530      8.98908        -0.000216     -0.001937     -0.000153
      1.67751      9.16826      8.79343        -0.000155      0.002497      0.000212
      0.79904      6.31502     13.25145         0.000178      0.003017      0.000900
      3.30118      1.70372     13.44885         0.000319     -0.003113     -0.001213
      2.70787      8.22084     17.76333         0.000143     -0.001067     -0.000944
     -0.17566      3.52161     17.69858         0.000193      0.001454      0.000826
     -0.80966     10.10009     22.00984        -0.000542      0.000297      0.000809
      1.68746      5.48135     22.20435        -0.000570      0.000283      0.000248
      0.78981      2.71325     26.67126         0.000160     -0.001074      0.000932
      3.65755      7.41007     26.73349         0.000097     -0.001046      0.000748
      2.71463      4.57716     31.08324         0.000788     -0.000476     -0.001313
      0.20170      9.19632     30.88836         0.000595     -0.000689     -0.001246
     -0.03879      9.26620     35.62255        -0.001020      0.000826      0.001693
      2.47368      4.64771     35.81749        -0.000524      0.001184      0.001504
      1.79385     11.15766     40.02674        -0.000151      0.001676     -0.001370
     -1.07945      6.46279     39.96723         0.000124      0.000556     -0.001457
 -----------------------------------------------------------------------------------
    total drift:                                0.000696      0.000145      0.004017
```

The table follows the longest of each kind of bond that the unstrained crystal has, which are the contacts within 1.2 times an atom's nearest distance and under 1 Å longer than the sum of the covalent radii. Together, the steps are:

| strain (%) | stress (GPa) | energy (meV/atom) | volume (Å³/atom) | space group | longest Fr–Hg (Å) | longest Hg–Hg (Å) |
| --- | --- | --- | --- | --- | --- | --- |
| 0.00 | -0.002 | 0.00 | 93.068 | P1 | 3.936 | 3.136 |
| 3.99 | 0.012 | 0.18 | 93.170 | P1 | 3.955 | 3.147 |
| 7.98 | 0.027 | 0.69 | 93.221 | P1 | 3.964 | 3.161 |
| 11.93 | 0.026 | 1.38 | 93.169 | P1 | 3.980 | 3.165 |

In the relaxed steps the other five stresses stay within 0.003 GPa of the unstrained cell's. The first step's rise in stress over its strain is 0.3 GPa. The work of a step is the mean of stress times volume at its two ends, times its logarithmic strain, summed over the components. Up to step 2 that comes to 0.6 meV per atom, against a rise in energy of 0.7.

The highest stress is 0.03 GPa, at step 2, so the peak lies at a strain between 4.0 and 11.9%. The curve doesn't bend steadily downwards before it, so the steps set no upper limit, and the strength is at least that. At step 3 the bond that has stretched most in proportion, which need not be the longest, is Fr–Hg, from 3.93 Å at rest to 3.98.

### All the loads

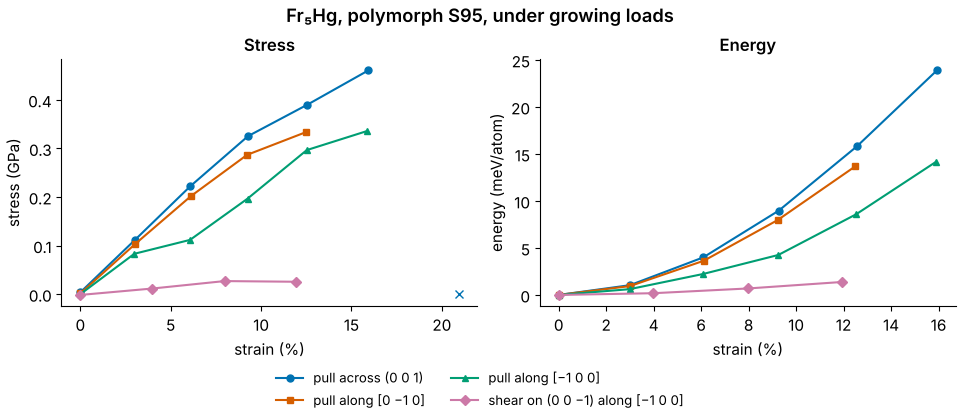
The stress (left) and the energy (right) of polymorph S95 along each load, with the other strains and the atoms relaxed at every step. A curve's peak, which lies near its highest point, is its ideal strength. A curve that ends without a peak gives only a lower bound on its strength. A cross at zero stress marks the strain of a further step, which isn't drawn since its atoms didn't settle.

This structure's mechanical stability is undecided, so a strain that broke its symmetry might meet no resistance. In the pull across (0 0 1), the atoms were still moving when the last step stopped, with a force of 44 meV/Å. These strengths are for a perfect crystal at 0 K, with its symmetry kept, and along these loads alone. The weakest direction may be another, and vibrations and flaws would lower them all. Their ranges come from the steps' size alone, and leave out the k-mesh and the functional's error.

## Vibrations at the zone centre, in DFT: polymorph S95 of Fr5Hg

### The relaxed cell

Frequencies are curvatures of the energy at its minimum, and a low one moves a lot with a small error in the structure. So the cell and the atoms were relaxed again with the settings that give the forces: r²SCAN+rVV10 in our DFT code, with projector-augmented waves up to 500 eV and a mesh of 8×8×1 k-points through Γ. All the runs here are without spin polarisation or spin–orbit coupling, so what follows holds for the unpolarised crystal only. Our DFT code's steps follow, between which the energy can also shift slightly as the basis follows the cell. The aim was forces under 0.004 eV/Å and stresses under 0.01 GPa.

| Step | Energy above the lowest (meV/atom) | Largest force component (eV/Å) | Pressure (GPa) |
| --- | --- | --- | --- |
| 1 | 0.124 | 0.0051 | 0.006 |
| 2 | 0.117 | 0.0045 | 0.005 |
| 3 | 0.082 | 0.0053 | -0.001 |
| 4 | 0.069 | 0.0035 | -0.005 |
| 5 | 0.058 | 0.0033 | -0.006 |
| 6 | 0.039 | 0.0014 | -0.004 |
| 7 | 0.024 | 0.0017 | 0.000 |
| 8 | 0.015 | 0.0025 | 0.002 |
| 9 | 0.011 | 0.0016 | 0.003 |
| 10 | 0.012 | 0.0004 | 0.002 |
| 11 | 0.000 | 0.0004 | 0.002 |

The volume went from 92.902 to 92.962 Å³ per atom. The total energy at rest is -14571.4702 eV per atom, which compares only with runs of the same build and settings. The space group is P1 and the point group 1. The primitive cell that it returned, averaged over that symmetry, has these vectors, as rows in Å. They fix the Cartesian axes x, y and z of every tensor below:

```
 5.3668   0.0094  -0.0588
 2.6664   4.6541  -0.0791
 0.6865   0.5355  44.6938
```

| Atom | Fractional coordinates in the primitive cell |
| --- | --- |
| Hg1 | 0.82125 0.05256 0.25134 |
| Hg2 | 0.15464 0.38597 0.25132 |
| Fr1 | 0.82421 0.05673 0.00114 |
| Fr2 | 0.49020 0.72235 0.90145 |
| Fr3 | 0.15549 0.38743 0.80145 |
| Fr4 | 0.82142 0.05190 0.70122 |
| Fr5 | 0.48659 0.71680 0.60122 |
| Fr6 | 0.15220 0.38226 0.50152 |
| Fr7 | 0.81972 0.05014 0.40109 |
| Fr8 | 0.48634 0.71853 0.30434 |
| Fr9 | 0.48954 0.71999 0.19832 |
| Fr10 | 0.15634 0.38870 0.10158 |

Within 0.02 Å the structure has the symmetry C2/m, so a line or a tensor's entry that only P1 allows may be a remnant of the relaxation.

On the 8×8×1 k-mesh, r²SCAN+rVV10 gives this structure no gap. The levels are filled as a metal's, with a Gaussian smearing of 0.1 eV, and the frequencies can depend on both that width and the mesh. The response to an electric field wasn't calculated, as that is done here only for gaps above 0.3 eV.

### Displaced cells and force constants

Each atom that symmetry doesn't relate to an earlier one was moved by 0.015 Å, in as many directions as its site's symmetry needs, and in both senses unless symmetry turns one into the other. That takes 72 cells, where there would be 72 without symmetry. Our DFT code returned these energies in eV (at zero smearing) and forces along x, y and z in eV/Å, with the shifts in Å:

```
at rest; energy -174857.641883
Hg1 -0.00010 0.00035 -0.00002
Hg2 0.00007 -0.00036 -0.00002
Fr1 -0.00023 -0.00017 0.00002
Fr2 -0.00007 -0.00003 -0.00040
Fr3 0.00001 -0.00005 -0.00015
Fr4 -0.00003 0.00004 0.00015
Fr5 0.00005 0.00004 0.00041
Fr6 0.00023 0.00017 -0.00003
Fr7 -0.00003 0.00005 0.00024
Fr8 0.00027 0.00024 -0.00014
Fr9 -0.00020 -0.00020 0.00018
Fr10 0.00003 -0.00007 -0.00026

Hg1 moved by 0.01500 0.00003 -0.00016; energy -174857.641670
Hg1 -0.02859 -0.00017 0.00037
Hg2 0.01874 0.00023 -0.00020
Fr1 -0.00023 -0.00017 0.00003
Fr2 -0.00006 -0.00003 -0.00040
Fr3 0.00000 -0.00005 -0.00015
Fr4 -0.00002 0.00004 0.00015
Fr5 0.00005 0.00004 0.00040
Fr6 0.00023 0.00017 -0.00003
Fr7 0.00001 0.00005 0.00025
Fr8 0.00519 0.00020 -0.00016
Fr9 0.00471 -0.00024 0.00010
Fr10 -0.00002 -0.00007 -0.00026

Hg1 moved by -0.01500 -0.00003 0.00016; energy -174857.641672
Hg1 0.02839 0.00023 -0.00028
Hg2 -0.01859 -0.00006 0.00017
Fr1 -0.00024 -0.00017 0.00002
Fr2 -0.00007 -0.00003 -0.00040
Fr3 0.00002 -0.00005 -0.00015
Fr4 -0.00003 0.00004 0.00015
Fr5 0.00005 0.00004 0.00041
Fr6 0.00023 0.00017 -0.00003
Fr7 -0.00007 0.00005 0.00025
Fr8 -0.00466 0.00015 0.00002
Fr9 -0.00512 -0.00029 0.00013
Fr10 0.00009 -0.00007 -0.00026

Hg1 moved by 0.00746 0.01301 -0.00022; energy -174857.641674
Hg1 -0.01467 -0.02426 0.00046
Hg2 0.00984 0.01565 -0.00028
Fr1 -0.00023 -0.00017 0.00003
Fr2 -0.00007 -0.00003 -0.00040
Fr3 0.00001 -0.00006 -0.00015
Fr4 -0.00003 0.00004 0.00015
Fr5 0.00005 0.00003 0.00041
Fr6 0.00023 0.00017 -0.00003
Fr7 -0.00001 0.00009 0.00024
Fr8 0.00267 0.00455 -0.00017
Fr9 0.00220 0.00410 0.00007
Fr10 0.00001 -0.00012 -0.00025

Hg1 moved by -0.00746 -0.01301 0.00022; energy -174857.641666
Hg1 0.01391 0.02527 -0.00040
Hg2 -0.00891 -0.01683 0.00022
Fr1 -0.00024 -0.00018 0.00003
Fr2 -0.00007 -0.00004 -0.00040
Fr3 0.00001 -0.00005 -0.00015
Fr4 -0.00003 0.00003 0.00014
Fr5 0.00005 0.00004 0.00041
Fr6 0.00023 0.00017 -0.00003
Fr7 -0.00005 0.00002 0.00025
Fr8 -0.00225 -0.00400 0.00003
Fr9 -0.00272 -0.00443 0.00015
Fr10 0.00006 -0.00002 -0.00026

Hg1 moved by 0.00023 0.00018 0.01500; energy -174857.641726
Hg1 -0.00043 0.00010 -0.01875
Hg2 0.00022 -0.00028 0.00613
Fr1 -0.00023 -0.00017 0.00004
Fr2 -0.00007 -0.00003 -0.00037
Fr3 0.00001 -0.00005 -0.00016
Fr4 -0.00003 0.00004 0.00013
Fr5 0.00005 0.00004 0.00042
Fr6 0.00023 0.00017 -0.00002
Fr7 -0.00003 0.00005 -0.00016
Fr8 0.00032 0.00031 0.00659
Fr9 -0.00007 -0.00011 0.00673
Fr10 0.00003 -0.00007 -0.00060

Hg1 moved by -0.00023 -0.00018 -0.01500; energy -174857.641762
Hg1 0.00024 0.00060 0.01878
Hg2 -0.00008 -0.00045 -0.00621
Fr1 -0.00023 -0.00017 0.00001
Fr2 -0.00007 -0.00003 -0.00042
Fr3 0.00001 -0.00005 -0.00014
Fr4 -0.00003 0.00004 0.00015
Fr5 0.00005 0.00004 0.00039
Fr6 0.00023 0.00017 -0.00005
Fr7 -0.00002 0.00006 0.00065
Fr8 0.00021 0.00017 -0.00672
Fr9 -0.00034 -0.00029 -0.00651
Fr10 0.00004 -0.00006 0.00010

Hg2 moved by 0.01500 0.00003 -0.00016; energy -174857.641672
Hg1 0.01855 0.00004 -0.00022
Hg2 -0.02841 -0.00025 0.00026
Fr1 -0.00023 -0.00017 0.00002
Fr2 -0.00007 -0.00003 -0.00040
Fr3 0.00002 -0.00005 -0.00015
Fr4 -0.00004 0.00004 0.00014
Fr5 0.00005 0.00004 0.00041
Fr6 0.00024 0.00017 -0.00003
Fr7 -0.00008 0.00005 0.00025
Fr8 0.00518 0.00034 -0.00008
Fr9 0.00472 -0.00010 0.00002
Fr10 0.00007 -0.00007 -0.00026

Hg2 moved by -0.01500 -0.00003 0.00016; energy -174857.641670
Hg1 -0.01877 -0.00025 0.00021
Hg2 0.02856 0.00016 -0.00034
Fr1 -0.00023 -0.00017 0.00003
Fr2 -0.00006 -0.00003 -0.00040
Fr3 0.00000 -0.00005 -0.00015
Fr4 -0.00002 0.00004 0.00014
Fr5 0.00005 0.00004 0.00041
Fr6 0.00023 0.00017 -0.00003
Fr7 0.00003 0.00005 0.00024
Fr8 -0.00465 0.00028 -0.00006
Fr9 -0.00513 -0.00016 0.00021
Fr10 -0.00001 -0.00007 -0.00025

Hg2 moved by 0.00746 0.01301 -0.00022; energy -174857.641666
Hg1 0.00888 0.01681 -0.00027
Hg2 -0.01394 -0.02528 0.00036
Fr1 -0.00023 -0.00017 0.00002
Fr2 -0.00007 -0.00004 -0.00040
Fr3 0.00001 -0.00005 -0.00015
Fr4 -0.00003 0.00003 0.00014
Fr5 0.00005 0.00004 0.00041
Fr6 0.00023 0.00018 -0.00003
Fr7 -0.00005 0.00001 0.00025
Fr8 0.00279 0.00447 -0.00011
Fr9 0.00232 0.00404 0.00002
Fr10 0.00005 -0.00003 -0.00026

Hg2 moved by -0.00746 -0.01301 0.00022; energy -174857.641675
Hg1 -0.00987 -0.01567 0.00030
Hg2 0.01464 0.02424 -0.00044
Fr1 -0.00023 -0.00017 0.00003
Fr2 -0.00007 -0.00003 -0.00040
Fr3 0.00001 -0.00006 -0.00015
Fr4 -0.00002 0.00004 0.00014
Fr5 0.00005 0.00003 0.00041
Fr6 0.00023 0.00017 -0.00004
Fr7 0.00000 0.00010 0.00025
Fr8 -0.00214 -0.00406 -0.00003
Fr9 -0.00261 -0.00451 0.00021
Fr10 0.00001 -0.00010 -0.00026

Hg2 moved by 0.00023 0.00018 0.01500; energy -174857.641761
Hg1 0.00006 0.00044 0.00622
Hg2 -0.00027 -0.00061 -0.01878
Fr1 -0.00023 -0.00017 0.00004
Fr2 -0.00007 -0.00003 -0.00038
Fr3 0.00001 -0.00005 -0.00016
Fr4 -0.00003 0.00004 0.00013
Fr5 0.00005 0.00004 0.00042
Fr6 0.00023 0.00017 -0.00002
Fr7 -0.00003 0.00005 -0.00011
Fr8 0.00041 0.00033 0.00655
Fr9 -0.00015 -0.00013 0.00676
Fr10 0.00003 -0.00007 -0.00065

Hg2 moved by -0.00023 -0.00018 -0.01500; energy -174857.641726
Hg1 -0.00024 0.00026 -0.00616
Hg2 0.00040 -0.00012 0.01871
Fr1 -0.00023 -0.00017 0.00000
Fr2 -0.00007 -0.00003 -0.00042
Fr3 0.00001 -0.00005 -0.00014
Fr4 -0.00003 0.00004 0.00015
Fr5 0.00005 0.00004 0.00038
Fr6 0.00023 0.00017 -0.00004
Fr7 -0.00002 0.00006 0.00059
Fr8 0.00013 0.00015 -0.00668
Fr9 -0.00026 -0.00027 -0.00654
Fr10 0.00004 -0.00006 0.00015

Fr1 moved by 0.01500 0.00003 -0.00016; energy -174857.641876
Hg1 -0.00009 0.00035 -0.00001
Hg2 0.00007 -0.00036 -0.00006
Fr1 -0.00072 -0.00016 0.00004
Fr2 0.00018 -0.00004 -0.00041
Fr3 0.00000 -0.00005 -0.00015
Fr4 -0.00002 0.00004 0.00014
Fr5 0.00005 0.00004 0.00040
Fr6 0.00023 0.00017 -0.00004
Fr7 -0.00003 0.00005 0.00024
Fr8 0.00027 0.00024 -0.00014
Fr9 -0.00020 -0.00020 0.00019
Fr10 0.00028 -0.00007 -0.00025

Fr1 moved by -0.01500 -0.00003 0.00016; energy -174857.641883
Hg1 -0.00010 0.00035 0.00004
Hg2 0.00007 -0.00036 0.00000
Fr1 0.00025 -0.00019 0.00001
Fr2 -0.00032 -0.00003 -0.00039
Fr3 0.00002 -0.00005 -0.00015
Fr4 -0.00003 0.00004 0.00014
Fr5 0.00005 0.00004 0.00041
Fr6 0.00023 0.00017 -0.00003
Fr7 -0.00003 0.00005 0.00024
Fr8 0.00026 0.00024 -0.00014
Fr9 -0.00020 -0.00020 0.00019
Fr10 -0.00021 -0.00006 -0.00025

Fr1 moved by 0.00746 0.01301 -0.00022; energy -174857.641876
Hg1 -0.00010 0.00035 0.00000
Hg2 0.00007 -0.00036 -0.00006
Fr1 -0.00047 -0.00060 0.00004
Fr2 0.00005 0.00019 -0.00041
Fr3 0.00000 -0.00006 -0.00015
Fr4 -0.00003 0.00004 0.00015
Fr5 0.00005 0.00004 0.00041
Fr6 0.00023 0.00017 -0.00004
Fr7 -0.00003 0.00005 0.00025
Fr8 0.00027 0.00024 -0.00014
Fr9 -0.00020 -0.00020 0.00019
Fr10 0.00015 0.00014 -0.00026

Fr1 moved by -0.00746 -0.01301 0.00022; energy -174857.641884
Hg1 -0.00010 0.00034 0.00000
Hg2 0.00007 -0.00036 -0.00005
Fr1 0.00000 0.00025 0.00001
Fr2 -0.00019 -0.00025 -0.00039
Fr3 0.00002 -0.00004 -0.00015
Fr4 -0.00003 0.00003 0.00014
Fr5 0.00005 0.00004 0.00040
Fr6 0.00023 0.00017 -0.00003
Fr7 -0.00003 0.00005 0.00025
Fr8 0.00026 0.00024 -0.00014
Fr9 -0.00020 -0.00020 0.00019
Fr10 -0.00008 -0.00028 -0.00025

Fr1 moved by 0.00023 0.00018 0.01500; energy -174857.641806
Hg1 -0.00010 0.00035 0.00003
Hg2 0.00007 -0.00036 0.00000
Fr1 -0.00028 -0.00022 -0.00486
Fr2 -0.00004 -0.00001 0.00231
Fr3 0.00001 -0.00005 -0.00041
Fr4 -0.00003 0.00004 0.00017
Fr5 0.00005 0.00004 0.00042
Fr6 0.00023 0.00017 -0.00003
Fr7 -0.00003 0.00005 0.00022
Fr8 0.00027 0.00024 -0.00012
Fr9 -0.00021 -0.00020 -0.00001
Fr10 0.00006 -0.00004 0.00232

Fr1 moved by -0.00023 -0.00018 -0.01500; energy -174857.641888
Hg1 -0.00011 0.00035 0.00002
Hg2 0.00008 -0.00036 -0.00007
Fr1 -0.00019 -0.00012 0.00491
Fr2 -0.00009 -0.00006 -0.00316
Fr3 0.00001 -0.00005 0.00011
Fr4 -0.00003 0.00004 0.00012
Fr5 0.00005 0.00004 0.00040
Fr6 0.00023 0.00017 -0.00003
Fr7 -0.00003 0.00005 0.00028
Fr8 0.00026 0.00024 -0.00017
Fr9 -0.00020 -0.00020 0.00039
Fr10 0.00000 -0.00010 -0.00279

Fr2 moved by 0.01500 0.00003 -0.00016; energy -174857.641879
Hg1 -0.00010 0.00035 0.00001
Hg2 0.00007 -0.00036 -0.00008
Fr1 0.00002 -0.00018 0.00002
Fr2 -0.00054 -0.00002 -0.00038
Fr3 0.00025 -0.00006 -0.00016
Fr4 -0.00004 0.00004 0.00014
Fr5 0.00005 0.00004 0.00041
Fr6 0.00023 0.00017 -0.00004
Fr7 -0.00003 0.00005 0.00024
Fr8 0.00026 0.00024 -0.00014
Fr9 -0.00020 -0.00020 0.00019
Fr10 0.00002 -0.00007 -0.00025

Fr2 moved by -0.01500 -0.00003 0.00016; energy -174857.641881
Hg1 -0.00011 0.00034 -0.00001
Hg2 0.00008 -0.00036 -0.00005
Fr1 -0.00048 -0.00016 0.00004
Fr2 0.00040 -0.00005 -0.00042
Fr3 -0.00023 -0.00004 -0.00014
Fr4 -0.00002 0.00004 0.00014
Fr5 0.00004 0.00004 0.00041
Fr6 0.00023 0.00017 -0.00003
Fr7 -0.00003 0.00005 0.00024
Fr8 0.00027 0.00024 -0.00014
Fr9 -0.00021 -0.00020 0.00019
Fr10 0.00004 -0.00007 -0.00026

Fr2 moved by 0.00746 0.01301 -0.00022; energy -174857.641879
Hg1 -0.00010 0.00035 0.00001
Hg2 0.00007 -0.00037 -0.00007
Fr1 -0.00011 0.00004 0.00002
Fr2 -0.00029 -0.00044 -0.00038
Fr3 0.00012 0.00016 -0.00017
Fr4 -0.00003 0.00003 0.00015
Fr5 0.00005 0.00004 0.00041
Fr6 0.00023 0.00017 -0.00003
Fr7 -0.00003 0.00005 0.00025
Fr8 0.00026 0.00024 -0.00014
Fr9 -0.00020 -0.00020 0.00019
Fr10 0.00003 -0.00008 -0.00025

Fr2 moved by -0.00746 -0.01301 0.00022; energy -174857.641881
Hg1 -0.00010 0.00034 0.00000
Hg2 0.00007 -0.00036 -0.00004
Fr1 -0.00035 -0.00039 0.00003
Fr2 0.00015 0.00038 -0.00042
Fr3 -0.00010 -0.00026 -0.00014
Fr4 -0.00002 0.00005 0.00015
Fr5 0.00005 0.00003 0.00040
Fr6 0.00023 0.00017 -0.00003
Fr7 -0.00003 0.00005 0.00025
Fr8 0.00027 0.00024 -0.00014
Fr9 -0.00020 -0.00020 0.00019
Fr10 0.00004 -0.00006 -0.00025

Fr2 moved by 0.00023 0.00018 0.01500; energy -174857.641854
Hg1 -0.00010 0.00035 0.00001
Hg2 0.00007 -0.00036 -0.00004
Fr1 -0.00021 -0.00015 0.00279
Fr2 -0.00011 -0.00008 -0.00533
Fr3 0.00003 -0.00003 0.00251
Fr4 -0.00003 0.00004 -0.00012
Fr5 0.00005 0.00004 0.00043
Fr6 0.00023 0.00017 -0.00003
Fr7 -0.00003 0.00005 0.00024
Fr8 0.00026 0.00024 -0.00016
Fr9 -0.00020 -0.00020 0.00016
Fr10 0.00003 -0.00007 -0.00051

Fr2 moved by -0.00023 -0.00018 -0.01500; energy -174857.641839
Hg1 -0.00010 0.00035 -0.00004
Hg2 0.00007 -0.00036 -0.00005
Fr1 -0.00026 -0.00020 -0.00269
Fr2 -0.00003 0.00001 0.00453
Fr3 -0.00001 -0.00008 -0.00286
Fr4 -0.00003 0.00004 0.00040
Fr5 0.00005 0.00004 0.00038
Fr6 0.00023 0.00017 -0.00004
Fr7 -0.00003 0.00005 0.00025
Fr8 0.00027 0.00024 -0.00012
Fr9 -0.00020 -0.00020 0.00021
Fr10 0.00004 -0.00007 0.00000

Fr3 moved by 0.01500 0.00003 -0.00016; energy -174857.641880
Hg1 -0.00011 0.00035 0.00001
Hg2 0.00008 -0.00036 -0.00003
Fr1 -0.00025 -0.00017 0.00003
Fr2 0.00017 -0.00004 -0.00041
Fr3 -0.00044 -0.00003 -0.00013
Fr4 0.00020 0.00003 0.00013
Fr5 0.00004 0.00004 0.00040
Fr6 0.00024 0.00017 -0.00003
Fr7 -0.00003 0.00005 0.00025
Fr8 0.00026 0.00024 -0.00014
Fr9 -0.00020 -0.00020 0.00019
Fr10 0.00004 -0.00007 -0.00025

Fr3 moved by -0.01500 -0.00003 0.00016; energy -174857.641880
Hg1 -0.00009 0.00035 -0.00003
Hg2 0.00006 -0.00036 -0.00009
Fr1 -0.00022 -0.00017 0.00002
Fr2 -0.00031 -0.00002 -0.00038
Fr3 0.00047 -0.00007 -0.00017
Fr4 -0.00026 0.00005 0.00015
Fr5 0.00006 0.00004 0.00041
Fr6 0.00023 0.00017 -0.00003
Fr7 -0.00003 0.00005 0.00025
Fr8 0.00027 0.00024 -0.00014
Fr9 -0.00020 -0.00020 0.00019
Fr10 0.00003 -0.00007 -0.00025

Fr3 moved by 0.00746 0.01301 -0.00022; energy -174857.641879
Hg1 -0.00010 0.00034 -0.00002
Hg2 0.00007 -0.00036 -0.00007
Fr1 -0.00024 -0.00019 0.00003
Fr2 0.00004 0.00017 -0.00041
Fr3 -0.00020 -0.00045 -0.00013
Fr4 0.00008 0.00024 0.00013
Fr5 0.00004 0.00002 0.00041
Fr6 0.00024 0.00018 -0.00004
Fr7 -0.00003 0.00005 0.00025
Fr8 0.00026 0.00024 -0.00014
Fr9 -0.00020 -0.00020 0.00018
Fr10 0.00004 -0.00006 -0.00026

Fr3 moved by -0.00746 -0.01301 0.00022; energy -174857.641881
Hg1 -0.00010 0.00035 -0.00002
Hg2 0.00007 -0.00037 -0.00007
Fr1 -0.00023 -0.00016 0.00002
Fr2 -0.00018 -0.00024 -0.00039
Fr3 0.00022 0.00035 -0.00017
Fr4 -0.00014 -0.00016 0.00015
Fr5 0.00006 0.00005 0.00041
Fr6 0.00023 0.00017 -0.00003
Fr7 -0.00003 0.00005 0.00025
Fr8 0.00027 0.00024 -0.00014
Fr9 -0.00020 -0.00020 0.00019
Fr10 0.00003 -0.00007 -0.00026

Fr3 moved by 0.00023 0.00018 0.01500; energy -174857.641864
Hg1 -0.00010 0.00035 -0.00001
Hg2 0.00007 -0.00036 -0.00004
Fr1 -0.00024 -0.00018 -0.00024
Fr2 -0.00004 -0.00001 0.00231
Fr3 -0.00003 -0.00010 -0.00501
Fr4 -0.00001 0.00006 0.00275
Fr5 0.00005 0.00003 0.00015
Fr6 0.00023 0.00017 -0.00001
Fr7 -0.00003 0.00005 0.00026
Fr8 0.00027 0.00024 -0.00014
Fr9 -0.00020 -0.00020 0.00022
Fr10 0.00003 -0.00007 -0.00023

Fr3 moved by -0.00023 -0.00018 -0.01500; energy -174857.641830
Hg1 -0.00009 0.00035 0.00000
Hg2 0.00006 -0.00037 -0.00006
Fr1 -0.00023 -0.00017 0.00028
Fr2 -0.00009 -0.00006 -0.00306
Fr3 0.00005 -0.00001 0.00471
Fr4 -0.00005 0.00001 -0.00251
Fr5 0.00005 0.00004 0.00067
Fr6 0.00023 0.00017 -0.00005
Fr7 -0.00003 0.00005 0.00024
Fr8 0.00027 0.00024 -0.00014
Fr9 -0.00020 -0.00020 0.00016
Fr10 0.00003 -0.00007 -0.00028

Fr4 moved by 0.01500 0.00003 -0.00016; energy -174857.641880
Hg1 -0.00009 0.00035 0.00002
Hg2 0.00006 -0.00036 -0.00005
Fr1 -0.00023 -0.00017 0.00003
Fr2 -0.00008 -0.00003 -0.00040
Fr3 0.00024 -0.00006 -0.00016
Fr4 -0.00048 0.00006 0.00016
Fr5 0.00029 0.00002 0.00040
Fr6 0.00022 0.00017 -0.00003
Fr7 -0.00002 0.00005 0.00025
Fr8 0.00026 0.00024 -0.00014
Fr9 -0.00020 -0.00020 0.00019
Fr10 0.00003 -0.00007 -0.00025

Fr4 moved by -0.01500 -0.00003 0.00016; energy -174857.641880
Hg1 -0.00011 0.00035 0.00001
Hg2 0.00008 -0.00036 -0.00004
Fr1 -0.00024 -0.00017 0.00003
Fr2 -0.00005 -0.00003 -0.00040
Fr3 -0.00022 -0.00004 -0.00014
Fr4 0.00043 0.00002 0.00013
Fr5 -0.00019 0.00004 0.00041
Fr6 0.00025 0.00017 -0.00003
Fr7 -0.00003 0.00005 0.00025
Fr8 0.00027 0.00024 -0.00014
Fr9 -0.00020 -0.00020 0.00019
Fr10 0.00003 -0.00007 -0.00025

Fr4 moved by 0.00746 0.01301 -0.00022; energy -174857.641880
Hg1 -0.00010 0.00035 0.00001
Hg2 0.00007 -0.00037 -0.00004
Fr1 -0.00023 -0.00017 0.00003
Fr2 -0.00007 -0.00004 -0.00040
Fr3 0.00012 0.00015 -0.00016
Fr4 -0.00024 -0.00036 0.00017
Fr5 0.00016 0.00025 0.00039
Fr6 0.00023 0.00016 -0.00003
Fr7 -0.00002 0.00006 0.00024
Fr8 0.00027 0.00024 -0.00015
Fr9 -0.00020 -0.00020 0.00019
Fr10 0.00003 -0.00007 -0.00025

Fr4 moved by -0.00746 -0.01301 0.00022; energy -174857.641879
Hg1 -0.00010 0.00034 0.00002
Hg2 0.00007 -0.00036 -0.00004
Fr1 -0.00024 -0.00018 0.00003
Fr2 -0.00006 -0.00002 -0.00040
Fr3 -0.00009 -0.00026 -0.00014
Fr4 0.00018 0.00044 0.00012
Fr5 -0.00006 -0.00017 0.00041
Fr6 0.00024 0.00018 -0.00003
Fr7 -0.00003 0.00005 0.00024
Fr8 0.00027 0.00024 -0.00014
Fr9 -0.00020 -0.00020 0.00019
Fr10 0.00003 -0.00007 -0.00025

Fr4 moved by 0.00023 0.00018 0.01500; energy -174857.641830
Hg1 -0.00010 0.00035 0.00000
Hg2 0.00007 -0.00036 -0.00006
Fr1 -0.00023 -0.00017 0.00004
Fr2 -0.00007 -0.00004 -0.00066
Fr3 0.00003 -0.00003 0.00251
Fr4 -0.00007 -0.00001 -0.00472
Fr5 0.00007 0.00006 0.00307
Fr6 0.00023 0.00017 -0.00029
Fr7 -0.00003 0.00005 0.00028
Fr8 0.00027 0.00024 -0.00012
Fr9 -0.00020 -0.00020 0.00019
Fr10 0.00003 -0.00007 -0.00025

Fr4 moved by -0.00023 -0.00018 -0.01500; energy -174857.641864
Hg1 -0.00010 0.00035 0.00002
Hg2 0.00007 -0.00036 -0.00003
Fr1 -0.00023 -0.00017 0.00000
Fr2 -0.00007 -0.00003 -0.00014
Fr3 -0.00001 -0.00008 -0.00276
Fr4 0.00001 0.00008 0.00500
Fr5 0.00003 0.00001 -0.00230
Fr6 0.00024 0.00018 0.00023
Fr7 -0.00003 0.00005 0.00022
Fr8 0.00026 0.00024 -0.00017
Fr9 -0.00020 -0.00020 0.00019
Fr10 0.00003 -0.00007 -0.00026

Fr5 moved by 0.01500 0.00003 -0.00016; energy -174857.641880
Hg1 -0.00011 0.00035 0.00001
Hg2 0.00008 -0.00036 -0.00004
Fr1 -0.00023 -0.00017 0.00003
Fr2 -0.00006 -0.00003 -0.00040
Fr3 0.00000 -0.00005 -0.00015
Fr4 0.00021 0.00003 0.00013
Fr5 -0.00042 0.00006 0.00043
Fr6 0.00048 0.00016 -0.00005
Fr7 -0.00004 0.00005 0.00024
Fr8 0.00027 0.00024 -0.00014
Fr9 -0.00020 -0.00020 0.00019
Fr10 0.00003 -0.00007 -0.00025

Fr5 moved by -0.01500 -0.00003 0.00016; energy -174857.641879
Hg1 -0.00010 0.00034 0.00002
Hg2 0.00007 -0.00036 -0.00001
Fr1 -0.00023 -0.00017 0.00003
Fr2 -0.00007 -0.00003 -0.00040
Fr3 0.00002 -0.00005 -0.00015
Fr4 -0.00027 0.00005 0.00016
Fr5 0.00052 0.00002 0.00039
Fr6 -0.00002 0.00018 -0.00003
Fr7 -0.00001 0.00005 0.00025
Fr8 0.00026 0.00024 -0.00014
Fr9 -0.00020 -0.00020 0.00018
Fr10 0.00003 -0.00007 -0.00026

Fr5 moved by 0.00746 0.01301 -0.00022; energy -174857.641881
Hg1 -0.00010 0.00034 0.00001
Hg2 0.00007 -0.00036 -0.00004
Fr1 -0.00023 -0.00017 0.00002
Fr2 -0.00007 -0.00003 -0.00040
Fr3 0.00000 -0.00006 -0.00015
Fr4 0.00008 0.00025 0.00014
Fr5 -0.00017 -0.00038 0.00042
Fr6 0.00035 0.00039 -0.00004
Fr7 -0.00003 0.00004 0.00025
Fr8 0.00027 0.00024 -0.00014
Fr9 -0.00020 -0.00020 0.00019
Fr10 0.00003 -0.00007 -0.00025

Fr5 moved by -0.00746 -0.01301 0.00022; energy -174857.641879
Hg1 -0.00010 0.00035 0.00005
Hg2 0.00007 -0.00036 0.00000
Fr1 -0.00023 -0.00017 0.00003
Fr2 -0.00007 -0.00004 -0.00039
Fr3 0.00002 -0.00004 -0.00015
Fr4 -0.00014 -0.00017 0.00015
Fr5 0.00027 0.00045 0.00039
Fr6 0.00011 -0.00004 -0.00003
Fr7 -0.00002 0.00006 0.00024
Fr8 0.00026 0.00024 -0.00014
Fr9 -0.00020 -0.00020 0.00019
Fr10 0.00003 -0.00007 -0.00025

Fr5 moved by 0.00023 0.00018 0.01500; energy -174857.641839
Hg1 -0.00010 0.00035 0.00000
Hg2 0.00007 -0.00037 -0.00004
Fr1 -0.00023 -0.00017 0.00003
Fr2 -0.00007 -0.00003 -0.00038
Fr3 0.00001 -0.00005 -0.00041
Fr4 -0.00001 0.00006 0.00285
Fr5 0.00001 -0.00001 -0.00452
Fr6 0.00026 0.00020 0.00268
Fr7 -0.00003 0.00005 -0.00001
Fr8 0.00026 0.00024 -0.00017
Fr9 -0.00020 -0.00020 0.00017
Fr10 0.00003 -0.00007 -0.00025

Fr5 moved by -0.00023 -0.00018 -0.01500; energy -174857.641854
Hg1 -0.00010 0.00035 0.00002
Hg2 0.00007 -0.00036 -0.00005
Fr1 -0.00023 -0.00017 0.00002
Fr2 -0.00007 -0.00003 -0.00041
Fr3 0.00001 -0.00005 0.00011
Fr4 -0.00005 0.00001 -0.00252
Fr5 0.00009 0.00008 0.00533
Fr6 0.00021 0.00015 -0.00279
Fr7 -0.00002 0.00006 0.00051
Fr8 0.00027 0.00024 -0.00012
Fr9 -0.00020 -0.00020 0.00021
Fr10 0.00003 -0.00007 -0.00025

Fr6 moved by 0.01500 0.00003 -0.00016; energy -174857.641883
Hg1 -0.00010 0.00035 0.00002
Hg2 0.00007 -0.00036 -0.00004
Fr1 -0.00023 -0.00017 0.00003
Fr2 -0.00007 -0.00003 -0.00040
Fr3 0.00002 -0.00005 -0.00015
Fr4 -0.00004 0.00004 0.00015
Fr5 0.00030 0.00003 0.00040
Fr6 -0.00026 0.00019 -0.00002
Fr7 0.00022 0.00005 0.00024
Fr8 0.00027 0.00024 -0.00015
Fr9 -0.00020 -0.00020 0.00019
Fr10 0.00003 -0.00007 -0.00026

Fr6 moved by -0.01500 -0.00003 0.00016; energy -174857.641876
Hg1 -0.00010 0.00035 0.00000
Hg2 0.00007 -0.00036 -0.00006
Fr1 -0.00023 -0.00017 0.00003
Fr2 -0.00007 -0.00003 -0.00040
Fr3 0.00000 -0.00005 -0.00015
Fr4 -0.00001 0.00004 0.00014
Fr5 -0.00020 0.00005 0.00042
Fr6 0.00072 0.00016 -0.00005
Fr7 -0.00027 0.00005 0.00025
Fr8 0.00026 0.00024 -0.00014
Fr9 -0.00020 -0.00020 0.00019
Fr10 0.00003 -0.00007 -0.00025

Fr6 moved by 0.00746 0.01301 -0.00022; energy -174857.641884
Hg1 -0.00010 0.00035 0.00000
Hg2 0.00007 -0.00036 -0.00005
Fr1 -0.00023 -0.00017 0.00003
Fr2 -0.00007 -0.00003 -0.00040
Fr3 0.00001 -0.00005 -0.00015
Fr4 -0.00004 0.00003 0.00014
Fr5 0.00017 0.00025 0.00040
Fr6 0.00000 -0.00025 -0.00002
Fr7 0.00009 0.00026 0.00023
Fr8 0.00027 0.00024 -0.00014
Fr9 -0.00020 -0.00020 0.00019
Fr10 0.00003 -0.00007 -0.00026

Fr6 moved by -0.00746 -0.01301 0.00022; energy -174857.641876
Hg1 -0.00010 0.00035 0.00001
Hg2 0.00007 -0.00037 -0.00005
Fr1 -0.00023 -0.00017 0.00003
Fr2 -0.00007 -0.00003 -0.00040
Fr3 0.00001 -0.00006 -0.00015
Fr4 -0.00002 0.00005 0.00014
Fr5 -0.00006 -0.00018 0.00042
Fr6 0.00046 0.00060 -0.00005
Fr7 -0.00015 -0.00015 0.00025
Fr8 0.00026 0.00024 -0.00014
Fr9 -0.00020 -0.00020 0.00019
Fr10 0.00003 -0.00007 -0.00026

Fr6 moved by 0.00023 0.00018 0.01500; energy -174857.641888
Hg1 -0.00010 0.00035 0.00003
Hg2 0.00007 -0.00036 -0.00003
Fr1 -0.00023 -0.00017 0.00003
Fr2 -0.00007 -0.00003 -0.00040
Fr3 0.00001 -0.00005 -0.00013
Fr4 -0.00003 0.00004 -0.00012
Fr5 0.00007 0.00006 0.00317
Fr6 0.00019 0.00012 -0.00492
Fr7 0.00000 0.00008 0.00278
Fr8 0.00026 0.00024 -0.00034
Fr9 -0.00020 -0.00020 0.00021
Fr10 0.00003 -0.00007 -0.00028

Fr6 moved by -0.00023 -0.00018 -0.01500; energy -174857.641806
Hg1 -0.00010 0.00035 -0.00004
Hg2 0.00007 -0.00036 -0.00008
Fr1 -0.00023 -0.00017 0.00002
Fr2 -0.00007 -0.00003 -0.00040
Fr3 0.00001 -0.00005 -0.00017
Fr4 -0.00003 0.00004 0.00040
Fr5 0.00003 0.00001 -0.00231
Fr6 0.00028 0.00022 0.00485
Fr7 -0.00005 0.00002 -0.00233
Fr8 0.00027 0.00024 0.00006
Fr9 -0.00020 -0.00020 0.00017
Fr10 0.00003 -0.00007 -0.00023

Fr7 moved by 0.01500 0.00003 -0.00016; energy -174857.641880
Hg1 -0.00006 0.00035 0.00000
Hg2 0.00002 -0.00036 -0.00005
Fr1 -0.00024 -0.00017 0.00002
Fr2 -0.00007 -0.00003 -0.00040
Fr3 0.00001 -0.00005 -0.00015
Fr4 -0.00002 0.00004 0.00014
Fr5 0.00004 0.00004 0.00041
Fr6 0.00048 0.00017 -0.00003
Fr7 -0.00052 0.00006 0.00026
Fr8 0.00053 0.00023 -0.00015
Fr9 -0.00019 -0.00020 0.00019
Fr10 0.00003 -0.00007 -0.00025

Fr7 moved by -0.01500 -0.00003 0.00016; energy -174857.641880
Hg1 -0.00014 0.00035 0.00000
Hg2 0.00012 -0.00036 -0.00004
Fr1 -0.00023 -0.00017 0.00002
Fr2 -0.00007 -0.00003 -0.00039
Fr3 0.00001 -0.00005 -0.00015
Fr4 -0.00003 0.00004 0.00014
Fr5 0.00006 0.00004 0.00041
Fr6 -0.00001 0.00018 -0.00002
Fr7 0.00047 0.00004 0.00024
Fr8 0.00000 0.00024 -0.00014
Fr9 -0.00021 -0.00020 0.00019
Fr10 0.00003 -0.00007 -0.00025

Fr7 moved by 0.00746 0.01301 -0.00022; energy -174857.641881
Hg1 -0.00008 0.00038 0.00001
Hg2 0.00004 -0.00041 -0.00003
Fr1 -0.00023 -0.00018 0.00003
Fr2 -0.00007 -0.00003 -0.00040
Fr3 0.00001 -0.00005 -0.00015
Fr4 -0.00003 0.00004 0.00014
Fr5 0.00004 0.00003 0.00040
Fr6 0.00035 0.00038 -0.00003
Fr7 -0.00026 -0.00037 0.00026
Fr8 0.00039 0.00046 -0.00015
Fr9 -0.00020 -0.00019 0.00019
Fr10 0.00003 -0.00007 -0.00026

Fr7 moved by -0.00746 -0.01301 0.00022; energy -174857.641879
Hg1 -0.00012 0.00031 0.00002
Hg2 0.00010 -0.00031 -0.00003
Fr1 -0.00023 -0.00017 0.00003
Fr2 -0.00007 -0.00003 -0.00040
Fr3 0.00001 -0.00005 -0.00015
Fr4 -0.00003 0.00003 0.00014
Fr5 0.00006 0.00005 0.00041
Fr6 0.00012 -0.00004 -0.00003
Fr7 0.00021 0.00047 0.00024
Fr8 0.00014 0.00002 -0.00014
Fr9 -0.00021 -0.00021 0.00019
Fr10 0.00003 -0.00007 -0.00025

Fr7 moved by 0.00023 0.00018 0.01500; energy -174857.641846
Hg1 -0.00011 0.00034 -0.00039
Hg2 0.00007 -0.00037 -0.00039
Fr1 -0.00023 -0.00017 0.00000
Fr2 -0.00007 -0.00003 -0.00040
Fr3 0.00001 -0.00005 -0.00014
Fr4 -0.00003 0.00004 0.00016
Fr5 0.00005 0.00003 0.00015
Fr6 0.00026 0.00020 0.00255
Fr7 -0.00007 0.00000 -0.00420
Fr8 0.00029 0.00027 0.00268
Fr9 -0.00020 -0.00020 0.00017
Fr10 0.00003 -0.00007 -0.00021

Fr7 moved by -0.00023 -0.00018 -0.01500; energy -174857.641855
Hg1 -0.00010 0.00035 0.00039
Hg2 0.00007 -0.00036 0.00029
Fr1 -0.00023 -0.00017 0.00006
Fr2 -0.00007 -0.00003 -0.00040
Fr3 0.00001 -0.00005 -0.00016
Fr4 -0.00003 0.00004 0.00012
Fr5 0.00005 0.00004 0.00066
Fr6 0.00021 0.00015 -0.00257
Fr7 0.00002 0.00010 0.00468
Fr8 0.00024 0.00021 -0.00302
Fr9 -0.00020 -0.00020 0.00020
Fr10 0.00003 -0.00007 -0.00030

Fr8 moved by 0.01500 0.00003 -0.00016; energy -174857.641817
Hg1 0.00482 0.00043 -0.00014
Hg2 0.00499 -0.00039 -0.00010
Fr1 -0.00023 -0.00017 0.00003
Fr2 -0.00007 -0.00003 -0.00040
Fr3 0.00001 -0.00005 -0.00015
Fr4 -0.00003 0.00004 0.00014
Fr5 0.00005 0.00004 0.00041
Fr6 0.00023 0.00017 -0.00004
Fr7 0.00023 0.00005 0.00024
Fr8 -0.00925 0.00018 0.00011
Fr9 -0.00080 -0.00020 0.00020
Fr10 0.00004 -0.00007 -0.00026

Fr8 moved by -0.01500 -0.00003 0.00016; energy -174857.641806
Hg1 -0.00502 0.00038 0.00003
Hg2 -0.00485 -0.00045 -0.00012
Fr1 -0.00023 -0.00017 0.00003
Fr2 -0.00007 -0.00003 -0.00040
Fr3 0.00001 -0.00005 -0.00015
Fr4 -0.00003 0.00004 0.00014
Fr5 0.00005 0.00004 0.00041
Fr6 0.00023 0.00017 -0.00004
Fr7 -0.00029 0.00006 0.00026
Fr8 0.00979 0.00029 -0.00010
Fr9 0.00039 -0.00020 0.00019
Fr10 0.00002 -0.00007 -0.00026

Fr8 moved by 0.00746 0.01301 -0.00022; energy -174857.641818
Hg1 0.00241 0.00459 -0.00018
Hg2 0.00248 0.00393 -0.00015
Fr1 -0.00023 -0.00017 0.00003
Fr2 -0.00007 -0.00003 -0.00040
Fr3 0.00001 -0.00005 -0.00016
Fr4 -0.00003 0.00004 0.00015
Fr5 0.00005 0.00004 0.00041
Fr6 0.00023 0.00017 -0.00003
Fr7 0.00010 0.00027 0.00024
Fr8 -0.00450 -0.00802 0.00013
Fr9 -0.00050 -0.00071 0.00020
Fr10 0.00004 -0.00006 -0.00025

Fr8 moved by -0.00746 -0.01301 0.00022; energy -174857.641805
Hg1 -0.00251 -0.00396 0.00004
Hg2 -0.00245 -0.00460 -0.00007
Fr1 -0.00023 -0.00017 0.00003
Fr2 -0.00007 -0.00003 -0.00039
Fr3 0.00001 -0.00005 -0.00015
Fr4 -0.00003 0.00004 0.00015
Fr5 0.00005 0.00003 0.00041
Fr6 0.00023 0.00017 -0.00004
Fr7 -0.00015 -0.00017 0.00025
Fr8 0.00503 0.00850 -0.00013
Fr9 0.00009 0.00032 0.00019
Fr10 0.00003 -0.00008 -0.00026

Fr8 moved by 0.00023 0.00018 0.01500; energy -174857.641793
Hg1 -0.00004 0.00042 0.00656
Hg2 0.00020 -0.00027 0.00647
Fr1 -0.00023 -0.00017 0.00005
Fr2 -0.00007 -0.00003 -0.00042
Fr3 0.00001 -0.00005 -0.00015
Fr4 -0.00003 0.00004 0.00018
Fr5 0.00005 0.00004 0.00038
Fr6 0.00023 0.00017 -0.00024
Fr7 0.00000 0.00009 0.00313
Fr8 0.00001 0.00001 -0.01978
Fr9 -0.00017 -0.00016 0.00402
Fr10 0.00003 -0.00007 -0.00027

Fr8 moved by -0.00023 -0.00018 -0.01500; energy -174857.641677
Hg1 -0.00016 0.00027 -0.00670
Hg2 -0.00007 -0.00046 -0.00672
Fr1 -0.00023 -0.00017 0.00000
Fr2 -0.00007 -0.00003 -0.00038
Fr3 0.00001 -0.00005 -0.00015
Fr4 -0.00003 0.00004 0.00011
Fr5 0.00005 0.00004 0.00043
Fr6 0.00024 0.00018 0.00016
Fr7 -0.00006 0.00002 -0.00258
Fr8 0.00053 0.00048 0.01979
Fr9 -0.00024 -0.00024 -0.00371
Fr10 0.00003 -0.00007 -0.00024

Fr9 moved by 0.01500 0.00003 -0.00016; energy -174857.641807
Hg1 0.00482 0.00044 0.00008
Hg2 0.00499 -0.00039 -0.00006
Fr1 -0.00023 -0.00017 0.00002
Fr2 -0.00007 -0.00003 -0.00040
Fr3 0.00001 -0.00005 -0.00015
Fr4 -0.00003 0.00004 0.00014
Fr5 0.00005 0.00004 0.00041
Fr6 0.00023 0.00017 -0.00003
Fr7 -0.00002 0.00005 0.00025
Fr8 -0.00033 0.00024 -0.00015
Fr9 -0.00972 -0.00025 0.00015
Fr10 0.00029 -0.00008 -0.00026

Fr9 moved by -0.01500 -0.00003 0.00016; energy -174857.641816
Hg1 -0.00502 0.00038 0.00008
Hg2 -0.00485 -0.00045 0.00012
Fr1 -0.00023 -0.00017 0.00002
Fr2 -0.00007 -0.00003 -0.00040
Fr3 0.00001 -0.00005 -0.00015
Fr4 -0.00003 0.00004 0.00014
Fr5 0.00005 0.00004 0.00040
Fr6 0.00023 0.00017 -0.00003
Fr7 -0.00004 0.00005 0.00025
Fr8 0.00086 0.00024 -0.00016
Fr9 0.00931 -0.00014 -0.00006
Fr10 -0.00023 -0.00007 -0.00025

Fr9 moved by 0.00746 0.01301 -0.00022; energy -174857.641806
Hg1 0.00241 0.00458 0.00006
Hg2 0.00248 0.00394 -0.00006
Fr1 -0.00023 -0.00017 0.00002
Fr2 -0.00007 -0.00003 -0.00040
Fr3 0.00001 -0.00005 -0.00015
Fr4 -0.00003 0.00004 0.00014
Fr5 0.00005 0.00004 0.00041
Fr6 0.00023 0.00017 -0.00003
Fr7 -0.00002 0.00006 0.00024
Fr8 -0.00003 -0.00028 -0.00014
Fr9 -0.00497 -0.00846 0.00017
Fr10 0.00016 0.00016 -0.00026

Fr9 moved by -0.00746 -0.01301 0.00022; energy -174857.641817
Hg1 -0.00250 -0.00394 0.00015
Hg2 -0.00245 -0.00461 0.00015
Fr1 -0.00023 -0.00017 0.00003
Fr2 -0.00007 -0.00003 -0.00039
Fr3 0.00001 -0.00005 -0.00015
Fr4 -0.00003 0.00004 0.00014
Fr5 0.00005 0.00004 0.00040
Fr6 0.00023 0.00017 -0.00004
Fr7 -0.00003 0.00004 0.00024
Fr8 0.00056 0.00075 -0.00016
Fr9 0.00456 0.00806 -0.00009
Fr10 -0.00010 -0.00029 -0.00025

Fr9 moved by 0.00023 0.00018 0.01500; energy -174857.641678
Hg1 0.00004 0.00044 0.00671
Hg2 0.00013 -0.00029 0.00669
Fr1 -0.00024 -0.00018 -0.00017
Fr2 -0.00007 -0.00003 -0.00042
Fr3 0.00001 -0.00005 -0.00012
Fr4 -0.00003 0.00004 0.00014
Fr5 0.00005 0.00004 0.00038
Fr6 0.00023 0.00017 -0.00001
Fr7 -0.00003 0.00005 0.00023
Fr8 0.00030 0.00028 0.00376
Fr9 -0.00046 -0.00044 -0.01974
Fr10 0.00006 -0.00004 0.00257

Fr9 moved by -0.00023 -0.00018 -0.01500; energy -174857.641793
Hg1 -0.00024 0.00026 -0.00653
Hg2 0.00002 -0.00044 -0.00662
Fr1 -0.00023 -0.00017 0.00023
Fr2 -0.00007 -0.00003 -0.00037
Fr3 0.00001 -0.00005 -0.00018
Fr4 -0.00003 0.00004 0.00014
Fr5 0.00005 0.00004 0.00043
Fr6 0.00023 0.00017 -0.00006
Fr7 -0.00003 0.00005 0.00026
Fr8 0.00023 0.00020 -0.00397
Fr9 0.00005 0.00004 0.01982
Fr10 0.00000 -0.00010 -0.00313

Fr10 moved by 0.01500 0.00003 -0.00016; energy -174857.641880
Hg1 -0.00013 0.00036 -0.00003
Hg2 0.00008 -0.00037 -0.00009
Fr1 0.00001 -0.00018 0.00002
Fr2 -0.00008 -0.00003 -0.00040
Fr3 0.00002 -0.00005 -0.00015
Fr4 -0.00003 0.00004 0.00014
Fr5 0.00005 0.00004 0.00041
Fr6 0.00023 0.00017 -0.00004
Fr7 -0.00003 0.00005 0.00024
Fr8 0.00028 0.00024 -0.00014
Fr9 0.00006 -0.00020 0.00018
Fr10 -0.00046 -0.00006 -0.00025

Fr10 moved by -0.01500 -0.00003 0.00016; energy -174857.641880
Hg1 -0.00005 0.00035 0.00000
Hg2 0.00003 -0.00036 -0.00005
Fr1 -0.00048 -0.00017 0.00002
Fr2 -0.00005 -0.00003 -0.00039
Fr3 0.00000 -0.00005 -0.00015
Fr4 -0.00003 0.00004 0.00015
Fr5 0.00005 0.00004 0.00040
Fr6 0.00023 0.00017 -0.00003
Fr7 -0.00003 0.00005 0.00025
Fr8 0.00025 0.00024 -0.00014
Fr9 -0.00047 -0.00019 0.00020
Fr10 0.00052 -0.00008 -0.00027

Fr10 moved by 0.00746 0.01301 -0.00022; energy -174857.641879
Hg1 -0.00013 0.00030 0.00001
Hg2 0.00009 -0.00033 -0.00004
Fr1 -0.00012 0.00004 0.00002
Fr2 -0.00007 -0.00004 -0.00040
Fr3 0.00001 -0.00005 -0.00014
Fr4 -0.00003 0.00004 0.00014
Fr5 0.00005 0.00004 0.00041
Fr6 0.00023 0.00017 -0.00004
Fr7 -0.00003 0.00005 0.00024
Fr8 0.00027 0.00025 -0.00015
Fr9 -0.00007 0.00002 0.00019
Fr10 -0.00021 -0.00049 -0.00025

Fr10 moved by -0.00746 -0.01301 0.00022; energy -174857.641881
Hg1 -0.00008 0.00040 -0.00004
Hg2 0.00005 -0.00040 -0.00009
Fr1 -0.00035 -0.00038 0.00003
Fr2 -0.00006 -0.00002 -0.00040
Fr3 0.00001 -0.00006 -0.00015
Fr4 -0.00003 0.00004 0.00015
Fr5 0.00005 0.00004 0.00041
Fr6 0.00023 0.00017 -0.00003
Fr7 -0.00003 0.00005 0.00025
Fr8 0.00026 0.00023 -0.00014
Fr9 -0.00033 -0.00042 0.00019
Fr10 0.00027 0.00035 -0.00026

Fr10 moved by 0.00023 0.00018 0.01500; energy -174857.641855
Hg1 -0.00010 0.00034 -0.00034
Hg2 0.00007 -0.00037 -0.00045
Fr1 -0.00021 -0.00015 0.00256
Fr2 -0.00007 -0.00004 -0.00065
Fr3 0.00001 -0.00005 -0.00013
Fr4 -0.00003 0.00004 0.00015
Fr5 0.00005 0.00004 0.00041
Fr6 0.00023 0.00017 -0.00006
Fr7 -0.00003 0.00005 0.00029
Fr8 0.00027 0.00024 -0.00016
Fr9 -0.00017 -0.00016 0.00307
Fr10 -0.00001 -0.00012 -0.00469

Fr10 moved by -0.00023 -0.00018 -0.01500; energy -174857.641846
Hg1 -0.00010 0.00035 0.00032
Hg2 0.00008 -0.00036 0.00032
Fr1 -0.00026 -0.00020 -0.00255
Fr2 -0.00006 -0.00003 -0.00014
Fr3 0.00001 -0.00005 -0.00018
Fr4 -0.00003 0.00004 0.00014
Fr5 0.00005 0.00004 0.00041
Fr6 0.00023 0.00017 -0.00001
Fr7 -0.00003 0.00005 0.00020
Fr8 0.00027 0.00024 -0.00012
Fr9 -0.00023 -0.00023 -0.00264
Fr10 0.00008 -0.00002 0.00418
```

The force constants are Φ(iα, jβ) = −ΔF(jβ)/Δu(iα), with the forces at rest taken off. In the first cell the force on Hg1 changes by -0.02849 eV/Å along its shift, so its spring that way is 0.02849/0.015 = 1.900 eV/Å² from this one sense. The two senses are averaged, and symmetry supplies the other atoms.

An exact Φ is symmetric, and each row sums to zero over the atoms, since moving the whole crystal costs nothing. The raw one is asymmetric by 0.00035 eV/Å² in root mean square and 0.0026 at most, and its sums miss zero by up to 0.0045. Both faults were taken out. That repair, weighted by the masses and applied to a mode's eigenvector, measures the mode's noise, which is taken as no less than the root-mean-square asymmetry divided by the mode's mean mass, weighted by the squared displacements. For the lowest mode its size is 2.53e-06 eV/Å²/amu, which is worth 521.47 × √2.53e-06 = 0.8 cm⁻¹. A mode whose frequency is under its own noise can't be told from zero.

Each site's own block of Φ gives the springs that hold it when all other atoms stand still, and the frequencies at which it would rattle alone:

| Site | Atoms | Principal springs (eV/Å²) | Lone frequencies (cm⁻¹) |
| --- | --- | --- | --- |
| Hg1 | 1 | 1.25 1.89 1.91 | 41 51 51 |
| Hg2 | 1 | 1.25 1.89 1.91 | 41 51 51 |
| Fr1 | 1 | 0.03 0.03 0.33 | 6 6 20 |
| Fr2 | 1 | 0.03 0.03 0.33 | 6 6 20 |
| Fr3 | 1 | 0.03 0.03 0.32 | 6 6 20 |
| Fr4 | 1 | 0.03 0.03 0.32 | 6 6 20 |
| Fr5 | 1 | 0.03 0.03 0.33 | 6 6 20 |
| Fr6 | 1 | 0.03 0.03 0.33 | 6 6 20 |
| Fr7 | 1 | 0.03 0.03 0.30 | 6 6 19 |
| Fr8 | 1 | 0.63 0.64 1.32 | 28 28 40 |
| Fr9 | 1 | 0.63 0.64 1.32 | 28 28 40 |
| Fr10 | 1 | 0.03 0.03 0.30 | 6 6 19 |

### The modes

Where an element has no stable isotope, one isotope's mass is used: Fr-223. Dividing Φ by the square roots of the two masses gives the dynamical matrix, whose eigenvalues are the squared frequencies. Three are the crystal's rigid translations, which leaves 33 optical modes. The matrix was first split by the point group's representations, so that each mode has a label however close two frequencies lie. By symmetry the optical modes are 33A, allowed in both Raman and infrared spectra.

For the highest mode the eigenvalue is 0.0158 eV/Å²/amu, and 521.47 × √0.0158 = 65.4 cm⁻¹. The number of atoms that take part is the inverse of the sum of the squares of their shares of the kinetic energy.

| Mode | cm⁻¹ | THz | Symmetry | Allowed in | Atoms taking part | Kinetic energy and motion |
| --- | --- | --- | --- | --- | --- | --- |
| 1 | 2.4 | 0.07 | A | Raman and infrared | 8.2 | Fr 81%, Hg 19% |
| 2 | 2.5 | 0.07 | A | Raman and infrared | 8.3 | Fr 80%, Hg 20% |
| 3 | 3.0 | 0.09 | A | Raman and infrared | 6.0 | Fr 100% |
| 4 | 3.1 | 0.09 | A | Raman and infrared | 6.0 | Fr 100% |
| 5 | 4.8 | 0.14 | A | Raman and infrared | 7.5 | Fr 91% |
| 6 | 4.9 | 0.15 | A | Raman and infrared | 7.5 | Fr 91% |
| 7 | 5.5 | 0.16 | A | Raman and infrared | 6.4 | Fr 100% |
| 8 | 5.6 | 0.17 | A | Raman and infrared | 6.1 | Fr 100% |
| 9 | 6.6 | 0.20 | A | Raman and infrared | 8.8 | Fr 78%, Hg 22% |
| 10 | 6.7 | 0.20 | A | Raman and infrared | 6.3 | Fr 96% |
| 11 | 6.9 | 0.21 | A | Raman and infrared | 6.2 | Fr 96% |
| 12 | 7.5 | 0.22 | A | Raman and infrared | 6.0 | Fr 100% |
| 13 | 7.7 | 0.23 | A | Raman and infrared | 6.0 | Fr 100% |
| 14 | 8.2 | 0.24 | A | Raman and infrared | 6.2 | Fr 100% |
| 15 | 8.3 | 0.25 | A | Raman and infrared | 6.2 | Fr 99% |
| 16 | 8.6 | 0.26 | A | Raman and infrared | 6.3 | Fr 99% |
| 17 | 8.7 | 0.26 | A | Raman and infrared | 6.8 | Fr 100% |
| 18 | 9.0 | 0.27 | A | Raman and infrared | 6.3 | Fr 100% |
| 19 | 13.7 | 0.41 | A | Raman and infrared | 8.0 | Fr 89% |
| 20 | 16.3 | 0.49 | A | Raman and infrared | 5.7 | Fr 100% |
| 21 | 20.6 | 0.62 | A | Raman and infrared | 6.6 | Fr 96% |
| 22 | 23.8 | 0.71 | A | Raman and infrared | 6.0 | Fr 100% |
| 23 | 26.9 | 0.81 | A | Raman and infrared | 2.0 | Fr 100% |
| 24 | 27.0 | 0.81 | A | Raman and infrared | 2.0 | Fr 100% |
| 25 | 27.1 | 0.81 | A | Raman and infrared | 5.9 | Fr 99% |
| 26 | 28.9 | 0.87 | A | Raman and infrared | 5.8 | Fr 100% |
| 27 | 41.1 | 1.23 | A | Raman and infrared | 4.0 | Hg 52%, Fr 48% |
| 28 | 41.3 | 1.24 | A | Raman and infrared | 4.0 | Hg 52%, Fr 48% |
| 29 | 44.3 | 1.33 | A | Raman and infrared | 2.1 | Fr 100% |
| 30 | 47.5 | 1.42 | A | Raman and infrared | 2.0 | Hg 100% |
| 31 | 48.8 | 1.46 | A | Raman and infrared | 4.1 | Fr 54%, Hg 46% |
| 32 | 65.1 | 1.95 | A | Raman and infrared | 2.0 | Hg 100% |
| 33 | 65.4 | 1.96 | A | Raman and infrared | 2.0 | Hg 100% |

The eigenvectors of the lowest and highest modes follow, weighted by mass and of unit length, with one partner of any degenerate set:

| Atom | 2 cm⁻¹ (A) | 2 cm⁻¹ (A) | 3 cm⁻¹ (A) | 65 cm⁻¹ (A) | 65 cm⁻¹ (A) |
| --- | --- | --- | --- | --- | --- |
| Hg1 | -0.250 -0.186 0.002 | 0.187 -0.253 -0.001 | -0.001 0.000 0.001 | -0.478 0.521 0.000 | -0.521 -0.478 0.011 |
| Hg2 | -0.250 -0.187 0.002 | 0.187 -0.253 -0.001 | 0.000 0.000 0.001 | 0.478 -0.521 0.000 | 0.521 0.478 -0.010 |
| Fr1 | 0.054 0.041 0.000 | -0.044 0.062 0.002 | 0.359 0.282 -0.005 | 0.000 0.000 0.000 | 0.000 0.000 0.000 |
| Fr2 | 0.233 0.173 -0.002 | -0.174 0.235 0.002 | 0.334 0.259 -0.005 | 0.000 0.000 0.000 | 0.000 0.000 0.000 |
| Fr3 | 0.342 0.252 -0.003 | -0.250 0.335 0.001 | 0.137 0.105 -0.002 | 0.000 0.000 0.000 | 0.000 0.000 0.000 |
| Fr4 | 0.342 0.253 -0.004 | -0.250 0.335 0.000 | -0.135 -0.104 0.001 | 0.000 0.000 0.000 | 0.000 0.000 0.000 |
| Fr5 | 0.234 0.175 -0.003 | -0.175 0.236 -0.001 | -0.333 -0.259 0.004 | 0.000 0.000 0.000 | 0.000 0.000 0.000 |
| Fr6 | 0.054 0.043 -0.001 | -0.046 0.063 0.000 | -0.360 -0.282 0.004 | 0.000 0.000 0.000 | 0.000 0.000 0.000 |
| Fr7 | -0.130 -0.095 0.001 | 0.095 -0.127 0.000 | -0.227 -0.179 0.003 | 0.001 -0.001 0.000 | 0.001 0.001 0.000 |
| Fr8 | -0.262 -0.195 0.002 | 0.196 -0.265 -0.001 | -0.007 -0.005 0.001 | 0.000 0.000 -0.001 | 0.000 0.000 -0.002 |
| Fr9 | -0.262 -0.195 0.002 | 0.196 -0.265 -0.001 | 0.006 0.005 0.001 | 0.000 0.000 0.001 | 0.000 0.000 0.002 |
| Fr10 | -0.130 -0.097 0.002 | 0.097 -0.128 0.000 | 0.225 0.179 -0.003 | -0.001 0.001 0.000 | -0.001 -0.001 0.000 |

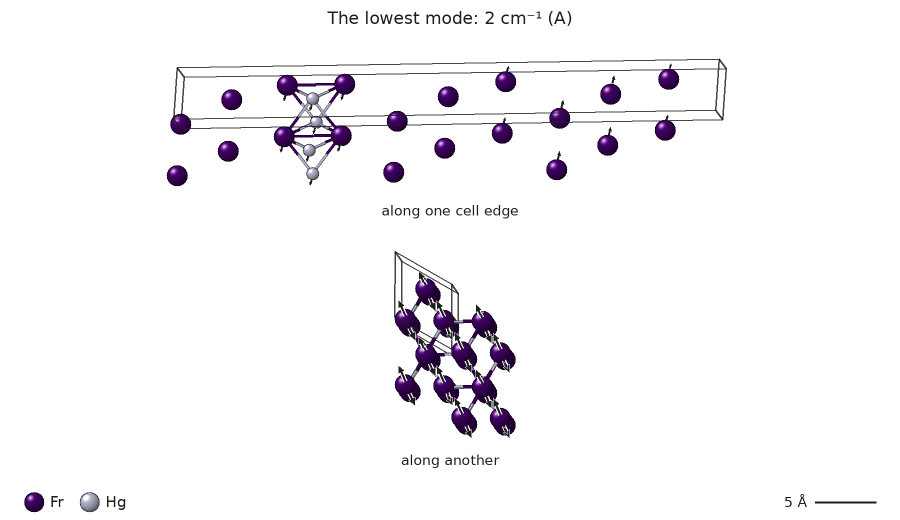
The lowest mode of polymorph S95 of Fr5Hg, at 2 cm⁻¹ (A). Its kinetic energy and motion: Fr 81%, Hg 19%. The arrows give the atoms' displacements, much enlarged and seen along two edges of the cell. Those under 15% of the largest are left out.

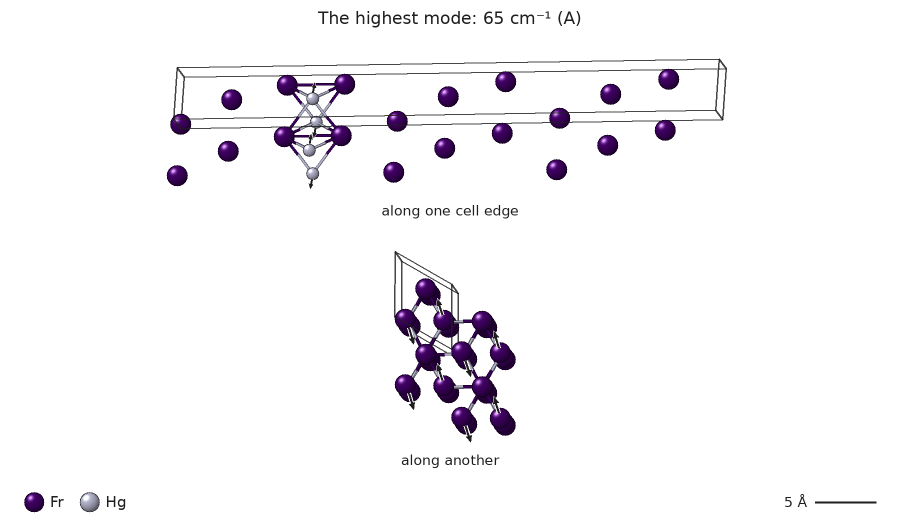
The highest mode of polymorph S95 of Fr5Hg, at 65 cm⁻¹ (A). Its kinetic energy and motion: Hg 100%. The arrows give the atoms' displacements, much enlarged and seen along two edges of the cell. Those under 15% of the largest are left out.

### Convergence and error bars

To test the settings, a mode was frozen in, by 0.03 Å for the atom that moves most, in both senses. The table has its normal coordinate Q in Å √amu, and the returned forces projected on it, in eV/(Å √amu). The frequency is 521.47 times the root of (F₋ − F₊)/2Q.

| Mode | k-mesh | Cutoff (eV) | Q | F₊ | F₋ | cm⁻¹ |
| --- | --- | --- | --- | --- | --- | --- |
| 2 cm⁻¹ (A) | 8×8×1 | 500 | 1.05403 | -0.000020 | 0.000024 | 2.39 |
| 2 cm⁻¹ (A) | 11×11×2 | 500 | 1.05403 | -0.000021 | 0.000024 | 2.41 |
| 2 cm⁻¹ (A) | 8×8×1 | 650 | 1.05403 | -0.000020 | 0.000024 | 2.39 |
| 65 cm⁻¹ (A) | 8×8×1 | 500 | 0.60089 | -0.009014 | 0.010061 | 65.70 |
| 65 cm⁻¹ (A) | 11×11×2 | 500 | 0.60089 | -0.009001 | 0.010200 | 65.92 |
| 65 cm⁻¹ (A) | 8×8×1 | 650 | 0.60089 | -0.008998 | 0.010048 | 65.65 |

So the mode at 2 cm⁻¹ (A) moves by 0.02 for the finer mesh, 0.00 for the higher cutoff, 0.00 for freezing the mode in place of single atoms and 0.14 for the noise in the force constants, which add in quadrature to ±0.2 cm⁻¹.

So the mode at 65 cm⁻¹ (A) moves by 0.22 for the finer mesh, 0.05 for the higher cutoff, 0.25 for freezing the mode in place of single atoms and 0.02 for the noise in the force constants, which add in quadrature to ±0.4 cm⁻¹.

The error bars are numerical, and rounded up. They leave out the functional's own error, which is usually the larger, and all effects of temperature.

### Against the learned potential

The search kept no frequencies for this cell, so they can't be compared.


```
Our DFT code, r²SCAN+rVV10, a relaxation of the cell and the atoms: 12 atoms (P1 at rest), 8×8×1 k-points, 500 eV, 120 s on one NVIDIA H100 GPU
Our DFT code, r²SCAN+rVV10, the forces and stress at rest: 12 atoms (P1 at rest), 8×8×1 k-points, 500 eV, 27 s on one NVIDIA H100 GPU
Our DFT code, r²SCAN+rVV10, the forces of a displaced cell: 12 atoms (P1 at rest), 8×8×1 k-points, 500 eV, 28 s (median of 72 runs) on one NVIDIA H100 GPU
Our DFT code, r²SCAN+rVV10, the forces of a frozen mode: 12 atoms (P1 at rest), 8×8×1 k-points, 500 eV, 32 s (median of 4 runs) on one NVIDIA H100 GPU
Our DFT code, r²SCAN+rVV10, the forces of a frozen mode: 12 atoms (P1 at rest), 11×11×2 k-points, 500 eV, 72 s (median of 4 runs) on one NVIDIA H100 GPU
Our DFT code, r²SCAN+rVV10, the forces of a frozen mode: 12 atoms (P1 at rest), 8×8×1 k-points, 650 eV, 43 s (median of 4 runs) on one NVIDIA H100 GPU
```

### Limits

Only Γ was calculated, so these modes say nothing of distortions that enlarge the cell. They are harmonic, at 0 K.

## Thermal conductivity of the lattice of polymorph S95

The potential here is PET-MAD (pet-mad-s v1.6.0), an open one that learned r²SCAN and covers these elements. It has no spin–orbit coupling, and no bar covers that. Fr is given a mass of 223.02, and the heat and damage of radioactive decay are left out.

Phonons carry heat in two ways. Each mode travels as a particle until it is scattered, which gives κ = Σ c·v·v·τ/V from its heat capacity c, group velocity v and lifetime τ. Where branches lie closer together than their widths, heat also passes between them like a wave. That second part, the coherence, comes from the terms of the Green–Kubo formula that join two different branches at one wave vector, each weighted by a Lorentzian of their difference in frequency with the sum of their widths. It is negligible in simple crystals, but its share grows with temperature, and it can dominate in large or soft cells. Both need the modes' widths, and so the cubic part of the energy.

### Polymorph S95

The structure (12 atoms in the primitive cell) is at rest in the potential, and its harmonic constants come from a supercell of 144 atoms.

#### How anharmonic it is

Six supercells were drawn at each temperature from the harmonic phonons' own distribution of displacements, with zero-point motion and without modes under 0.3 THz. The measure is the rms of the force that the harmonic constants miss, over the rms of the whole force. Perturbation theory is taken here to be rough where that passes 0.4.

| T (K) | All atoms | Hg | Fr |
| --- | --- | --- | --- |
| 100 | 0.611 | 0.532 | 0.647 |
| 300 | 0.871 | 0.737 | 1.003 |
| 600 | 0.941 | 0.890 | 1.101 |

#### Third-order force constants

Each atom of the primitive cell was moved by ±0.03 Å along each axis, together with each atom within 6.91 Å of it, in a supercell of 108 atoms. That took 7,200 supercells. From the force F on a third atom, Φ = −[F(+,+) − F(+,−) − F(−,+) + F(−,−)]/(4h²), where h is the step. The constants were kept for the 2,160 ordered sets of three atoms, the first in the primitive cell, that all lie within that range of one another. They should not depend on the order of the three, and averaging over the orders changed them by 1.48%. They should also sum to zero over any one atom, since moving the whole crystal costs nothing. The cut-off breaks that rule slightly, and restoring it changed them by 7.69%.

#### Widths

A mode decays into two others, or merges with one, at a rate given by the golden rule, and its width is that rate over 2π. The sum runs over a mesh of 1200 wave vectors, of which 602 are distinct, with tetrahedra for the conservation of energy. Natural isotopes add a width that doesn't depend on temperature. Widths here are full widths in THz, and a lifetime is τ = 1/(2π × width). These are the optical modes at Γ. The rule fails for a mode that is wider than its frequency, and overstates the isotopes' width in a flat branch.

| Mode | THz | Width at 100 K | 300 K | 600 K | From isotopes | Lifetime at 300 K (ps) |
| --- | --- | --- | --- | --- | --- | --- |
| 4 | 0.21 | 0.0037 | 0.0113 | 0.0227 | 0.0000 | 14.0 |
| 5 | 0.25 | 0.0095 | 0.0289 | 0.0580 | 0.0000 | 5.50 |
| 6 | 0.27 | 0.0046 | 0.0139 | 0.0278 | 0.0000 | 11.5 |
| 7 | 0.31 | 0.0168 | 0.0525 | 0.1054 | 0.0000 | 3.03 |
| 8 | 0.37 | 0.0250 | 0.0762 | 0.1527 | 0.0000 | 2.09 |
| 9 | 0.44 | 0.0101 | 0.0308 | 0.0616 | 0.0000 | 5.17 |
| 10 | 0.47 | 0.0257 | 0.0789 | 0.1582 | 0.0000 | 2.02 |
| 11 | 0.48 | 0.0087 | 0.0265 | 0.0531 | 0.0000 | 6.00 |
| 12 | 0.55 | 0.0508 | 0.1592 | 0.3196 | 0.0000 | 1.000 |
| 13 | 0.62 | 0.0309 | 0.0948 | 0.1901 | 0.0000 | 1.68 |
| 14 | 0.63 | 0.0116 | 0.0351 | 0.0702 | 0.0000 | 4.54 |
| 15 | 0.64 | 0.0129 | 0.0392 | 0.0785 | 0.0000 | 4.06 |
| 16 | 0.73 | 0.0092 | 0.0277 | 0.0555 | 0.0000 | 5.74 |
| 17 | 0.73 | 0.0477 | 0.1452 | 0.2907 | 0.0000 | 1.10 |
| 18 | 0.75 | 0.0254 | 0.0772 | 0.1545 | 0.0000 | 2.06 |
| 19 | 0.81 | 0.0423 | 0.1299 | 0.2605 | 0.0000 | 1.22 |
| 20 | 0.86 | 0.0598 | 0.1829 | 0.3665 | 0.0000 | 0.870 |
| 21 | 0.92 | 0.0553 | 0.1684 | 0.3373 | 0.0000 | 0.945 |
| 22 | 0.96 | 0.0573 | 0.1748 | 0.3501 | 0.0000 | 0.911 |
| 23 | 0.98 | 0.0863 | 0.2646 | 0.5304 | 0.0000 | 0.601 |
| 24 | 1.02 | 0.0612 | 0.1855 | 0.3714 | 0.0000 | 0.858 |
| 25 | 1.05 | 0.2973 | 0.8918 | overdamped | 0.0001 | 0.178 |
| 26 | 1.07 | 0.1488 | 0.4525 | 0.9063 | 0.0000 | 0.352 |
| 27 | 1.19 | 0.0343 | 0.1032 | 0.2065 | 0.0001 | 1.54 |
| 28 | 1.20 | 0.0463 | 0.1400 | 0.2801 | 0.0001 | 1.14 |
| 29 | 1.27 | 0.0166 | 0.0497 | 0.0994 | 0.0001 | 3.20 |
| 30 | 1.38 | 0.2237 | 0.6682 | 1.3358 | 0.0004 | 0.238 |
| 31 | 1.39 | 0.2290 | 0.6938 | 1.3888 | 0.0000 | 0.229 |
| 32 | 1.57 | 0.3145 | 0.9530 | overdamped | 0.0000 | 0.167 |
| 33 | 1.79 | 0.2782 | 0.8343 | 1.6686 | 0.0000 | 0.191 |
| 34 | 2.03 | 0.3076 | 0.9139 | 1.8262 | 0.0000 | 0.174 |
| 35 | 2.26 | 0.3782 | 1.1162 | 2.2289 | 0.0000 | 0.143 |
| 36 | 2.43 | 0.4819 | 1.4181 | overdamped | 0.0000 | 0.112 |

Over the whole mesh at 300 K, with the branches numbered by frequency and the means weighted by heat capacity:

| Branch | Mean THz | Heat capacity (kJ/(m³ K)) | Mean speed (km/s) | Mean width (THz) | Particle conductivity (mW/(m K)) |
| --- | --- | --- | --- | --- | --- |
| 1 | 0.23 | 10.3 | 0.360 | 0.1049 | 1.3 |
| 2 | 0.29 | 10.7 | 0.403 | 0.1123 | 1.6 |
| 3 | 0.34 | 10.9 | 0.415 | 0.1205 | 2.2 |
| 4 | 0.38 | 10.9 | 0.414 | 0.1303 | 2.0 |
| 5 | 0.41 | 10.9 | 0.445 | 0.1475 | 1.8 |
| 6 | 0.44 | 10.9 | 0.453 | 0.1427 | 1.9 |
| 7 | 0.47 | 10.9 | 0.463 | 0.1508 | 1.8 |
| 8 | 0.51 | 10.9 | 0.503 | 0.1562 | 1.8 |
| 9 | 0.54 | 10.9 | 0.503 | 0.1661 | 1.6 |
| 10 | 0.58 | 10.9 | 0.513 | 0.1777 | 1.5 |
| 11 | 0.61 | 10.9 | 0.516 | 0.1797 | 1.5 |
| 12 | 0.64 | 10.9 | 0.483 | 0.1946 | 1.3 |
| 13 | 0.68 | 10.9 | 0.466 | 0.1830 | 1.3 |
| 14 | 0.71 | 10.9 | 0.408 | 0.1996 | 1.0 |
| 15 | 0.74 | 10.9 | 0.345 | 0.2175 | 0.6 |
| 16 | 0.77 | 10.9 | 0.355 | 0.2130 | 0.6 |
| 17 | 0.80 | 10.9 | 0.319 | 0.2391 | 0.5 |
| 18 | 0.83 | 10.9 | 0.272 | 0.2582 | 0.3 |
| 19 | 0.87 | 10.9 | 0.220 | 0.2520 | 0.2 |
| 20 | 0.91 | 10.9 | 0.254 | 0.2630 | 0.3 |
| 21 | 0.95 | 10.9 | 0.260 | 0.3431 | 0.2 |
| 22 | 1.00 | 10.9 | 0.263 | 0.3530 | 0.2 |
| 23 | 1.04 | 10.8 | 0.272 | 0.3284 | 0.2 |
| 24 | 1.09 | 10.8 | 0.353 | 0.3414 | 0.4 |
| 25 | 1.14 | 10.8 | 0.418 | 0.3776 | 0.5 |
| 26 | 1.20 | 10.8 | 0.364 | 0.3731 | 0.3 |
| 27 | 1.25 | 10.8 | 0.264 | 0.3909 | 0.2 |
| 28 | 1.32 | 10.8 | 0.303 | 0.4578 | 0.2 |
| 29 | 1.39 | 10.8 | 0.357 | 0.4779 | 0.2 |
| 30 | 1.47 | 10.8 | 0.336 | 0.5526 | 0.2 |
| 31 | 1.55 | 10.8 | 0.567 | 0.6507 | 0.4 |
| 32 | 1.69 | 10.8 | 0.667 | 0.6791 | 0.5 |
| 33 | 1.81 | 10.8 | 0.410 | 0.7017 | 0.2 |
| 34 | 2.00 | 10.8 | 0.115 | 0.8685 | 0.0 |
| 35 | 2.19 | 10.8 | 0.112 | 1.0372 | 0.0 |
| 36 | 2.32 | 10.8 | 0.164 | 1.1013 | 0.0 |

The heat capacity comes to 0.390 MJ/(m³ K), and the last column to 0.0290 W/(m K). The mean mode moves at 0.37 km/s and has a width of 0.35 THz, against a mean spacing between branches of 2.43/36 = 0.067 THz. Weighted by the particle conductivity, the median speed is 0.76 km/s, the median lifetime 1.6 ps and the median mean free path 1.1 nm.

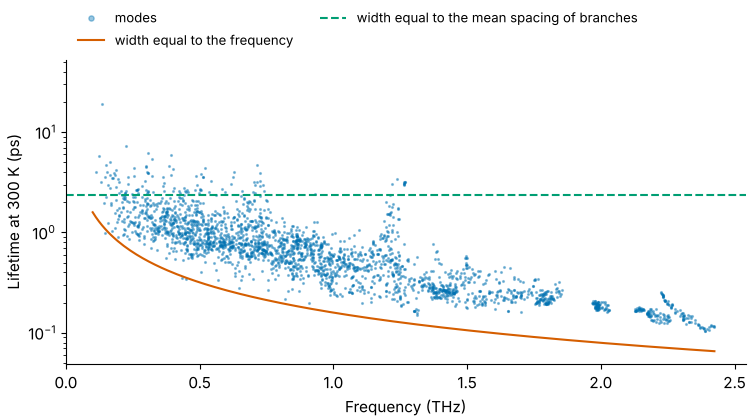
The lifetimes at 300 K of 2,500 modes of S95, picked at random from the mesh's distinct wave vectors. Modes below the dashed line overlap their neighbours, as do some above it where branches crowd. Below the solid line a mode would hardly oscillate, and 3 of those drawn lie there.

#### The conductivity

Conductivities are in W/(m K). x, y and z are the Cartesian axes in which the conventional cell's unit vectors are a = (1.000, 0.002, −0.009), b = (0.026, 1.000, −0.005), c = (0.004, 0.073, 0.997).

| T (K) | xx | yy | zz | yz | xz | xy | Mean as particles | Mean between branches | Mean in total | Width ÷ frequency, capped at 100%, mean by heat capacity |
| --- | --- | --- | --- | --- | --- | --- | --- | --- | --- | --- |
| 50 | 0.165 | 0.154 | 0.507 | 0.033 | −0.057 | −0.020 | 0.177 | 0.099 | 0.275 | 5.5% |
| 100 | 0.117 | 0.100 | 0.358 | 0.037 | −0.061 | −0.021 | 0.087 | 0.104 | 0.192 | 11.3% |
| 150 | 0.094 | 0.079 | 0.289 | 0.033 | −0.055 | −0.018 | 0.058 | 0.096 | 0.154 | 17.0% |
| 200 | 0.080 | 0.066 | 0.246 | 0.029 | −0.049 | −0.016 | 0.044 | 0.087 | 0.131 | 22.7% |
| 300 | 0.063 | 0.052 | 0.193 | 0.024 | −0.039 | −0.013 | 0.029 | 0.074 | 0.103 | 34.1% |
| 400 | 0.053 | 0.043 | 0.162 | 0.020 | −0.033 | −0.011 | 0.022 | 0.064 | 0.086 | 45.4% |
| 500 | 0.046 | 0.037 | 0.140 | 0.018 | −0.029 | −0.009 | 0.017 | 0.057 | 0.074 | 56.3% |
| 600 | 0.040 | 0.033 | 0.124 | 0.016 | −0.026 | −0.008 | 0.015 | 0.051 | 0.066 | 66.3% |
| 750 | 0.035 | 0.028 | 0.106 | 0.014 | −0.022 | −0.007 | 0.012 | 0.045 | 0.056 | 78.0% |
| 900 | 0.030 | 0.025 | 0.093 | 0.012 | −0.020 | −0.006 | 0.010 | 0.040 | 0.049 | 85.4% |

At 300 K the principal values are 0.0431, 0.0558 and 0.209, and the terms between branches give 72% of the mean. From 300 to 600 K the mean goes as T to the power −0.64, where particles with a classical heat capacity would give −1. The value at 50 K hangs on few modes, and is the least sure.

With the heat capacity C, the mean conductivity gives the diffusivity κ/C, which sets how fast a change of temperature spreads, and the effusivity √(κC), which sets how much heat a surface takes up.

| T (K) | κ (W/(m K)) | C (MJ/(m³ K)) | Diffusivity (mm²/s) | Effusivity (W √s/(m² K)) |
| --- | --- | --- | --- | --- |
| 100 | 0.192 | 0.382 | 0.502 | 270 |
| 300 | 0.103 | 0.390 | 0.263 | 200 |
| 600 | 0.0659 | 0.391 | 0.169 | 160 |

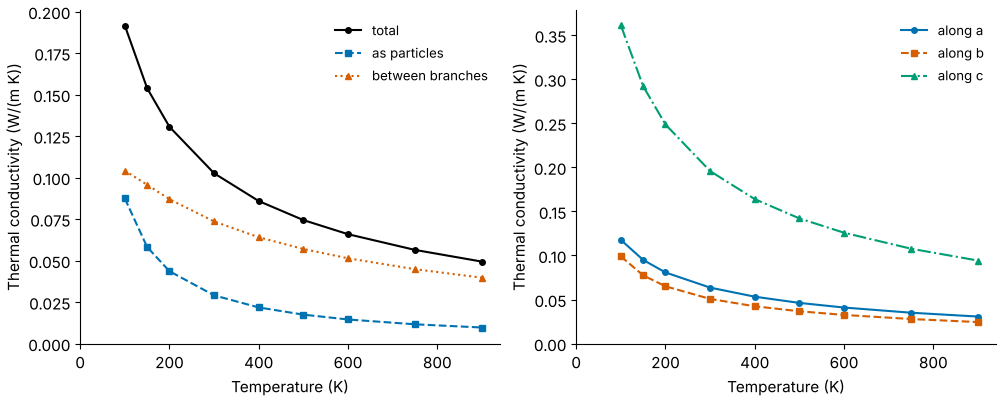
The lattice's thermal conductivity of S95, from the first run (on a mesh, with Lorentzian lines), as the mean over directions with its two parts (left), and in total along the conventional cell's axes (right).

#### Which phonons carry it

| Frequency (THz) | Particle conductivity at 300 K (mW/(m K)) |
| --- | --- |
| 0.00 to 0.12 | 0.5 |
| 0.12 to 0.24 | 4.3 |
| 0.24 to 0.36 | 4.6 |
| 0.36 to 0.49 | 4.8 |
| 0.49 to 0.61 | 4.9 |
| 0.61 to 0.73 | 4.0 |
| 0.73 to 0.85 | 1.6 |
| 0.85 to 0.97 | 0.8 |
| 0.97 to 1.09 | 0.8 |
| 1.09 to 1.21 | 0.8 |
| 1.21 to 1.34 | 0.4 |
| 1.34 to 1.46 | 0.3 |
| 1.46 to 1.58 | 0.4 |
| 1.58 to 1.70 | 0.5 |
| 1.70 to 1.82 | 0.4 |
| 1.82 to 1.94 | 0.1 |
| 1.94 to 2.06 | 0.0 |
| 2.06 to 2.19 | 0.0 |
| 2.19 to 2.31 | 0.0 |
| 2.31 to 2.43 | 0.0 |

| Mean free path up to (nm) | Share of the particle conductivity |
| --- | --- |
| 0.060 | 0.4% |
| 0.12 | 1.9% |
| 0.24 | 8.1% |
| 0.48 | 23.7% |
| 0.96 | 45.9% |
| 1.9 | 68.1% |
| 3.9 | 84.4% |
| 7.7 | 92.7% |
| 15 | 96.3% |

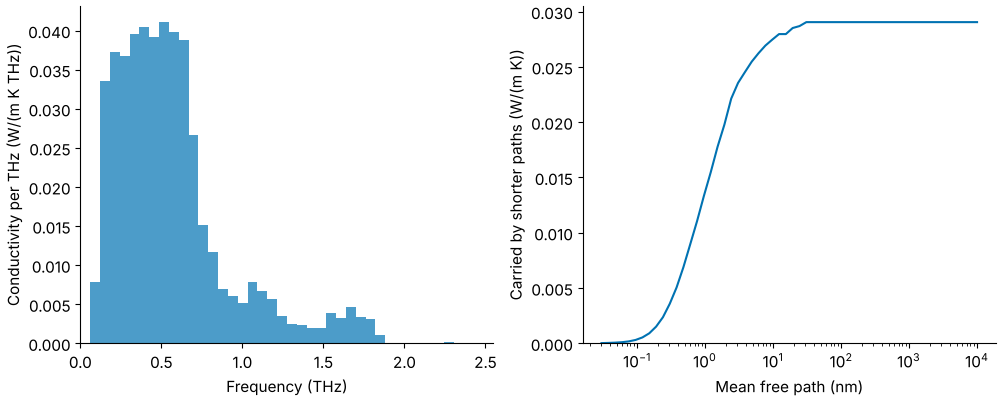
Which phonons of S95 carry the particle part of the conductivity at 300 K, by frequency (left) and accumulated over mean free path (right). Half of it comes from under 0.5 THz, and half from paths shorter than 1.1 nm.

Walls a distance L apart add a rate of about v/L to each mode. This is the mean conductivity with them, taking the terms between branches as unchanged, beside that of an isotopically pure crystal.

| T (K) | Large crystal | L = 10 nm | L = 30 nm | L = 100 nm | L = 1,000 nm | No isotopes |
| --- | --- | --- | --- | --- | --- | --- |
| 100 | 0.192 | 0.165 | 0.178 | 0.186 | 0.191 | 0.192 |
| 300 | 0.103 | 0.0982 | 0.101 | 0.102 | 0.103 | 0.103 |
| 600 | 0.0659 | 0.0646 | 0.0654 | 0.0657 | 0.0659 | 0.0659 |

#### Convergence

At 300 K, as means over directions in W/(m K):

| Run | Wave vectors | Range of the constants (Å) | As particles | Between branches | Total |
| --- | --- | --- | --- | --- | --- |
| Main | 1200 | 6.91 | 0.029 | 0.074 | 0.103 |
| Coarser mesh | 225 | 6.91 | 0.026 | 0.076 | 0.102 |
| Coarser mesh and shorter range | 225 | 5.66 | 0.047 | 0.089 | 0.136 |

The potential was tested against r²SCAN+rVV10 in a cell of 24 atoms of S95, at rest and with every atom moved at random by about 0.06 Å along each axis, one way and then the opposite way. The part of the forces that changes sign is harmonic, and the part that keeps its sign is anharmonic.

| Part | DFT's rms force (eV/Å) | The potential's over DFT's, by least squares | Rms miss |
| --- | --- | --- | --- |
| Harmonic | 0.0555 | 0.70 | 46% |
| Anharmonic | 0.0139 | 0.81 | 79% |

The runs' differences give an error bar on the mean at 300 K. Where the finer mesh gives more, what a mesh misses is taken to go as its spacing. The particle part goes as the harmonic constants to the power 3.5, over the square of the cubic ones, and the coherence roughly as the root of the harmonic ones. Scaling each set to match DFT's forces gives the last two rows.

| Source | Arithmetic | Change (W/(m K)) |
| --- | --- | --- |
| Mesh, carried on to an endless one | (0.103 − 0.102)/(∛(1200/225) − 1) | 0.001 |
| Range of the constants | 0.136 − 0.102 | 0.034 |
| The potential against DFT, in the particle part | 0.029 × (0.81²/0.70^3.5 − 1) | 0.037 |
| The potential against DFT, in the coherence | 0.074 × (1/√0.70 − 1) | 0.014 |

The root of the sum of their squares is 0.052 W/(m K).

A finite mesh misses the longest sound waves, and relaxation times treat collisions that keep the crystal momentum as if they resisted the flow. Both tend to make the value too low, and leaving out four-phonon scattering and defects makes it too high.

### The polymorph's values

At 300 K the mean is 0.10 ± 0.05 W/(m K). That bar is the mean's alone, and covers the mesh and the range of the third-order constants, and the potential's difference from DFT. It doesn't cover the harmonic supercell's size, four-phonon scattering, the shift of frequencies with temperature or defects, which may matter more.

At 300 K S95 conducts 0.0635, 0.0507 and 0.196 W/(m K) along its conventional axes a, b and c. Half of its particle part comes from mean free paths under 1.1 nm, and grains of 30 nm would bring the mean down to 0.101 W/(m K).

In S95 a shorter range for the third-order constants changes the value by 33%, so it isn't converged in that range. In S95 the modes' widths at 300 K average 34% of their frequencies, counting none as over 100%, and modes wider than their frequency hold 0.1% of the heat capacity. The theory takes the widths to be small, so the value is far rougher than its bar. This is the lattice's part alone. If it is a metal, as in the DFT that relaxed it, the electrons carry heat too and scatter the phonons, and both are left out. For these phonons DFT's structure of S95 was relaxed afresh in PET-MAD, which changed it by 13.4% in volume and up to 0.50 Å in an atom's place. The phonons are those of the result, which can differ from the search's structure too. In S95 61% of the rms force at 100 K isn't harmonic, so its values at that temperature and above are rough. The values are for a perfect crystal, and assume that the phase survives at each temperature.



## Local structure and the atoms' vibrations of polymorph S95

The potential here is PET-MAD (pet-mad-s v1.6.0), an open one that learned r²SCAN and covers these elements. It has no spin–orbit coupling, and no bar covers that. Fr is given a mass of 223.02, and the heat and damage of radioactive decay are left out.

Total scattering and X-ray absorption fine structure see distances between atoms, blurred by vibration. Neighbours tend to move together, so the blur is less than their separate motions would give. For two atoms joined by the unit vector d, the mean square relative displacement is σ² = d·U₁·d + d·U₂·d − 2⟨(d·u₁)(d·u₂)⟩, where U is an atom's own mean square displacement and the last term is summed over all the phonons with their phases.

### Polymorph S95

The phonons are PET-MAD's, from a supercell of 144 atoms and a mesh of 24×24×2 wave vectors. Distances are those of its static structure, with no thermal expansion.

#### Near contacts

Each row is a set of contacts that symmetry makes equal, in the first shell of its two elements. Two elements are listed if their shortest distance is within 1.25 times the larger of their nearest-neighbour distances. A shell ends at the widest gap in their distances that begins within 1.35 times the shortest. σ² is in Å². The last column is the share of the two atoms' separate motion at 300 K that their moving together removes.

| Pair | Length (Å) | In the primitive cell | σ² at 20 K | σ² at 100 K | σ² at 200 K | σ² at 300 K | σ² at 450 K | σ² at 600 K | Correlation |
| --- | --- | --- | --- | --- | --- | --- | --- | --- | --- |
| Hg–Hg | 3.095 | 1 | 0.0048 | 0.0155 | 0.0304 | 0.0454 | 0.0680 | 0.0906 | 50% |
| Hg–Hg | 3.195 | 1 | 0.0076 | 0.0293 | 0.0580 | 0.0868 | 0.1300 | 0.1733 | 27% |
| Hg–Hg | 3.202 | 1 | 0.0077 | 0.0299 | 0.0592 | 0.0886 | 0.1327 | 0.1769 | 25% |
| Fr–Hg | 3.860 | 1 | 0.0046 | 0.0150 | 0.0294 | 0.0439 | 0.0657 | 0.0875 | 56% |
| Fr–Hg | 3.871 | 1 | 0.0045 | 0.0148 | 0.0290 | 0.0434 | 0.0650 | 0.0866 | 51% |
| Fr–Hg | 3.877 | 1 | 0.0045 | 0.0144 | 0.0283 | 0.0423 | 0.0634 | 0.0845 | 50% |
| Fr–Hg | 3.894 | 1 | 0.0048 | 0.0162 | 0.0319 | 0.0477 | 0.0715 | 0.0952 | 54% |
| Fr–Hg | 3.906 | 1 | 0.0052 | 0.0179 | 0.0353 | 0.0528 | 0.0791 | 0.1054 | 54% |
| Fr–Hg | 3.919 | 1 | 0.0053 | 0.0183 | 0.0360 | 0.0538 | 0.0806 | 0.1074 | 52% |
| Fr–Hg | 3.919 | 1 | 0.0053 | 0.0182 | 0.0359 | 0.0537 | 0.0804 | 0.1071 | 52% |
| Fr–Hg | 3.935 | 1 | 0.0054 | 0.0188 | 0.0370 | 0.0554 | 0.0830 | 0.1106 | 53% |
| Fr–Hg | 3.936 | 1 | 0.0053 | 0.0183 | 0.0361 | 0.0540 | 0.0809 | 0.1078 | 50% |
| Fr–Hg | 3.938 | 1 | 0.0054 | 0.0191 | 0.0377 | 0.0563 | 0.0844 | 0.1124 | 53% |
| Fr–Hg | 3.944 | 1 | 0.0054 | 0.0188 | 0.0370 | 0.0553 | 0.0829 | 0.1104 | 51% |
| Fr–Hg | 3.950 | 1 | 0.0055 | 0.0195 | 0.0385 | 0.0576 | 0.0863 | 0.1151 | 52% |
| Fr–Fr | 4.601 | 1 | 0.0047 | 0.0163 | 0.0321 | 0.0480 | 0.0719 | 0.0958 | 33% |

Where a shell is narrow, a measurement sees its thermal σ² and the static variance of its lengths added together. By kind, and split at any gap of over 0.2 Å, these are:

| Pair | Contacts in the primitive cell | Mean length (Å) | Static variance (Å²) | Thermal σ² at 20 K (Å²) | At 300 K | Range of lengths (Å) | Range of σ² at 300 K |
| --- | --- | --- | --- | --- | --- | --- | --- |
| Hg–Hg | 3 | 3.164 | 0.0024 | 0.0067 | 0.0736 | 3.095 to 3.202 | 0.0454 to 0.0886 |
| Fr–Hg | 12 | 3.912 | 0.0009 | 0.0051 | 0.0514 | 3.860 to 3.950 | 0.0423 to 0.0576 |
| Fr–Fr | 1 | 4.601 | 0.0000 | 0.0047 | 0.0480 | 4.601 to 4.601 | 0.0480 to 0.0480 |

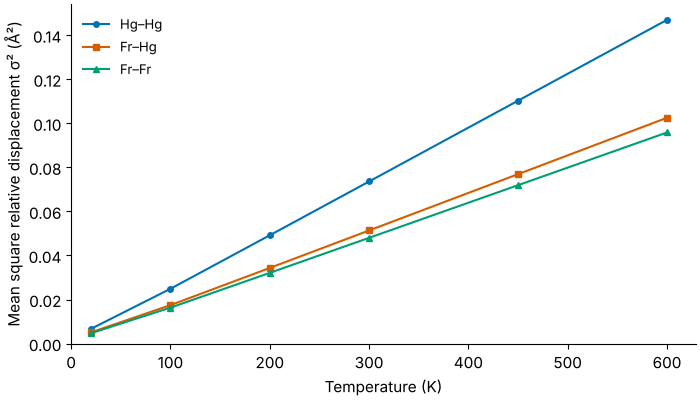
The mean σ² of each kind of near contact in S95. A stiff bond has a small value that rises slowly.

#### Pair distribution

Every pair within 13.5 Å adds a Gaussian of variance σ² at its distance. With ρᵢⱼ(r) the pairs of two elements per Å and per atom, each counted from both of its atoms, ρ the atoms per Å³ and w an element's weight, G(r) = Σ wᵢ·wⱼ·ρᵢⱼ(r)/(⟨w⟩²·r) − 4πr·ρ. Here ρ = 1/105.798. For X-rays w is taken as the atomic number. At 300 K, in 1/Å²:

| r (Å) | X-rays |
| --- | --- |
| 1.20 | −0.14 |
| 1.30 | −0.15 |
| 1.40 | −0.17 |
| 1.50 | −0.18 |
| 1.60 | −0.19 |
| 1.70 | −0.20 |
| 1.80 | −0.21 |
| 1.90 | −0.23 |
| 2.00 | −0.24 |
| 2.10 | −0.25 |
| 2.20 | −0.26 |
| 2.30 | −0.27 |
| 2.40 | −0.28 |
| 2.50 | −0.29 |
| 2.60 | −0.28 |
| 2.70 | −0.27 |
| 2.80 | −0.24 |
| 2.90 | −0.20 |
| 3.00 | −0.17 |
| 3.10 | −0.16 |
| 3.20 | −0.18 |
| 3.30 | −0.20 |
| 3.40 | −0.21 |
| 3.50 | −0.15 |
| 3.60 | −0.02 |
| 3.70 | 0.17 |
| 3.80 | 0.34 |
| 3.90 | 0.40 |
| 4.00 | 0.30 |
| 4.10 | 0.10 |
| 4.20 | −0.11 |
| 4.30 | −0.27 |
| 4.40 | −0.34 |
| 4.50 | −0.35 |
| 4.60 | −0.33 |
| 4.70 | −0.29 |
| 4.80 | −0.23 |
| 4.90 | −0.14 |
| 5.00 | 0.00 |
| 5.10 | 0.18 |
| 5.20 | 0.40 |
| 5.30 | 0.67 |
| 5.40 | 0.92 |
| 5.50 | 1.10 |
| 5.60 | 1.14 |
| 5.70 | 1.03 |
| 5.80 | 0.82 |
| 5.90 | 0.57 |
| 6.00 | 0.36 |
| 6.10 | 0.26 |
| 6.20 | 0.28 |
| 6.30 | 0.26 |
| 6.40 | 0.12 |
| 6.50 | −0.07 |
| 6.60 | −0.18 |
| 6.70 | −0.21 |
| 6.80 | −0.19 |
| 6.90 | −0.17 |
| 7.00 | −0.17 |
| 7.10 | −0.20 |
| 7.20 | −0.24 |
| 7.30 | −0.31 |
| 7.40 | −0.38 |
| 7.50 | −0.44 |
| 7.60 | −0.47 |
| 7.70 | −0.48 |
| 7.80 | −0.46 |
| 7.90 | −0.42 |
| 8.00 | −0.35 |

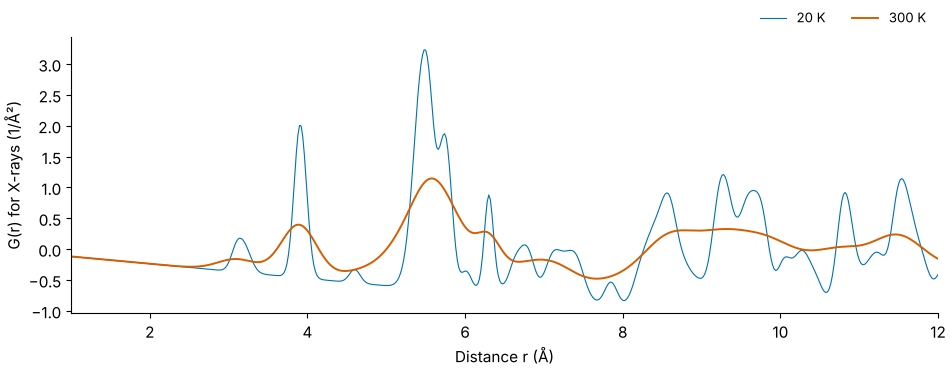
The reduced pair distribution function of S95 at 20 and 300 K, weighted for X-rays. The peaks' widths come from harmonic vibration alone, with no instrument's blur.

#### Kinetic energies and isotopes

An atom's kinetic energy K is half of its share of every mode's energy, and its mean force constant is its mass times its mean square angular frequency. K exceeds the classical 3kT/2 by an amount that, when hot, goes as the force constant over the mass, so among one element's sites the stiffest draws the heavy isotopes most. Modes too soft to count elsewhere are given their classical energy here. For a nominal isotope one unit heavier than the element's mean mass m, whether or not it has one, ln β = (K/kT − 3/2)/(m + 1), to first order in the mass. For the first site below at 300 K that is (38.875/25.852 − 1.5)/(200.59 + 1) = 0.02×10⁻³. Between two phases at equilibrium the difference of their 1000 ln β is the vibrational part of the fractionation, per thousand. In the heaviest elements the nucleus's size matters more.

| Element | Atoms | Nearest neighbour (Å) | K at 20 K (meV) | K at 300 K | K at 600 K | Force constant (N/m) | 1000 ln β at 300 K | At 600 K |
| --- | --- | --- | --- | --- | --- | --- | --- | --- |
| Hg | 1 | 3.095 | 3.868 | 38.875 | 77.604 | 15 | 0.02 | 0.00 |
| Hg | 1 | 3.095 | 3.868 | 38.875 | 77.604 | 15 | 0.02 | 0.00 |
| Fr | 1 | 5.432 | 3.811 | 38.880 | 77.607 | 18 | 0.02 | 0.00 |
| Fr | 1 | 5.432 | 3.791 | 38.878 | 77.606 | 18 | 0.02 | 0.00 |
| Fr | 1 | 5.432 | 3.790 | 38.878 | 77.606 | 18 | 0.02 | 0.00 |
| Fr | 1 | 5.432 | 3.789 | 38.878 | 77.606 | 18 | 0.02 | 0.00 |
| Fr | 1 | 5.432 | 3.783 | 38.877 | 77.606 | 18 | 0.02 | 0.00 |
| Fr | 1 | 5.432 | 3.796 | 38.878 | 77.606 | 18 | 0.02 | 0.00 |
| Fr | 1 | 5.432 | 3.827 | 38.878 | 77.606 | 18 | 0.02 | 0.00 |
| Fr | 1 | 3.871 | 4.012 | 38.890 | 77.612 | 20 | 0.02 | 0.00 |
| Fr | 1 | 3.860 | 4.099 | 38.897 | 77.616 | 21 | 0.02 | 0.01 |
| Fr | 1 | 5.432 | 3.872 | 38.883 | 77.609 | 19 | 0.02 | 0.00 |

### Limits

As a test, six supercells were drawn from the harmonic phonons' own distribution of displacements, with zero-point motion. This is the rms force that the harmonic constants miss in them, as a share of the whole, at the first of 100, 300 and 600 K where it passes 40%. A large share need not shift an element's mean frequency much.

| T (K) | All atoms of S95 | Hg | Fr |
| --- | --- | --- | --- |
| 100 | 61% | 53% | 65% |

The motion is harmonic, so the peaks are symmetric. These values have no error bar of their own. For these phonons DFT's structure of S95 was relaxed afresh in PET-MAD, which changed it by 13.4% in volume and up to 0.50 Å in an atom's place. The phonons are those of the result, which can differ from the search's structure too. In S95 61% of the rms force at 100 K isn't harmonic, so its values at that temperature and above are rough. The list of Fr–Fr contacts stops at a gap after 4.601 Å. The next, at 5.432 Å, is still a close one, so the count doesn't give the coordination number. No neutron scattering length is tabulated for Fr in pymatgen, so no G(r) is given for neutrons.

## Optical properties of Fr5Hg in polymorph S95

It is one ordered structure, in space group P1.

#### Set-up

The cell has 24 atoms, and these vectors in Å, which fix the axes x, y and z and all fractional coordinates: a₁ = (5.2078, 0.0059, 0.0089); a₂ = (0.2281, 9.5523, -0.0192); a₃ = (0.6587, 3.7141, 44.9988). The ground state is that of r²SCAN+rVV10 in VASP, at 600 eV on a 7×4×1 mesh, with 260 valence electrons.

```
       N       E                     dE             d eps       ncg     rms          rms(c)
DAV:   1    -0.143550018802E+04   -0.14355E+04   -0.97806E+00  5805   0.848E+00    0.180E+01
DAV:   2    -0.143489703959E+04    0.60315E+00   -0.58004E+00  7635   0.348E+00    0.525E+00
DAV:   3    -0.143492753284E+04   -0.30493E-01   -0.18705E-01  7305   0.101E+00    0.327E+00
DAV:   4    -0.143492663156E+04    0.90128E-03   -0.70233E-02  7635   0.533E-01    0.162E+00
DAV:   5    -0.143493094305E+04   -0.43115E-02   -0.17463E-02  7215   0.279E-01    0.387E-01
DAV:   6    -0.143493241671E+04   -0.14737E-02   -0.37688E-03  7725   0.156E-01    0.153E-01
DAV:   7    -0.143493283226E+04   -0.41555E-03   -0.70878E-04  7125   0.678E-02    0.678E-02
DAV:   8    -0.143493310181E+04   -0.26955E-03   -0.40835E-04  5370   0.528E-02    0.413E-02
DAV:   9    -0.143493315409E+04   -0.52280E-04   -0.88370E-05  5700   0.245E-02    0.163E-02
DAV:  10    -0.143493317743E+04   -0.23344E-04   -0.22611E-05  3750   0.148E-02    0.989E-03
DAV:  11    -0.143493319706E+04   -0.19628E-04   -0.43951E-05  4740   0.197E-02    0.528E-03
DAV:  12    -0.143493319864E+04   -0.15804E-05   -0.42178E-06  4020   0.796E-03
   1 F= -.14349332E+04 E0= -.14348753E+04  d E =-.115873E+00
```

Its density was then held while many empty bands were found on other meshes. ε₂ is the sum of the squared dipoles of all the vertical transitions at each energy, broadened by Gaussians of 0.2 eV, and ε₁ follows from it by the Kramers–Kronig relation. This treats electrons and holes as independent, so it has no excitons, no local fields and no transitions that need a phonon. These are the optical run's main settings.

```
ENCUT = 600
NBANDS = 732
ISMEAR = 0
SIGMA = 0.2
METAGGA = R2SCAN
LUSE_VDW = True
BPARAM = 11.95
CPARAM = 0.0093
ICHARG = 11
LOPTICS = True
OMEGAMAX = 120
NEDOS = 12001
CSHIFT = 0.01
```

#### Convergence

Bands cross the Fermi level, so there is no gap, and the free electrons screen light with a plasma energy ωp, which their velocities at the Fermi level set. The run has no spin. Magnetic order or a larger cell, which it doesn't allow, could open a gap. A run is complete up to its top band's lowest level, measured from the Fermi level, and VASP rounds the number of bands up to suit its processors.

On the 4×2×2 mesh VASP gives this tensor of ωp², in eV²:

```
 plasma frequency squared (from intraband transitions)
       1.778      -0.185       0.083
      -0.185       0.945      -0.143
       0.083      -0.143       0.395
```

On the 4×3×2 mesh VASP gives this tensor of ωp², in eV²:

```
 plasma frequency squared (from intraband transitions)
       5.805      -0.129       0.172
      -0.129       5.485      -0.137
       0.172      -0.137       4.568
```

On the 5×3×2 mesh VASP gives this tensor of ωp², in eV²:

```
 plasma frequency squared (from intraband transitions)
       5.288       0.138       0.076
       0.138       5.753      -0.169
       0.076      -0.169       3.736
```

| Mesh | Distinct points | Bands | Complete to (eV) | ωp² along x (eV²) | Along y | Along z |
| --- | --- | --- | --- | --- | --- | --- |
| 4×2×2 | 12 | 780 | 20.42 | 1.78 | 0.94 | 0.40 |
| 4×3×2 | 14 | 780 | 20.44 | 5.80 | 5.49 | 4.57 |
| 5×3×2 | 16 | 780 | 20.67 | 5.29 | 5.75 | 3.74 |

A metal's sums are rough, so the meshes are averaged. The free electrons add −ωp² / (ω (ω + iγ)) to the tensor, with an assumed damping γ of 0.1 eV. VASP's mean ωp² is 3.750 eV², whose root is 1.94 eV. That is rough, and its filling is smeared by 0.2 eV. The calculation of the carriers, which interpolates the bands to a far denser mesh, gave principal plasma energies of 1.654, 1.998 and 2.247 eV. Those are used from here on, along their own axes: 1.654 eV along (-0.01, -0.02, 1.00), 1.998 eV along (-0.10, 0.99, 0.02) and 2.247 eV along (1.00, 0.10, 0.01).

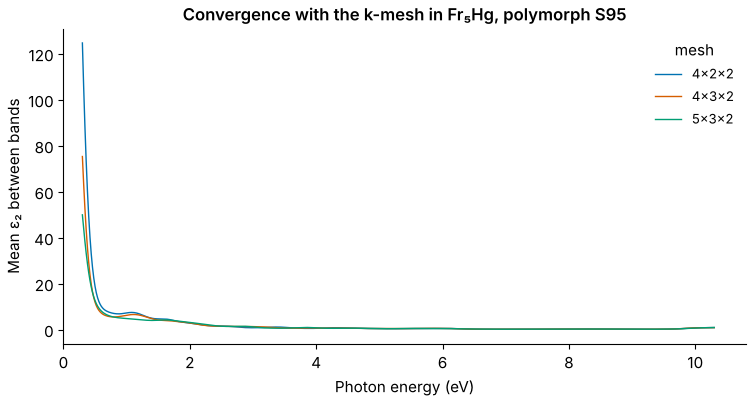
The mean ε₂ of transitions between bands on each k-mesh, as calculated, with no shift and no further smoothing.

#### The spectrum

 These are rows of VASP's imaginary part, every 0.1 eV and then every 0.5, on the 5×3×2 mesh, which has only the transitions between bands.

```
  frequency dependent IMAGINARY DIELECTRIC FUNCTION (independent particle, no local field effects) density-density
     E(ev)      X         Y         Z
    0.100000   23.949512   74.965878   98.529568
    0.200000   30.929243   80.620478  118.668321
    0.300000   24.531939   46.814706   78.416291
    0.400000   16.186073   21.625481   36.426558
    0.500000   10.567459   11.664454   15.644737
    0.600000    7.376534    7.984050    8.909123
    0.700000    5.704768    6.047485    7.096377
    0.800000    4.960578    4.915360    6.505637
    0.900000    4.733450    4.358534    6.109841
    1.000000    4.605064    4.253421    5.667966
    1.100000    4.287130    4.341852    5.261236
    1.200000    3.912887    4.285163    4.901805
    1.300000    3.743945    4.202926    4.404216
    1.400000    3.770539    4.530640    3.727467
    1.500000    3.839379    5.371451    3.086309
    1.600000    3.862484    6.140914    2.671894
    1.700000    3.862047    5.973769    2.476925
    1.800000    3.962066    4.895337    2.383077
    1.900000    4.135331    3.801958    2.309231
    2.000000    3.989194    3.212689    2.210983
    2.100000    3.296857    3.030976    2.068830
    2.200000    2.427467    2.963753    1.901712
    2.300000    1.790885    2.691238    1.718983
    2.400000    1.432393    2.213649    1.524372
    2.500000    1.260223    1.871528    1.336291
    2.600000    1.279643    1.768709    1.160654
    2.700000    1.582173    1.675792    0.990048
    2.800000    2.076057    1.497260    0.817807
    2.900000    2.305012    1.308232    0.649185
    3.000000    1.965483    1.112827    0.513433
    3.100000    1.384997    0.929451    0.433872
    3.200000    0.993026    0.819117    0.395228
    3.300000    0.826864    0.763816    0.373021
    3.400000    0.768152    0.731178    0.366136
    3.500000    0.792760    0.766289    0.377601
    3.600000    0.926507    0.911129    0.395131
    3.700000    1.125533    1.104012    0.406127
    3.800000    1.244532    1.211342    0.423829
    3.900000    1.149975    1.138963    0.478842
    4.000000    0.879434    0.909076    0.574381
    4.100000    0.623173    0.642325    0.680326
    4.200000    0.516285    0.452808    0.770713
    4.300000    0.547172    0.369007    0.838219
    4.400000    0.629660    0.357560    0.884766
    4.500000    0.667550    0.374489    0.909479
    4.600000    0.609780    0.381712    0.906240
    4.700000    0.493120    0.360325    0.878266
    4.800000    0.389317    0.325876    0.824188
    4.900000    0.332533    0.306039    0.731629
    5.000000    0.319857    0.304914    0.625261
    5.100000    0.336453    0.311424    0.560993
    5.200000    0.366520    0.325215    0.565909
    5.300000    0.396226    0.350423    0.624527
    5.400000    0.411937    0.380672    0.698093
    5.500000    0.404811    0.405226    0.747362
    5.600000    0.376198    0.418487    0.762434
    5.700000    0.334643    0.418207    0.766070
    5.800000    0.294909    0.402697    0.780592
    5.900000    0.272927    0.377264    0.799612
    6.000000    0.272242    0.350409    0.807860
    6.100000    0.279523    0.318776    0.795354
    6.200000    0.278120    0.276529    0.729396
    6.300000    0.263007    0.232885    0.599344
    6.400000    0.242603    0.199765    0.468516
    6.500000    0.224439    0.177750    0.385781
    6.600000    0.207340    0.164439    0.329295
    6.700000    0.192795    0.158339    0.273685
    6.800000    0.186147    0.156551    0.225079
    6.900000    0.190193    0.160630    0.192994
    7.000000    0.205609    0.175259    0.178665
    7.100000    0.228054    0.199090    0.180160
    7.200000    0.247360    0.225102    0.190526
    7.300000    0.253911    0.245238    0.202228
    7.400000    0.245845    0.253175    0.213122
    7.500000    0.230149    0.252317    0.222688
    7.600000    0.215430    0.251757    0.230574
    7.700000    0.205634    0.248378    0.238384
    7.800000    0.203566    0.236042    0.248228
    7.900000    0.214556    0.222685    0.261772
    8.000000    0.237580    0.218554    0.280891
    8.100000    0.256157    0.223650    0.304971
    8.200000    0.253309    0.230329    0.329091
    8.300000    0.231638    0.231616    0.347955
    8.400000    0.205466    0.227838    0.357525
    8.500000    0.184094    0.219008    0.355571
    8.600000    0.170553    0.200950    0.341512
    8.700000    0.165982    0.178094    0.311917
    8.800000    0.167787    0.161725    0.268180
    8.900000    0.169122    0.154035    0.225923
    9.000000    0.166155    0.149206    0.201345
    9.100000    0.163964    0.145720    0.193268
    9.200000    0.169320    0.147887    0.190670
    9.300000    0.180775    0.159429    0.192607
    9.400000    0.194259    0.179922    0.204983
    9.500000    0.212675    0.208429    0.227426
    9.600000    0.249348    0.249836    0.258918
    9.700000    0.325378    0.319112    0.309282
    9.800000    0.453256    0.436656    0.397877
    9.900000    0.614972    0.598148    0.529023
   10.000000    0.757039    0.748118    0.666628
   10.100000    0.840121    0.831156    0.770168
   10.200000    0.892112    0.864954    0.849377
   10.300000    0.950001    0.898694    0.927755
   10.500000    0.946383    0.921675    0.965022
   11.000000    1.155265    1.256510    1.129093
   11.500000    1.882367    1.797099    1.829314
   12.000000    1.687588    1.370161    1.592471
   12.500000    1.039984    1.015582    1.132977
   13.000000    1.468768    1.529886    1.501687
   13.500000    1.672199    1.439954    1.497336
   14.000000    1.224737    1.304700    1.330573
   14.500000    1.360506    1.466799    1.514214
   15.000000    1.626380    1.689665    1.494674
   15.500000    1.256707    1.647450    1.390880
   16.000000    1.238559    1.298078    1.495677
   16.500000    1.108135    0.848577    0.922192
   17.000000    0.850589    0.715680    0.706031
   17.500000    0.679212    0.579711    0.625102
   18.000000    0.473292    0.514826    0.514998
   18.500000    0.381377    0.419400    0.415530
   19.000000    0.298631    0.402151    0.394651
   19.500000    0.289592    0.343180    0.361744
   20.000000    0.433383    0.306275    0.303633
```

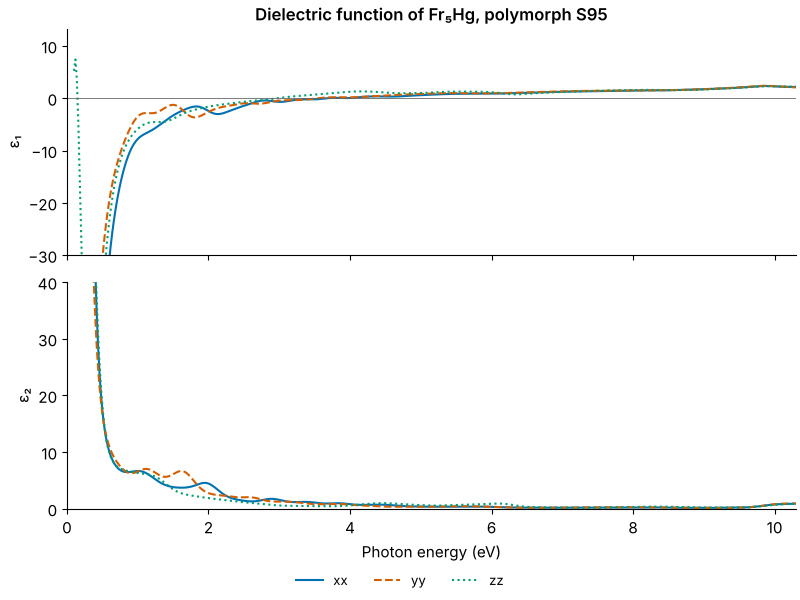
The real (top) and imaginary (bottom) diagonal parts of the dielectric tensor from independent transitions in r²SCAN+rVV10, with the free electrons' term. It is drawn from 0.1 eV, with the scales cut.

The table gives the tensor that results, in the axes above, each value as a mean over 0.02 eV. The complex index is n + ik = √ε, the absorption coefficient is α = 4πk/λ, and the reflectance face on is |(√ε − 1)/(√ε + 1)|². In the table n, k and α are those of the mean of the tensor's diagonal, and R is the mean over its three principal polarisations.

| Energy (eV) | ε₁ xx | ε₁ yy | ε₁ zz | ε₂ xx | ε₂ yy | ε₂ zz | n | k | α (1/µm) | R (%) |
| --- | --- | --- | --- | --- | --- | --- | --- | --- | --- | --- |
| 0.2 | -91.68 | -64.06 | -25.53 | 231.61 | 150.86 | 170.48 | 8.171 | 11.278 | 22.86 | 84.3 |
| 0.3 | -108.72 | -66.82 | -62.38 | 111.96 | 76.78 | 100.44 | 4.771 | 10.103 | 30.72 | 85.7 |
| 0.4 | -79.29 | -48.91 | -57.48 | 42.30 | 33.78 | 44.55 | 2.441 | 8.237 | 33.39 | 87.4 |
| 0.5 | -48.72 | -30.70 | -38.14 | 17.38 | 16.86 | 18.29 | 1.366 | 6.407 | 32.47 | 87.8 |
| 0.6 | -30.51 | -19.43 | -23.26 | 10.01 | 10.93 | 9.82 | 1.016 | 5.043 | 30.67 | 85.7 |
| 0.7 | -20.17 | -12.91 | -14.78 | 7.44 | 8.36 | 7.54 | 0.947 | 4.105 | 29.12 | 81.0 |
| 0.8 | -13.81 | -8.69 | -10.12 | 6.55 | 6.89 | 6.85 | 0.983 | 3.441 | 27.90 | 74.5 |
| 0.9 | -9.90 | -5.54 | -7.45 | 6.50 | 6.28 | 6.55 | 1.085 | 2.968 | 27.08 | 66.4 |
| 1.0 | -7.80 | -3.51 | -5.87 | 6.66 | 6.57 | 6.32 | 1.214 | 2.683 | 27.19 | 59.3 |
| 1.1 | -6.82 | -2.85 | -4.94 | 6.40 | 7.02 | 6.14 | 1.278 | 2.550 | 28.43 | 56.2 |
| 1.2 | -6.11 | -2.87 | -4.58 | 5.63 | 6.73 | 5.90 | 1.238 | 2.460 | 29.92 | 55.4 |
| 1.3 | -5.21 | -2.53 | -4.57 | 4.75 | 5.96 | 5.33 | 1.148 | 2.329 | 30.68 | 54.5 |
| 1.4 | -4.21 | -1.73 | -4.44 | 4.14 | 5.63 | 4.38 | 1.093 | 2.157 | 30.61 | 52.5 |
| 1.5 | -3.30 | -1.27 | -3.94 | 3.82 | 6.09 | 3.43 | 1.104 | 2.014 | 30.61 | 50.4 |
| 1.6 | -2.56 | -1.86 | -3.25 | 3.71 | 6.64 | 2.80 | 1.122 | 1.953 | 31.67 | 49.0 |
| 1.7 | -1.97 | -3.06 | -2.65 | 3.77 | 6.20 | 2.47 | 1.075 | 1.928 | 33.22 | 48.0 |
| 1.8 | -1.60 | -3.66 | -2.22 | 4.07 | 4.81 | 2.25 | 0.994 | 1.866 | 34.04 | 47.4 |
| 1.9 | -1.76 | -3.31 | -1.89 | 4.49 | 3.49 | 2.05 | 0.936 | 1.787 | 34.42 | 47.4 |
| 2.0 | -2.45 | -2.62 | -1.61 | 4.44 | 2.76 | 1.88 | 0.875 | 1.730 | 35.07 | 47.3 |
| 2.1 | -2.99 | -2.03 | -1.38 | 3.65 | 2.46 | 1.72 | 0.787 | 1.660 | 35.33 | 46.8 |
| 2.2 | -2.90 | -1.66 | -1.19 | 2.66 | 2.33 | 1.58 | 0.705 | 1.553 | 34.64 | 46.1 |
| 2.3 | -2.41 | -1.43 | -1.02 | 1.99 | 2.18 | 1.42 | 0.651 | 1.430 | 33.33 | 44.8 |
| 2.4 | -1.90 | -1.18 | -0.85 | 1.63 | 2.03 | 1.27 | 0.629 | 1.306 | 31.76 | 42.2 |
| 2.5 | -1.45 | -0.97 | -0.68 | 1.41 | 2.02 | 1.15 | 0.636 | 1.199 | 30.39 | 38.7 |
| 2.6 | -1.00 | -0.98 | -0.54 | 1.30 | 2.02 | 1.04 | 0.648 | 1.122 | 29.57 | 35.3 |
| 2.7 | -0.60 | -1.05 | -0.42 | 1.39 | 1.80 | 0.93 | 0.650 | 1.055 | 28.87 | 32.1 |
| 2.8 | -0.43 | -0.94 | -0.29 | 1.63 | 1.47 | 0.80 | 0.655 | 0.992 | 28.15 | 30.0 |
| 2.9 | -0.56 | -0.68 | -0.14 | 1.75 | 1.28 | 0.67 | 0.655 | 0.942 | 27.70 | 28.0 |
| 3.0 | -0.70 | -0.47 | 0.04 | 1.57 | 1.26 | 0.58 | 0.639 | 0.887 | 26.97 | 25.5 |
| 3.1 | -0.61 | -0.39 | 0.21 | 1.29 | 1.26 | 0.53 | 0.631 | 0.813 | 25.53 | 22.8 |
| 3.2 | -0.38 | -0.37 | 0.35 | 1.17 | 1.19 | 0.51 | 0.645 | 0.742 | 24.06 | 19.9 |
| 3.3 | -0.24 | -0.33 | 0.47 | 1.20 | 1.06 | 0.49 | 0.664 | 0.689 | 23.06 | 17.8 |
| 3.4 | -0.23 | -0.23 | 0.58 | 1.20 | 0.92 | 0.47 | 0.671 | 0.642 | 22.12 | 16.6 |
| 3.5 | -0.23 | -0.08 | 0.69 | 1.09 | 0.82 | 0.45 | 0.679 | 0.580 | 20.59 | 15.0 |
| 3.6 | -0.12 | 0.06 | 0.79 | 0.96 | 0.80 | 0.44 | 0.712 | 0.514 | 18.76 | 12.6 |
| 3.7 | 0.02 | 0.15 | 0.90 | 0.93 | 0.82 | 0.44 | 0.765 | 0.477 | 17.88 | 10.4 |
| 3.8 | 0.07 | 0.17 | 1.02 | 0.97 | 0.84 | 0.45 | 0.802 | 0.471 | 18.14 | 9.8 |
| 3.9 | 0.03 | 0.15 | 1.14 | 0.94 | 0.81 | 0.49 | 0.809 | 0.463 | 18.31 | 10.4 |
| 4.0 | 0.04 | 0.15 | 1.23 | 0.81 | 0.71 | 0.58 | 0.813 | 0.431 | 17.49 | 10.4 |
| 4.1 | 0.15 | 0.21 | 1.29 | 0.70 | 0.61 | 0.69 | 0.840 | 0.397 | 16.50 | 9.0 |
| 4.2 | 0.27 | 0.28 | 1.30 | 0.68 | 0.55 | 0.80 | 0.875 | 0.387 | 16.46 | 7.5 |
| 4.3 | 0.33 | 0.34 | 1.26 | 0.70 | 0.49 | 0.90 | 0.893 | 0.391 | 17.06 | 6.7 |
| 4.4 | 0.35 | 0.41 | 1.17 | 0.72 | 0.43 | 0.97 | 0.893 | 0.394 | 17.58 | 6.2 |
| 4.5 | 0.33 | 0.50 | 1.06 | 0.70 | 0.37 | 0.97 | 0.882 | 0.387 | 17.63 | 5.8 |
| 4.6 | 0.31 | 0.59 | 0.97 | 0.62 | 0.35 | 0.92 | 0.869 | 0.361 | 16.85 | 5.3 |
| 4.7 | 0.35 | 0.67 | 0.94 | 0.51 | 0.35 | 0.83 | 0.870 | 0.324 | 15.43 | 4.4 |
| 4.8 | 0.43 | 0.73 | 0.95 | 0.44 | 0.35 | 0.75 | 0.886 | 0.291 | 14.15 | 3.4 |
| 4.9 | 0.51 | 0.78 | 0.96 | 0.40 | 0.35 | 0.70 | 0.906 | 0.267 | 13.24 | 2.7 |
| 5.0 | 0.58 | 0.82 | 0.99 | 0.38 | 0.35 | 0.64 | 0.926 | 0.244 | 12.39 | 2.1 |
| 5.1 | 0.65 | 0.88 | 1.04 | 0.36 | 0.35 | 0.58 | 0.952 | 0.225 | 11.64 | 1.6 |
| 5.2 | 0.71 | 0.93 | 1.12 | 0.36 | 0.36 | 0.55 | 0.983 | 0.215 | 11.36 | 1.4 |
| 5.3 | 0.76 | 0.97 | 1.19 | 0.36 | 0.39 | 0.57 | 1.011 | 0.218 | 11.69 | 1.4 |
| 5.4 | 0.80 | 0.98 | 1.24 | 0.37 | 0.43 | 0.61 | 1.030 | 0.228 | 12.45 | 1.4 |
| 5.5 | 0.84 | 0.97 | 1.26 | 0.38 | 0.45 | 0.66 | 1.039 | 0.239 | 13.31 | 1.5 |
| 5.6 | 0.86 | 0.95 | 1.26 | 0.39 | 0.45 | 0.70 | 1.041 | 0.247 | 14.00 | 1.6 |
| 5.7 | 0.87 | 0.94 | 1.25 | 0.39 | 0.43 | 0.73 | 1.039 | 0.250 | 14.46 | 1.7 |
| 5.8 | 0.87 | 0.93 | 1.24 | 0.39 | 0.40 | 0.78 | 1.037 | 0.252 | 14.81 | 1.7 |
| 5.9 | 0.86 | 0.93 | 1.21 | 0.37 | 0.37 | 0.83 | 1.032 | 0.253 | 15.16 | 1.7 |
| 6.0 | 0.86 | 0.94 | 1.14 | 0.34 | 0.33 | 0.88 | 1.021 | 0.253 | 15.39 | 1.7 |
| 6.1 | 0.88 | 0.96 | 1.01 | 0.29 | 0.29 | 0.91 | 1.004 | 0.247 | 15.28 | 1.8 |
| 6.2 | 0.92 | 0.99 | 0.83 | 0.25 | 0.24 | 0.84 | 0.982 | 0.226 | 14.22 | 1.7 |
| 6.3 | 0.96 | 1.03 | 0.73 | 0.22 | 0.21 | 0.66 | 0.971 | 0.187 | 11.91 | 1.4 |
| 6.4 | 1.01 | 1.08 | 0.75 | 0.20 | 0.19 | 0.46 | 0.984 | 0.144 | 9.34 | 0.8 |
| 6.5 | 1.05 | 1.13 | 0.84 | 0.19 | 0.18 | 0.33 | 1.011 | 0.116 | 7.66 | 0.5 |
| 6.6 | 1.09 | 1.17 | 0.94 | 0.19 | 0.18 | 0.27 | 1.038 | 0.102 | 6.82 | 0.4 |
| 6.7 | 1.13 | 1.20 | 1.02 | 0.18 | 0.18 | 0.24 | 1.060 | 0.093 | 6.33 | 0.3 |
| 6.8 | 1.17 | 1.23 | 1.08 | 0.18 | 0.17 | 0.21 | 1.081 | 0.086 | 5.96 | 0.3 |
| 6.9 | 1.20 | 1.28 | 1.14 | 0.18 | 0.17 | 0.20 | 1.102 | 0.083 | 5.78 | 0.4 |
| 7.0 | 1.24 | 1.32 | 1.19 | 0.19 | 0.17 | 0.19 | 1.120 | 0.082 | 5.82 | 0.5 |
| 7.1 | 1.26 | 1.35 | 1.24 | 0.20 | 0.19 | 0.18 | 1.136 | 0.083 | 6.01 | 0.6 |
| 7.2 | 1.28 | 1.38 | 1.29 | 0.20 | 0.21 | 0.18 | 1.150 | 0.085 | 6.23 | 0.6 |
| 7.3 | 1.30 | 1.39 | 1.34 | 0.20 | 0.23 | 0.18 | 1.163 | 0.087 | 6.46 | 0.7 |
| 7.4 | 1.33 | 1.40 | 1.39 | 0.21 | 0.23 | 0.19 | 1.174 | 0.089 | 6.68 | 0.8 |
| 7.5 | 1.35 | 1.41 | 1.43 | 0.21 | 0.24 | 0.20 | 1.185 | 0.091 | 6.94 | 0.9 |
| 7.6 | 1.37 | 1.43 | 1.46 | 0.22 | 0.24 | 0.22 | 1.194 | 0.094 | 7.25 | 1.0 |
| 7.7 | 1.38 | 1.44 | 1.48 | 0.22 | 0.24 | 0.24 | 1.202 | 0.096 | 7.51 | 1.0 |
| 7.8 | 1.40 | 1.46 | 1.51 | 0.21 | 0.25 | 0.25 | 1.211 | 0.097 | 7.65 | 1.1 |
| 7.9 | 1.43 | 1.48 | 1.54 | 0.21 | 0.25 | 0.26 | 1.222 | 0.098 | 7.88 | 1.2 |
| 8.0 | 1.46 | 1.49 | 1.58 | 0.22 | 0.26 | 0.28 | 1.231 | 0.104 | 8.40 | 1.3 |
| 8.1 | 1.47 | 1.49 | 1.59 | 0.23 | 0.27 | 0.33 | 1.237 | 0.111 | 9.10 | 1.4 |
| 8.2 | 1.48 | 1.49 | 1.59 | 0.24 | 0.26 | 0.36 | 1.238 | 0.116 | 9.64 | 1.4 |
| 8.3 | 1.48 | 1.50 | 1.56 | 0.24 | 0.24 | 0.38 | 1.236 | 0.116 | 9.73 | 1.4 |
| 8.4 | 1.49 | 1.52 | 1.54 | 0.22 | 0.23 | 0.37 | 1.236 | 0.110 | 9.37 | 1.4 |
| 8.5 | 1.51 | 1.54 | 1.54 | 0.19 | 0.22 | 0.35 | 1.241 | 0.102 | 8.79 | 1.4 |
| 8.6 | 1.55 | 1.55 | 1.54 | 0.18 | 0.20 | 0.33 | 1.248 | 0.094 | 8.18 | 1.4 |
| 8.7 | 1.59 | 1.58 | 1.55 | 0.17 | 0.17 | 0.30 | 1.258 | 0.086 | 7.58 | 1.5 |
| 8.8 | 1.63 | 1.63 | 1.57 | 0.17 | 0.16 | 0.27 | 1.271 | 0.078 | 6.93 | 1.5 |
| 8.9 | 1.67 | 1.68 | 1.61 | 0.16 | 0.15 | 0.24 | 1.287 | 0.070 | 6.34 | 1.7 |
| 9.0 | 1.72 | 1.73 | 1.66 | 0.15 | 0.15 | 0.21 | 1.306 | 0.065 | 5.96 | 1.8 |
| 9.1 | 1.77 | 1.78 | 1.72 | 0.16 | 0.14 | 0.21 | 1.326 | 0.063 | 5.85 | 2.0 |
| 9.2 | 1.83 | 1.84 | 1.77 | 0.17 | 0.14 | 0.21 | 1.347 | 0.064 | 5.94 | 2.3 |
| 9.3 | 1.88 | 1.91 | 1.83 | 0.18 | 0.15 | 0.20 | 1.369 | 0.065 | 6.12 | 2.5 |
| 9.4 | 1.94 | 1.98 | 1.89 | 0.19 | 0.17 | 0.20 | 1.394 | 0.067 | 6.40 | 2.8 |
| 9.5 | 2.02 | 2.06 | 1.98 | 0.21 | 0.19 | 0.22 | 1.423 | 0.072 | 6.94 | 3.1 |
| 9.6 | 2.12 | 2.16 | 2.07 | 0.24 | 0.24 | 0.25 | 1.458 | 0.084 | 8.13 | 3.6 |
| 9.7 | 2.23 | 2.27 | 2.17 | 0.32 | 0.33 | 0.32 | 1.495 | 0.108 | 10.60 | 4.1 |
| 9.8 | 2.31 | 2.35 | 2.26 | 0.46 | 0.47 | 0.43 | 1.526 | 0.148 | 14.74 | 4.7 |
| 9.9 | 2.33 | 2.37 | 2.29 | 0.63 | 0.65 | 0.56 | 1.539 | 0.200 | 20.03 | 5.1 |
| 10.0 | 2.27 | 2.30 | 2.27 | 0.76 | 0.80 | 0.69 | 1.530 | 0.246 | 24.90 | 5.3 |
| 10.1 | 2.19 | 2.20 | 2.22 | 0.82 | 0.89 | 0.77 | 1.510 | 0.274 | 28.02 | 5.3 |
| 10.2 | 2.16 | 2.12 | 2.20 | 0.85 | 0.92 | 0.82 | 1.498 | 0.288 | 29.75 | 5.2 |
| 10.5 | 2.06 | 1.97 | 2.05 | 1.00 | 0.88 | 1.02 | 1.461 | 0.331 | 35.24 | 5.2 |
| 11.0 | 2.23 | 2.38 | 2.33 | 1.14 | 1.19 | 1.11 | 1.564 | 0.367 | 40.91 | 6.8 |
| 11.5 | 1.85 | 1.62 | 1.85 | 1.78 | 1.79 | 1.77 | 1.463 | 0.608 | 70.93 | 9.1 |
| 12.0 | 1.07 | 1.13 | 1.15 | 1.79 | 1.49 | 1.62 | 1.244 | 0.657 | 79.87 | 9.0 |
| 12.5 | 1.20 | 1.39 | 1.34 | 1.03 | 1.00 | 1.15 | 1.224 | 0.432 | 54.76 | 4.6 |
| 13.0 | 1.66 | 1.59 | 1.48 | 1.44 | 1.51 | 1.47 | 1.368 | 0.539 | 71.00 | 7.2 |
| 13.5 | 0.88 | 1.01 | 0.95 | 1.71 | 1.41 | 1.53 | 1.176 | 0.660 | 90.29 | 9.0 |
| 14.0 | 0.85 | 1.16 | 1.06 | 1.34 | 1.46 | 1.39 | 1.173 | 0.594 | 84.33 | 7.6 |
| 14.5 | 0.82 | 0.93 | 0.97 | 1.24 | 1.39 | 1.45 | 1.127 | 0.603 | 88.63 | 7.8 |
| 15.0 | 0.74 | 0.93 | 0.58 | 1.31 | 1.58 | 1.50 | 1.095 | 0.669 | 101.76 | 9.6 |
| 15.5 | 0.88 | 0.44 | 0.70 | 1.24 | 1.80 | 1.40 | 1.072 | 0.691 | 108.49 | 10.2 |
| 16.0 | 0.17 | -0.11 | 0.04 | 2.08 | 1.24 | 1.47 | 0.902 | 0.884 | 143.41 | 18.5 |
| 16.5 | -0.09 | 0.10 | 0.03 | 0.88 | 0.89 | 0.92 | 0.675 | 0.665 | 111.18 | 17.0 |
| 17.0 | 0.06 | 0.11 | 0.13 | 0.69 | 0.70 | 0.71 | 0.637 | 0.550 | 94.80 | 14.6 |
| 17.5 | 0.23 | 0.30 | 0.28 | 0.57 | 0.59 | 0.62 | 0.678 | 0.437 | 77.49 | 9.8 |
| 18.0 | 0.24 | 0.22 | 0.21 | 0.48 | 0.55 | 0.54 | 0.629 | 0.416 | 75.85 | 11.0 |
| 18.5 | 0.35 | 0.33 | 0.32 | 0.39 | 0.41 | 0.40 | 0.652 | 0.305 | 57.22 | 7.6 |
| 19.0 | 0.45 | 0.40 | 0.39 | 0.37 | 0.39 | 0.38 | 0.698 | 0.274 | 52.71 | 5.6 |
| 19.5 | 0.47 | 0.38 | 0.41 | 0.43 | 0.33 | 0.35 | 0.700 | 0.266 | 52.65 | 5.5 |
| 20.0 | 0.37 | 0.46 | 0.44 | 0.39 | 0.28 | 0.30 | 0.692 | 0.235 | 47.58 | 5.2 |

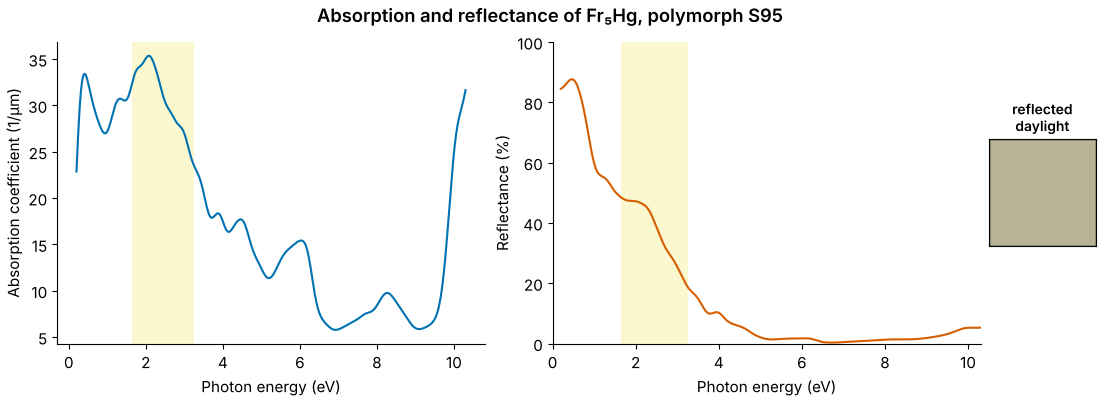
The absorption coefficient of the mean permittivity (left), and the reflectance face on as a mean over polarisations, smoothed by 0.05 eV (middle). Yellow marks the visible range. The square is the colour of reflected daylight.

Reflected daylight has the CIELAB coordinates L* 73, a* -3, b* 16, which is pale yellow.

#### Energy loss and films

A fast electron loses energy in proportion to −Im(1/ε), which peaks at a plasmon, where ε₁ passes through zero. A peak at which ε₁ stays far from zero comes from transitions between bands, and the main plasmon can lie above the range shown. Local fields, which are left out, move such peaks.

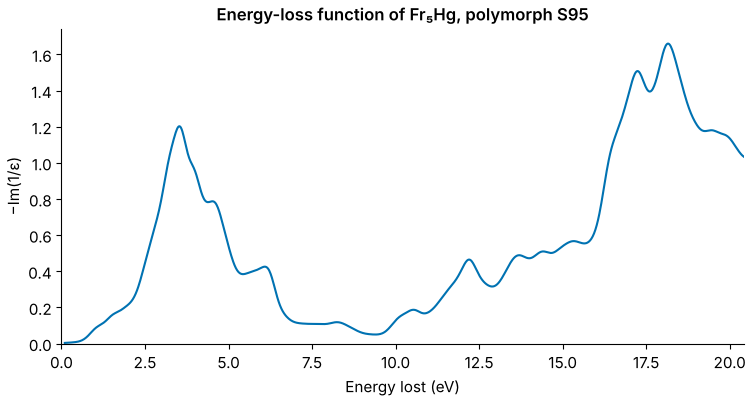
The loss function of the mean permittivity, as fast electrons would see it at small angles, smoothed by 0.1 eV.

| Peak (eV) | −Im(1/ε) | ε₁ there | ε₂ there |
| --- | --- | --- | --- |
| 3.52 | 1.20 | 0.15 | 0.77 |
| 18.16 | 1.66 | 0.25 | 0.46 |

A free-standing film of thickness d passes the share |(1 − r²) e^(iδ) / (1 − r² e^(2iδ))|² of the light, with r = (√ε − 1)/(√ε + 1) and δ = 2π √ε d/λ. The table gives it in %, for the mean permittivity.

| Wavelength (nm) | 5 nm | 20 nm | 50 nm |
| --- | --- | --- | --- |
| 193 | 95.8 | 84.4 | 65.3 |
| 248 | 94.5 | 80.0 | 56.5 |
| 355 | 93.2 | 74.8 | 45.4 |
| 405 | 92.0 | 70.7 | 38.6 |
| 486 | 90.7 | 66.5 | 33.0 |
| 589 | 86.9 | 56.3 | 22.7 |
| 656 | 85.1 | 52.9 | 21.0 |
| 1064 | 83.2 | 49.6 | 19.9 |
| 1550 | 86.5 | 53.3 | 20.6 |
| 2500 | 76.5 | 30.8 | 7.4 |

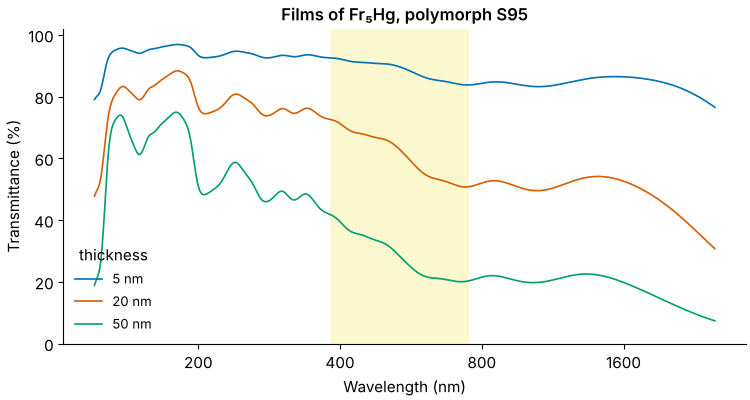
The transmittance of free-standing films of fine grains. Yellow marks the visible range.

#### Error bars

Each value was found again on each mesh alone. Its error bar is their standard deviation. The meshes are close to each other, and all have the same count along a₃, so that covers only part of the sampling's error, and not the smearing, the functional or the assumed damping. Every mesh has the carriers' plasma energies, whose own error is left out.

|  | Value | 4×2×2 | 4×3×2 | 5×3×2 | ± |
| --- | --- | --- | --- | --- | --- |
| Plasma edge along y, where ε₁ first rises through zero (eV) | 3.56 | 3.87 | 2.97 | 1.37 | 1.26 |
| Reflectance at 193 nm (%) | 0.7 | 1.0 | 0.7 | 0.7 | 0.2 |
| Reflectance at 450 nm (%) | 30.8 | 48.0 | 25.5 | 25.3 | 13.1 |
| Reflectance at 589 nm (%) | 46.8 | 58.8 | 44.9 | 37.2 | 11.0 |
| Reflectance at 1550 nm (%) | 74.5 | 80.5 | 69.5 | 67.8 | 6.9 |

#### Limits

n, k, α, the loss function and the films use the plain mean of ε, which is rough wherever ε₁ has unlike signs along the axes.



Further known sources of error: the limited number of empty bands.

## Fermi surface and conduction of Fr5Hg (S95)

The bands are VASP's, in r²SCAN, with a Hubbard U where the polymorph has one.

The values are those of state S95, which stands for the polymorph.

The cell, in Å, is the one relaxed in r²SCAN+rVV10, with 24 atoms. Tensors are in its Cartesian frame.

```
    5.2078     0.0059     0.0089
    0.2281     9.5523    -0.0192
    0.6587     3.7141    44.9988
```

The density was found in r²SCAN without spin polarisation or U, in VASP, with plane waves to 500 eV on a 6×4×2 mesh. The levels were then calculated on a 14×8×4 mesh, at 228 distinct points, and BoltzTraP2's Fourier series carried them to a 99×55×11 one. The series was made smooth as if the cell were 22 Å long, since the dispersion along a longer one would fade between the calculated points. These are the levels of the 8 bands that come nearest to the Fermi level, in eV from VASP's value of it, at the 120 points where one is nearest.

| k | Band 124 | Band 125 | Band 126 | Band 127 | Band 130 | Band 132 | Band 133 | Band 135 |
| --- | --- | --- | --- | --- | --- | --- | --- | --- |
| (−0.286, −0.25, 0.25) | −0.725 | −0.597 | −0.552 | −0.299 | −0.001 | 0.198 | 0.209 | 0.420 |
| (0.286, 0.25, 0.5) | −0.730 | −0.595 | −0.552 | −0.278 | 0.001 | 0.235 | 0.242 | 0.375 |
| (0, 0.25, 0) | −1.425 | −1.089 | −0.998 | −0.634 | −0.491 | −0.360 | −0.214 | 0.002 |
| (0.5, 0.375, 0) | −0.013 | 0.002 | 0.035 | 0.089 | 0.144 | 0.269 | 0.302 | 0.341 |
| (0.143, 0.125, 0.25) | −1.347 | −1.082 | −0.901 | −0.563 | −0.086 | −0.028 | −0.002 | 0.156 |
| (−0.143, 0.375, 0.25) | −1.027 | −0.843 | −0.780 | −0.753 | −0.514 | −0.258 | −0.138 | 0.002 |
| (0, 0.375, 0.5) | −1.146 | −1.019 | −0.990 | −0.919 | −0.638 | −0.460 | −0.260 | −0.002 |
| (0.5, 0, 0) | −0.064 | −0.040 | 0.003 | 0.076 | 0.198 | 0.406 | 0.423 | 0.600 |
| (−0.214, 0.25, 0) | −1.014 | −0.703 | −0.638 | −0.468 | −0.213 | −0.106 | 0.003 | 0.293 |
| (0.357, 0.375, 0) | −0.365 | −0.353 | −0.175 | −0.173 | −0.003 | 0.246 | 0.283 | 0.344 |
| (0.429, 0.375, 0) | −0.211 | −0.110 | −0.027 | 0.003 | 0.174 | 0.316 | 0.329 | 0.373 |
| (0.5, 0.375, 0.25) | 0.003 | 0.012 | 0.020 | 0.086 | 0.157 | 0.254 | 0.282 | 0.347 |
| (0.429, 0.5, 0) | −0.127 | −0.077 | −0.020 | −0.004 | 0.148 | 0.171 | 0.230 | 0.321 |
| (0.5, 0.125, 0.25) | −0.056 | −0.038 | 0.004 | 0.067 | 0.225 | 0.333 | 0.418 | 0.503 |
| (−0.214, −0.25, 0.25) | −0.976 | −0.850 | −0.520 | −0.473 | −0.216 | −0.004 | 0.018 | 0.255 |
| (0.429, 0.375, 0.5) | −0.208 | −0.113 | −0.033 | −0.004 | 0.167 | 0.267 | 0.296 | 0.386 |
| (0.357, 0.5, 0.5) | −0.362 | −0.317 | −0.263 | −0.196 | −0.004 | 0.060 | 0.190 | 0.262 |
| (−0.143, 0.25, 0) | −1.233 | −0.905 | −0.834 | −0.494 | −0.374 | −0.261 | −0.121 | 0.106 |
| (0.214, 0.5, 0) | −0.864 | −0.788 | −0.746 | −0.625 | −0.395 | −0.231 | −0.020 | 0.156 |
| (0.357, 0.125, 0.25) | −0.658 | −0.541 | −0.359 | −0.194 | 0.415 | 0.504 | 0.595 | 0.675 |
| (−0.357, 0.125, 0.25) | −0.633 | −0.514 | −0.347 | −0.161 | 0.396 | 0.456 | 0.498 | 0.598 |
| (0.357, 0.375, 0.25) | −0.367 | −0.362 | −0.168 | −0.165 | 0.005 | 0.191 | 0.243 | 0.360 |
| (0.429, 0.375, 0.25) | −0.210 | −0.114 | −0.026 | 0.005 | 0.187 | 0.289 | 0.293 | 0.382 |
| (−0.429, 0.5, 0.25) | −0.127 | −0.075 | −0.025 | −0.005 | 0.129 | 0.193 | 0.230 | 0.317 |
| (−0.214, 0.5, 0.25) | −0.864 | −0.793 | −0.745 | −0.611 | −0.393 | −0.196 | −0.089 | 0.156 |
| (−0.214, 0.375, 0) | −0.822 | −0.665 | −0.617 | −0.561 | −0.400 | −0.079 | −0.075 | 0.119 |
| (−0.429, −0.375, 0.25) | −0.209 | −0.109 | −0.034 | −0.006 | 0.155 | 0.294 | 0.315 | 0.391 |
| (−0.286, 0.25, 0) | −0.738 | −0.524 | −0.460 | −0.386 | 0.007 | 0.066 | 0.171 | 0.406 |
| (0.429, 0.5, 0.25) | −0.126 | −0.077 | −0.031 | −0.007 | 0.152 | 0.175 | 0.209 | 0.289 |
| (0.357, −0.125, 0.25) | −0.634 | −0.513 | −0.344 | −0.170 | 0.389 | 0.460 | 0.494 | 0.622 |
| (−0.071, −0.125, 0.25) | −1.273 | −1.140 | −0.969 | −0.739 | −0.190 | −0.146 | −0.074 | 0.118 |
| (0.143, 0.375, 0.5) | −1.004 | −0.858 | −0.811 | −0.748 | −0.489 | −0.326 | −0.145 | 0.033 |
| (0.357, 0.5, 0.25) | −0.366 | −0.317 | −0.252 | −0.197 | 0.008 | 0.072 | 0.143 | 0.306 |
| (0.143, 0.125, 0.5) | −1.264 | −1.189 | −0.786 | −0.671 | −0.089 | −0.041 | −0.008 | 0.193 |
| (0.5, 0.375, 0.5) | −0.010 | −0.008 | 0.038 | 0.074 | 0.151 | 0.239 | 0.266 | 0.344 |
| (0.429, 0.5, 0.5) | −0.126 | −0.076 | −0.034 | −0.008 | 0.126 | 0.208 | 0.216 | 0.301 |
| (0.5, 0.125, 0) | −0.058 | −0.030 | 0.009 | 0.055 | 0.207 | 0.362 | 0.385 | 0.530 |
| (0.214, −0.25, 0.25) | −0.963 | −0.802 | −0.527 | −0.468 | −0.267 | −0.052 | −0.009 | 0.234 |
| (−0.429, −0.25, 0.25) | −0.294 | −0.215 | −0.057 | 0.009 | 0.221 | 0.361 | 0.463 | 0.495 |
| (−0.429, −0.125, 0.25) | −0.352 | −0.308 | −0.103 | −0.009 | 0.358 | 0.451 | 0.550 | 0.598 |
| (−0.429, 0.125, 0.5) | −0.333 | −0.302 | −0.033 | −0.009 | 0.358 | 0.416 | 0.452 | 0.536 |
| (0.357, 0.25, 0.5) | −0.540 | −0.458 | −0.316 | −0.059 | 0.187 | 0.306 | 0.399 | 0.472 |
| (0.429, 0.25, 0.5) | −0.305 | −0.201 | −0.068 | 0.009 | 0.238 | 0.338 | 0.474 | 0.520 |
| (0.5, 0.25, 0.5) | −0.039 | −0.031 | 0.009 | 0.058 | 0.192 | 0.302 | 0.339 | 0.396 |
| (−0.071, 0.125, 0) | −1.153 | −1.111 | −1.098 | −0.640 | −0.208 | −0.157 | −0.083 | 0.115 |
| (−0.357, 0.375, 0) | −0.298 | −0.283 | −0.182 | −0.121 | 0.010 | 0.167 | 0.201 | 0.265 |
| (0.5, 0, 0.25) | −0.067 | −0.031 | 0.010 | 0.064 | 0.222 | 0.365 | 0.459 | 0.575 |
| (−0.429, 0.375, 0.25) | −0.131 | −0.010 | 0.023 | 0.056 | 0.143 | 0.189 | 0.258 | 0.303 |
| (−0.357, −0.375, 0.25) | −0.365 | −0.335 | −0.217 | −0.168 | 0.032 | 0.139 | 0.283 | 0.377 |
| (−0.143, −0.125, 0.25) | −1.303 | −1.143 | −0.837 | −0.620 | −0.089 | −0.048 | 0.010 | 0.203 |
| (−0.429, 0.375, 0) | −0.131 | −0.011 | 0.021 | 0.056 | 0.153 | 0.189 | 0.225 | 0.321 |
| (0, 0.25, 0.25) | −1.402 | −1.122 | −0.965 | −0.635 | −0.501 | −0.343 | −0.233 | 0.011 |
| (0.071, 0.125, 0) | −1.161 | −1.133 | −1.093 | −0.645 | −0.189 | −0.146 | −0.076 | 0.105 |
| (0.5, 0.25, 0) | −0.038 | −0.012 | 0.016 | 0.046 | 0.210 | 0.276 | 0.344 | 0.426 |
| (−0.429, 0, 0.25) | −0.396 | −0.300 | −0.114 | 0.012 | 0.377 | 0.460 | 0.543 | 0.637 |
| (−0.071, 0.125, 0.25) | −1.223 | −1.128 | −1.008 | −0.696 | −0.208 | −0.160 | −0.083 | 0.112 |
| (0.143, 0.5, 0.25) | −1.054 | −0.954 | −0.944 | −0.812 | −0.539 | −0.288 | −0.210 | 0.012 |
| (0.5, −0.25, 0.25) | −0.036 | −0.022 | 0.012 | 0.055 | 0.186 | 0.300 | 0.336 | 0.431 |
| (0.071, −0.125, 0.25) | −1.261 | −1.122 | −0.975 | −0.728 | −0.208 | −0.159 | −0.085 | 0.118 |
| (0.143, −0.125, 0.25) | −1.307 | −1.116 | −0.849 | −0.598 | −0.126 | −0.046 | −0.012 | 0.191 |
| (0.071, 0.125, 0.5) | −1.331 | −1.140 | −0.913 | −0.793 | −0.202 | −0.144 | −0.077 | 0.114 |
| (0.5, 0.125, 0.5) | −0.058 | −0.029 | 0.012 | 0.057 | 0.249 | 0.324 | 0.453 | 0.490 |
| (−0.357, 0.125, 0.5) | −0.634 | −0.511 | −0.352 | −0.153 | 0.394 | 0.458 | 0.498 | 0.599 |
| (0.143, 0.125, 0) | −1.372 | −1.026 | −0.961 | −0.519 | −0.086 | −0.015 | 0.013 | 0.171 |
| (0.286, 0.125, 0) | −0.865 | −0.623 | −0.587 | −0.497 | 0.310 | 0.408 | 0.413 | 0.510 |
| (0.071, 0.25, 0) | −1.381 | −1.056 | −0.955 | −0.583 | −0.444 | −0.317 | −0.173 | 0.013 |
| (0.286, 0.25, 0) | −0.769 | −0.552 | −0.516 | −0.403 | 0.013 | 0.095 | 0.235 | 0.470 |
| (0.071, 0.375, 0) | −1.172 | −0.939 | −0.894 | −0.874 | −0.603 | −0.380 | −0.217 | −0.013 |
| (−0.286, 0.375, 0.25) | −0.566 | −0.462 | −0.430 | −0.350 | −0.192 | −0.013 | 0.032 | 0.283 |
| (0.143, −0.375, 0.25) | −0.972 | −0.844 | −0.840 | −0.780 | −0.515 | −0.336 | −0.183 | 0.059 |
| (0.429, −0.375, 0.25) | −0.131 | −0.013 | 0.023 | 0.057 | 0.128 | 0.193 | 0.224 | 0.333 |
| (−0.214, −0.375, 0.25) | −0.808 | −0.691 | −0.631 | −0.557 | −0.307 | −0.249 | 0.013 | 0.170 |
| (0.071, 0.375, 0.5) | −1.115 | −0.979 | −0.940 | −0.870 | −0.592 | −0.422 | −0.220 | 0.013 |
| (−0.429, 0.375, 0.5) | −0.131 | −0.013 | 0.025 | 0.056 | 0.115 | 0.193 | 0.252 | 0.316 |
| (−0.357, 0.125, 0) | −0.633 | −0.515 | −0.339 | −0.178 | 0.390 | 0.458 | 0.494 | 0.610 |
| (0.5, 0.25, 0.25) | −0.040 | −0.022 | 0.014 | 0.047 | 0.206 | 0.294 | 0.334 | 0.413 |
| (0, −0.125, 0.25) | −1.313 | −1.017 | −0.976 | −0.775 | −0.240 | −0.194 | −0.125 | 0.080 |
| (−0.357, −0.125, 0.25) | −0.657 | −0.532 | −0.374 | −0.173 | 0.413 | 0.516 | 0.580 | 0.664 |
| (−0.071, 0.125, 0.5) | −1.332 | −1.125 | −0.904 | −0.794 | −0.208 | −0.160 | −0.084 | 0.116 |
| (0.143, 0.375, 0.25) | −1.059 | −0.811 | −0.760 | −0.749 | −0.490 | −0.248 | −0.134 | 0.015 |
| (0.286, −0.375, 0.25) | −0.536 | −0.468 | −0.405 | −0.390 | −0.157 | 0.015 | 0.133 | 0.217 |
| (0, 0, 0) | −1.220 | −1.196 | −0.744 | −0.714 | −0.074 | 0.035 | 0.045 | 0.094 |
| (−0.143, 0.125, 0) | −1.366 | −0.999 | −0.972 | −0.509 | −0.123 | −0.019 | −0.016 | 0.154 |
| (−0.071, 0.25, 0) | −1.375 | −1.038 | −0.957 | −0.602 | −0.461 | −0.328 | −0.183 | 0.016 |
| (0.214, 0.5, 0.25) | −0.863 | −0.784 | −0.748 | −0.633 | −0.412 | −0.194 | −0.054 | 0.145 |
| (0.5, 0.5, 0.5) | 0.023 | 0.051 | 0.084 | 0.099 | 0.189 | 0.211 | 0.247 | 0.330 |
| (0.071, 0.125, 0.25) | −1.220 | −1.140 | −1.023 | −0.691 | −0.190 | −0.144 | −0.079 | 0.101 |
| (0.286, 0.25, 0.25) | −0.774 | −0.552 | −0.519 | −0.393 | 0.017 | 0.129 | 0.269 | 0.473 |
| (−0.286, 0.25, 0.25) | −0.725 | −0.524 | −0.507 | −0.322 | −0.045 | 0.165 | 0.188 | 0.380 |
| (0.5, −0.125, 0.25) | −0.059 | −0.021 | 0.017 | 0.046 | 0.231 | 0.371 | 0.411 | 0.542 |
| (0.357, 0, 0) | −0.691 | −0.554 | −0.389 | −0.213 | 0.409 | 0.720 | 0.738 | 0.770 |
| (0, 0, 0.25) | −1.332 | −1.081 | −0.799 | −0.730 | −0.074 | 0.037 | 0.045 | 0.093 |
| (0.5, 0, 0.5) | −0.069 | −0.022 | 0.018 | 0.057 | 0.242 | 0.327 | 0.509 | 0.552 |
| (−0.143, 0.375, 0.5) | −0.970 | −0.846 | −0.841 | −0.780 | −0.507 | −0.347 | −0.164 | 0.035 |
| (0.5, 0.5, 0) | 0.019 | 0.052 | 0.090 | 0.110 | 0.180 | 0.222 | 0.242 | 0.331 |
| (0.286, 0.375, 0.25) | −0.625 | −0.473 | −0.393 | −0.379 | −0.228 | 0.056 | 0.073 | 0.298 |
| (0, 0, 0.5) | −1.435 | −0.993 | −0.880 | −0.731 | −0.073 | 0.039 | 0.045 | 0.091 |
| (0, 0.125, 0.5) | −1.380 | −0.987 | −0.944 | −0.834 | −0.249 | −0.197 | −0.119 | 0.073 |
| (−0.429, 0.25, 0.5) | −0.266 | −0.184 | 0.019 | 0.035 | 0.267 | 0.338 | 0.356 | 0.385 |
| (0.143, 0.25, 0) | −1.246 | −0.939 | −0.831 | −0.459 | −0.351 | −0.236 | −0.115 | 0.110 |
| (−0.071, 0.375, 0) | −1.163 | −0.955 | −0.891 | −0.873 | −0.615 | −0.368 | −0.217 | −0.020 |
| (0.5, 0.5, 0.25) | 0.021 | 0.052 | 0.087 | 0.104 | 0.184 | 0.217 | 0.245 | 0.331 |
| (0.5, −0.375, 0.25) | −0.022 | −0.020 | 0.051 | 0.074 | 0.142 | 0.254 | 0.284 | 0.342 |
| (0.286, 0.375, 0.5) | −0.596 | −0.475 | −0.443 | −0.380 | −0.173 | −0.020 | 0.096 | 0.327 |
| (−0.071, 0.375, 0.5) | −1.096 | −0.973 | −0.956 | −0.887 | −0.610 | −0.429 | −0.234 | 0.020 |
| (0.071, 0.25, 0.25) | −1.369 | −1.079 | −0.932 | −0.583 | −0.449 | −0.309 | −0.184 | 0.021 |
| (0.071, 0.25, 0.5) | −1.288 | −1.190 | −0.811 | −0.668 | −0.448 | −0.267 | −0.164 | −0.021 |
| (0.214, 0.375, 0) | −0.854 | −0.628 | −0.614 | −0.575 | −0.352 | −0.118 | −0.022 | 0.120 |
| (0.286, 0, 0.25) | −0.871 | −0.656 | −0.643 | −0.467 | 0.293 | 0.570 | 0.588 | 0.650 |
| (−0.071, 0.25, 0.25) | −1.354 | −1.079 | −0.915 | −0.602 | −0.467 | −0.318 | −0.195 | 0.022 |
| (0.071, 0, 0) | −1.173 | −1.151 | −0.930 | −0.680 | −0.023 | 0.081 | 0.092 | 0.130 |
| (0.071, 0, 0.25) | −1.281 | −1.040 | −0.931 | −0.748 | −0.023 | 0.076 | 0.092 | 0.133 |
| (−0.071, 0, 0.25) | −1.289 | −1.033 | −0.928 | −0.757 | −0.023 | 0.077 | 0.093 | 0.133 |
| (−0.071, 0.5, 0.25) | −1.190 | −1.093 | −1.045 | −0.910 | −0.616 | −0.371 | −0.318 | −0.023 |
| (0.429, −0.25, 0.25) | −0.254 | −0.191 | −0.023 | 0.104 | 0.257 | 0.341 | 0.361 | 0.394 |
| (0.071, 0, 0.5) | −1.385 | −0.955 | −0.922 | −0.836 | −0.023 | 0.073 | 0.092 | 0.136 |
| (0.214, −0.375, 0.25) | −0.780 | −0.668 | −0.639 | −0.602 | −0.352 | −0.201 | −0.024 | 0.125 |
| (0.357, −0.375, 0.25) | −0.297 | −0.263 | −0.181 | −0.132 | 0.025 | 0.196 | 0.204 | 0.263 |
| (−0.357, 0.25, 0.5) | −0.490 | −0.402 | −0.270 | −0.025 | 0.148 | 0.229 | 0.275 | 0.394 |
| (−0.214, 0.25, 0.5) | −0.937 | −0.838 | −0.468 | −0.460 | −0.254 | −0.025 | 0.044 | 0.190 |

For the density VASP printed:

```
       N       E                     dE             d eps       ncg     rms          rms(c)
DAV:   1    -0.144777448834E+04   -0.14478E+04   -0.10054E+01 10815   0.810E+00    0.179E+01
DAV:   2    -0.144706403243E+04    0.71046E+00   -0.58628E+00 14220   0.325E+00    0.536E+00
DAV:   3    -0.144708925137E+04   -0.25219E-01   -0.19627E-01 12585   0.950E-01    0.356E+00
DAV:   4    -0.144708567687E+04    0.35745E-02   -0.81972E-02 11715   0.480E-01    0.180E+00
DAV:   5    -0.144709056185E+04   -0.48850E-02   -0.19260E-02 13050   0.263E-01    0.542E-01
DAV:   6    -0.144709237607E+04   -0.18142E-02   -0.34862E-03 13710   0.154E-01    0.174E-01
DAV:   7    -0.144709292913E+04   -0.55306E-03   -0.99902E-04 10515   0.741E-02    0.528E-02
DAV:   8    -0.144709317043E+04   -0.24130E-03   -0.35233E-04  9045   0.471E-02    0.325E-02
DAV:   9    -0.144709322377E+04   -0.53335E-04   -0.60935E-05  7620   0.252E-02    0.180E-02
DAV:  10    -0.144709327070E+04   -0.46933E-04   -0.78880E-05  6900   0.288E-02    0.604E-03
DAV:  11    -0.144709328229E+04   -0.11590E-04   -0.25765E-05  5925   0.233E-02    0.414E-03
DAV:  12    -0.144709328573E+04   -0.34378E-05   -0.11847E-05  5880   0.184E-02
   1 F= -.14470933E+04 E0= -.14470312E+04  d E =-.124144E+00
```

### The Fermi surface

Counting the electrons on the fine mesh at 300 K puts the Fermi level −14 meV from VASP's. The sheets are:

| Band | Share of the zone filled | States per eV and cell | Speed (10⁶ m/s) | Width (eV) |
| --- | --- | --- | --- | --- |
| 122 | 0.996 | 0.236 | 0.23 | 1.76 |
| 123 | 0.990 | 0.559 | 0.22 | 1.59 |
| 124 | 0.980 | 0.852 | 0.26 | 1.46 |
| 125 | 0.957 | 1.47 | 0.25 | 1.29 |
| 126 | 0.907 | 2.16 | 0.26 | 1.21 |
| 127 | 0.817 | 2.03 | 0.34 | 1.10 |
| 128 | 0.722 | 1.63 | 0.43 | 1.19 |
| 129 | 0.624 | 1.53 | 0.50 | 1.18 |
| 130 | 0.534 | 1.82 | 0.45 | 1.17 |
| 131 | 0.457 | 1.96 | 0.44 | 1.24 |
| 132 | 0.402 | 1.80 | 0.49 | 1.24 |
| 133 | 0.335 | 2.04 | 0.40 | 1.07 |
| 134 | 0.208 | 2.99 | 0.31 | 1.01 |
| 135 | 0.070 | 2.19 | 0.38 | 0.90 |

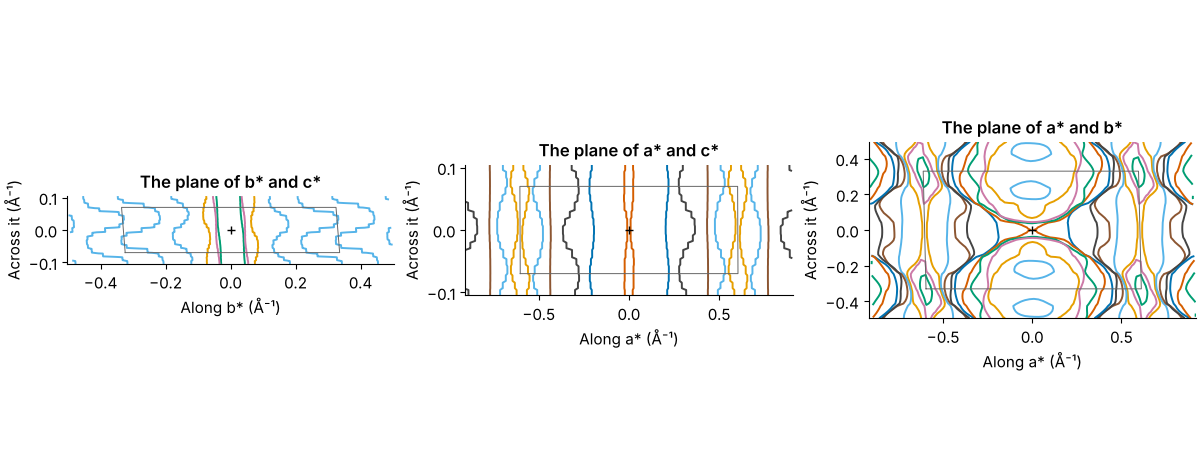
The Fermi surface of Fr5Hg (S95), cut by three planes through Γ, which the cross marks. The grey outline is one cell of the reciprocal lattice, whose a*, b* and c* lie along the Cartesian directions (1.00, −0.02, −0.01), (0.00, 1.00, −0.08) and (0.00, 0.00, 1.00). A long, thin plane is stretched, so its two axes have different scales. Colours tell neighbouring bands apart, and repeat.

### Conduction

With one time τ between collisions, σ/τ = e² ∑ vv (−∂f/∂E) over a unit volume. At 300 K, in 10¹⁹ S/(m s), it is:

```
   10.294     0.208     0.052
    0.208     8.180     0.064
    0.052     0.064     5.591
```

Each principal value gives a plasma energy ħ√(σ/τε₀). With one free path λ instead, σ/λ is the same sum with each term over its speed. In 10¹⁴ S/m² it is:

```
    2.679     0.062     0.008
    0.062     1.834     0.020
    0.008     0.020     1.218
```

14 bands cross the Fermi level, with 0.97 states per eV and atom and a root mean square speed of 0.38×10⁶ m/s. The unscreened plasma energies along the principal axes are 1.7, 2.0 and 2.2 eV. The product of the resistivity and the free path is 52×10⁻¹⁶ Ω m², the inverse of the mean σ/λ, which is for grains side by side.

| T (K) | Fermi level (meV) | States per eV and atom | σ/τ (S/(m s)) | σ/τ on the coarser mesh | S (μV/K) | S on the coarser mesh |
| --- | --- | --- | --- | --- | --- | --- |
| 300 | −14 | 0.974 | 8.02×10¹⁹ | 5.53×10¹⁹ | +9.1 | +2.7 |
| 600 | −16 | 0.958 | 8.00×10¹⁹ | 5.56×10¹⁹ | +13.9 | +5.7 |
| 900 | −19 | 0.943 | 7.99×10¹⁹ | 5.59×10¹⁹ | +14.6 | +8.3 |

### Limits

Two bands touch within 0.1 eV of the Fermi level. The Fourier series rounds that crossing, which tends to make the density of states too high and the speeds too low. Spin–orbit coupling, which is strong on Hg and Fr, may split bands and reshape the sheets. A mesh twice as coarse, on the same density, changes the mean σ/τ by 31%, and a Fourier series smooths the places where bands cross. Spin–orbit coupling is left out. The time between collisions wasn't calculated, since that needs the coupling to phonons, so no resistivity is predicted. One time for all carriers often gives a metal's Seebeck coefficient the wrong sign.

## Electron–phonon coupling and superconductivity of Fr5Hg in polymorph S95

Structure: S95 (P1), 24 atoms

Phonons scatter a metal's electrons between states at the Fermi level, and the strength λ of that scattering sets their extra mass and whether they pair. It is λ = N Σ ⟨|∂H/∂q|²⟩/ω², summed over the modes of a supercell, where N is its density of states for one spin, q is a mode's mass-weighted amplitude, and the mean is over pairs of states at the Fermi level.

The modes are sorted by frequency into groups. A group's modes are displaced together, each by A/ω with a random sign, so that the mean square change ΔH of the Hamiltonian is A² times the group's sum, apart from cross terms that average out over patterns of signs. A is set so that no atom moves by more than 0.04 Å. VASP calculates each arrangement forward and reversed. Its Hamiltonian is rebuilt among the states at rest within 2 eV of the Fermi level, from its levels and the overlaps of the smooth orbitals, and ΔH is half the difference of the two.

Gaussians stand for the Fermi surface, and their width is their standard deviation. S is the weighted sum of |ΔH|² over pairs of different states, and P their weight. Pairs that lie too close in wave vector for the supercell to tell apart have the rest of the weight, n² − P, where n is the mesh's own density of states. They take D, the variance of the states' own shifts. So the mean square is [S + (n² − P) D]/n², or S/P where P exceeds n².

The modes are those of the learned potential PET-MAD. The same runs correct their stiffness: r is DFT's restoring work on a group, −Σ F·u over the atoms' forces and displacements, over the potential's, which is A² for each mode. A group's coupling is then λ = N × mean square/(A² r), and its frequency is the potential's times √r.

### The density of states

The electron density of the primitive cell of 24 atoms was converged on a mesh of 5×3×1, in r²SCAN+rVV10:

```
ENCUT = 500
EDIFF = 2.4e-06
NBANDS = 152
ISMEAR = 0
SIGMA = 0.15
METAGGA = R2SCAN
LUSE_VDW = True
BPARAM = 11.95
CPARAM = 0.0093
ISYM = -1
```

```
       N       E                     dE             d eps       ncg     rms          rms(c)
DAV:   1    -0.143548796703E+04   -0.14355E+04   -0.88512E+00  3060   0.814E+00    0.150E+01
DAV:   2    -0.143504778360E+04    0.44018E+00   -0.42656E+00  3990   0.327E+00    0.393E+00
DAV:   3    -0.143506036031E+04   -0.12577E-01   -0.17810E-01  3825   0.940E-01    0.290E+00
DAV:   4    -0.143505699481E+04    0.33655E-02   -0.77857E-02  3855   0.523E-01    0.140E+00
DAV:   5    -0.143506126767E+04   -0.42729E-02   -0.20950E-02  3990   0.276E-01    0.425E-01
DAV:   6    -0.143506279573E+04   -0.15281E-02   -0.41634E-03  4245   0.156E-01    0.175E-01
DAV:   7    -0.143506316822E+04   -0.37249E-03   -0.64050E-04  3810   0.636E-02    0.744E-02
DAV:   8    -0.143506339509E+04   -0.22688E-03   -0.27575E-04  3150   0.431E-02    0.290E-02
DAV:   9    -0.143506346064E+04   -0.65543E-04   -0.88253E-05  3420   0.224E-02    0.124E-02
DAV:  10    -0.143506349702E+04   -0.36379E-04   -0.51940E-05  2700   0.182E-02    0.112E-02
DAV:  11    -0.143506350685E+04   -0.98293E-05   -0.20296E-05  2715   0.118E-02    0.348E-03
DAV:  12    -0.143506350854E+04   -0.16957E-05   -0.32895E-06  2340   0.567E-03
   1 F= -.14350635E+04 E0= -.14349443E+04  d E =-.238454E+00
 E-fermi :   1.2291
```

With that density and the kinetic-energy density held, the levels were found again on a mesh of 10×5×1, where the electrons fill them to 1.2275 eV. That mesh gives:

| Gaussians' width (eV) | States per eV, spin and cell at the Fermi level |
| --- | --- |
| 0.05 | 11.0267 |
| 0.1 | 10.7205 |
| 0.15 | 10.8956 |
| 0.2 | 10.9984 |
| 0.3 | 10.9508 |

With Gaussians of 0.1 eV, from −1 to +1 eV about the Fermi level in steps of 0.05 eV, it is:

```
4.573 4.852 5.001 5.072 5.183 5.477 6.008 6.678 7.287 7.680 7.863 8.002 8.290 8.771 9.314 9.749 10.013 10.171 10.319 10.502 10.720 11.008 11.431 12.005 12.640 13.184 13.514 13.597 13.509 13.360 13.171 12.850 12.333 11.763 11.454 11.678 12.541 14.037 16.098 18.491 20.721
```

λ and the Sommerfeld coefficient take the density of states at 0.05 eV, 0.919 per eV and atom, the narrowest width that agrees within a tenth with the 0.974 of the carriers' calculation, which interpolates the bands and smears them as at 300 K. Their difference is taken as its error, which that choice keeps under a tenth.

### The main supercell, of 24 atoms

Its vectors are 5.21, 9.56 and 45.16 Å long. The potential's phonons, in THz, are:

```
0.57i 0.57i 0.53i 0.52i 0.30i 0.23i 0.23i 0.14i 0.12i 0.10i 0.09i 0.09i 0.04i 0.07 0.07 0.09
0.11 0.12 0.14 0.15 0.18 0.18 0.20 0.21 0.25 0.28 0.29 0.29 0.30 0.32 0.36 0.38
0.40 0.41 0.43 0.45 0.54 0.58 0.59 0.59 0.68 0.71 0.74 0.76 0.80 0.82 0.84 0.84
0.85 0.87 0.89 0.92 0.94 0.96 0.99 1.05 1.10 1.14 1.19 1.26 1.27 1.31 1.38 1.39
1.45 1.59 1.62 1.66 1.75
```

| Group | Modes | From (THz) | To (THz) | Geometric mean (THz) | Share on Hg | Share on Fr |
| --- | --- | --- | --- | --- | --- | --- |
| 1 | 9 | 0.28 | 0.41 | 0.33 | 0.02 | 0.98 |
| 2 | 6 | 0.43 | 0.59 | 0.52 | 0.05 | 0.95 |
| 3 | 11 | 0.68 | 0.89 | 0.80 | 0.07 | 0.93 |
| 4 | 8 | 0.92 | 1.19 | 1.03 | 0.41 | 0.59 |
| 5 | 10 | 1.26 | 1.75 | 1.46 | 0.63 | 0.37 |

At rest, on a 5×3×1 mesh of 8 distinct wave vectors, VASP gave the lines below. Each batch of displaced runs had its own run at rest, so n and P can differ in their last digits from those shown.

```
       N       E                     dE             d eps       ncg     rms          rms(c)
DAV:   1    -0.143548796715E+04   -0.14355E+04   -0.88512E+00  3060   0.814E+00    0.150E+01
DAV:   2    -0.143504778361E+04    0.44018E+00   -0.42656E+00  3990   0.327E+00    0.393E+00
DAV:   3    -0.143506036032E+04   -0.12577E-01   -0.17810E-01  3825   0.940E-01    0.290E+00
DAV:   4    -0.143505699482E+04    0.33655E-02   -0.77857E-02  3855   0.523E-01    0.140E+00
DAV:   5    -0.143506126768E+04   -0.42729E-02   -0.20950E-02  3990   0.276E-01    0.425E-01
DAV:   6    -0.143506279574E+04   -0.15281E-02   -0.41634E-03  4245   0.156E-01    0.175E-01
DAV:   7    -0.143506316823E+04   -0.37249E-03   -0.64050E-04  3810   0.636E-02    0.744E-02
DAV:   8    -0.143506339511E+04   -0.22688E-03   -0.27575E-04  3150   0.431E-02    0.290E-02
DAV:   9    -0.143506346065E+04   -0.65544E-04   -0.88253E-05  3420   0.224E-02    0.124E-02
DAV:  10    -0.143506349703E+04   -0.36378E-04   -0.51940E-05  2700   0.182E-02    0.112E-02
DAV:  11    -0.143506350686E+04   -0.98285E-05   -0.20296E-05  2715   0.118E-02    0.348E-03
DAV:  12    -0.143506350855E+04   -0.16965E-05   -0.32895E-06  2340   0.567E-03
   1 F= -.14350635E+04 E0= -.14349443E+04  d E =-.238454E+00
 E-fermi :   1.2291
```

The root mean square force is 0.015 eV/Å. The levels within 0.45 eV of the Fermi level, measured from it, are:

```
Γ: −0.232 −0.058 0.003 0.055 0.067 0.086 0.112 0.122 0.155 0.330
(0, 0.333, 0): −0.359 −0.259 −0.141 0.024 0.082 0.364
(0.2, −0.333, 0): −0.450 −0.340 −0.180 −0.146 −0.042 −0.024 0.186 0.369 0.393
(0.2, 0, 0): −0.417 −0.375 −0.250 0.135 0.316 0.353 0.384 0.401 0.417 0.428
(0.2, 0.333, 0): −0.423 −0.292 −0.181 −0.162 −0.015 0.026 0.184 0.378 0.394
(0.4, −0.333, 0): −0.402 −0.289 −0.263 −0.141 0.003 0.056 0.089 0.125 0.141 0.162 0.197 0.255 0.310 0.330
(0.4, 0, 0): −0.329 −0.288 −0.010 0.071 0.332
(0.4, 0.333, 0): −0.426 −0.348 −0.344 −0.221 −0.073 0.028 0.035 0.108 0.212 0.236 0.316 0.363 0.403 0.409 0.450
```

With Gaussians of 0.15 eV this mesh has n = 10.2661 states per eV and spin, and its pairs of different states have the weight P = 108.5127 per eV².

As an example of the elements, these are the sizes in meV of pattern 1's ΔH among the levels nearest the Fermi level at Γ, which lie at −0.058, 0.003, 0.055, 0.067, 0.086 and 0.112 eV:

```
Group 1
   0.15    0.23    1.04    0.01    0.52    0.52
   0.23    0.10    0.54    0.53    1.75    0.79
   1.04    0.54    0.90    0.19    0.87    0.10
   0.01    0.53    0.19    0.80    0.99    0.39
   0.52    1.75    0.87    0.99    0.54    1.52
   0.52    0.79    0.10    0.39    1.52    2.72
Group 2
   0.15    0.09    0.04    0.27    0.41    0.47
   0.09    0.35    0.19    0.07    0.84    0.17
   0.04    0.19    0.05    0.35    0.52    0.67
   0.27    0.07    0.35    0.91    0.82    0.33
   0.41    0.84    0.52    0.82    0.44    0.32
   0.47    0.17    0.67    0.33    0.32    1.10
Group 3
   0.05    0.05    0.27    0.17    0.56    0.71
   0.05    0.25    1.09    0.32    0.74    0.74
   0.27    1.09    1.05    0.08    0.31    0.09
   0.17    0.32    0.08    0.55    0.28    0.29
   0.56    0.74    0.31    0.28    0.80    0.13
   0.71    0.74    0.09    0.29    0.13    0.10
Group 4
   0.10    0.10    0.20    0.14    0.32    0.47
   0.10    0.15    0.50    0.25    0.54    0.51
   0.20    0.50    0.75    0.07    0.03    0.13
   0.14    0.25    0.07    0.40    0.24    0.12
   0.32    0.54    0.03    0.24    0.35    0.01
   0.47    0.51    0.13    0.12    0.01    0.15
Group 5
   0.10    0.22    0.32    0.01    0.19    0.18
   0.22    0.10    0.32    0.78    0.63    0.21
   0.32    0.32    0.65    0.05    0.40    0.29
   0.01    0.78    0.05    1.10    0.14    0.94
   0.19    0.63    0.40    0.14    0.50    0.43
   0.18    0.21    0.29    0.94    0.43    0.55
```

Pattern 1. VASP's last line for each group, forward and then reversed:

```
   1 F= -.14350633E+04 E0= -.14349442E+04  d E =-.238376E+00
   1 F= -.14350621E+04 E0= -.14349429E+04  d E =-.238500E+00
   1 F= -.14350636E+04 E0= -.14349443E+04  d E =-.238603E+00
   1 F= -.14350597E+04 E0= -.14349406E+04  d E =-.238354E+00
   1 F= -.14350618E+04 E0= -.14349427E+04  d E =-.238129E+00
   1 F= -.14350590E+04 E0= -.14349395E+04  d E =-.238896E+00
   1 F= -.14350602E+04 E0= -.14349410E+04  d E =-.238452E+00
   1 F= -.14350610E+04 E0= -.14349417E+04  d E =-.238506E+00
   1 F= -.14350606E+04 E0= -.14349413E+04  d E =-.238496E+00
   1 F= -.14350574E+04 E0= -.14349382E+04  d E =-.238431E+00
```

| Group | A² (meV) | DFT's work (meV) | S (meV²/eV²) | D (meV²) | Mean square (meV²) | Its λ |
| --- | --- | --- | --- | --- | --- | --- |
| 1 | 0.0859 | 1.83 | 60.568 | 0.456 | 0.558 | 0.0263 |
| 2 | 0.3318 | 3.85 | 65.072 | 0.277 | 0.600 | 0.0113 |
| 3 | 0.6061 | 6.54 | 125.206 | 0.613 | 1.154 | 0.0191 |
| 4 | 0.7824 | 5.71 | 52.114 | 0.298 | 0.480 | 0.0073 |
| 5 | 0.7706 | 8.77 | 130.070 | 1.946 | 1.199 | 0.0147 |

Pattern 2. VASP's last line for each group, forward and then reversed:

```
   1 F= -.14350609E+04 E0= -.14349415E+04  d E =-.238779E+00
   1 F= -.14350634E+04 E0= -.14349443E+04  d E =-.238157E+00
   1 F= -.14350624E+04 E0= -.14349433E+04  d E =-.238288E+00
   1 F= -.14350621E+04 E0= -.14349427E+04  d E =-.238665E+00
   1 F= -.14350595E+04 E0= -.14349402E+04  d E =-.238508E+00
   1 F= -.14350623E+04 E0= -.14349430E+04  d E =-.238470E+00
   1 F= -.14350587E+04 E0= -.14349393E+04  d E =-.238651E+00
   1 F= -.14350597E+04 E0= -.14349405E+04  d E =-.238341E+00
   1 F= -.14350566E+04 E0= -.14349373E+04  d E =-.238579E+00
   1 F= -.14350582E+04 E0= -.14349390E+04  d E =-.238343E+00
```

| Group | A² (meV) | DFT's work (meV) | S (meV²/eV²) | D (meV²) | Mean square (meV²) | Its λ |
| --- | --- | --- | --- | --- | --- | --- |
| 1 | 0.1154 | 2.94 | 49.863 | 0.348 | 0.460 | 0.0161 |
| 2 | 0.2695 | 2.80 | 46.018 | 0.261 | 0.424 | 0.0099 |
| 3 | 0.4326 | 5.60 | 73.826 | 0.284 | 0.680 | 0.0158 |
| 4 | 1.1070 | 8.41 | 95.787 | 1.996 | 0.883 | 0.0095 |
| 5 | 1.0745 | 12.29 | 162.267 | 2.866 | 1.495 | 0.0131 |

Pattern 3. VASP's last line for each group, forward and then reversed:

```
   1 F= -.14350631E+04 E0= -.14349440E+04  d E =-.238151E+00
   1 F= -.14350616E+04 E0= -.14349422E+04  d E =-.238780E+00
   1 F= -.14350640E+04 E0= -.14349450E+04  d E =-.238094E+00
   1 F= -.14350593E+04 E0= -.14349399E+04  d E =-.238841E+00
   1 F= -.14350617E+04 E0= -.14349425E+04  d E =-.238358E+00
   1 F= -.14350586E+04 E0= -.14349392E+04  d E =-.238645E+00
   1 F= -.14350603E+04 E0= -.14349410E+04  d E =-.238656E+00
   1 F= -.14350614E+04 E0= -.14349423E+04  d E =-.238331E+00
   1 F= -.14350570E+04 E0= -.14349377E+04  d E =-.238602E+00
   1 F= -.14350589E+04 E0= -.14349397E+04  d E =-.238318E+00
```

| Group | A² (meV) | DFT's work (meV) | S (meV²/eV²) | D (meV²) | Mean square (meV²) | Its λ |
| --- | --- | --- | --- | --- | --- | --- |
| 1 | 0.0974 | 2.62 | 67.875 | 0.454 | 0.626 | 0.0259 |
| 2 | 0.4086 | 3.95 | 74.146 | 0.396 | 0.683 | 0.0105 |
| 3 | 0.5790 | 7.24 | 65.038 | 0.293 | 0.599 | 0.0104 |
| 4 | 0.7089 | 5.17 | 115.427 | 0.210 | 1.064 | 0.0179 |
| 5 | 0.9016 | 11.04 | 170.617 | 1.952 | 1.572 | 0.0164 |

Here N = 1 × 11.0267 = 11.0267 per eV, which is kept at every width. Averaged over the patterns:

| Group | r | Frequency times √r (THz) | λ at 0.05 eV | λ at 0.1 eV | λ at 0.15 eV | λ at 0.2 eV | λ at 0.3 eV |
| --- | --- | --- | --- | --- | --- | --- | --- |
| 1 | 2.730 | 0.55 | 0.0205 | 0.0247 | 0.0228 | 0.0217 | 0.0224 |
| 2 | 1.759 | 0.70 | 0.0101 | 0.0102 | 0.0106 | 0.0108 | 0.0113 |
| 3 | 1.098 | 0.83 | 0.0060 | 0.0105 | 0.0151 | 0.0184 | 0.0225 |
| 4 | 0.924 | 0.99 | 0.0091 | 0.0088 | 0.0116 | 0.0140 | 0.0178 |
| 5 | 1.169 | 1.58 | 0.0141 | 0.0128 | 0.0147 | 0.0161 | 0.0172 |
| Sum |  |  | 0.0598 | 0.0671 | 0.0747 | 0.0810 | 0.0912 |

### The coupling and the temperature

| Gaussians' width (eV) | States per eV and atom at the Fermi level | λ in 24 atoms, at a fixed density of states |
| --- | --- | --- |
| 0.05 | 0.9189 | 0.060 |
| 0.1 | 0.8934 | 0.067 |
| 0.15 | 0.9080 | 0.075 |
| 0.2 | 0.9165 | 0.081 |
| 0.3 | 0.9126 | 0.091 |

The main supercell's patterns give 0.079, 0.064 and 0.081 at 0.15 eV, and their mean is λ = 0.075. Each group's standard deviation over the patterns, as a share of its mean, is 0.25, 0.07, 0.29, 0.48 and 0.11. Times its part of λ and over √3, these give 0.0033, 0.0004, 0.0025, 0.0032 and 0.0010, which in quadrature are the sampling error. The other errors are the average's largest change over the widths at which its mesh keeps half its density of states, and the density of states' error, given above:

| Sampling | Difference from the smaller cell, its sampling included | Gaussians' width in the average | In the density of states | In quadrature |
| --- | --- | --- | --- | --- |
| 0.005 | not tested | 0.016 | 0.005 | 0.018 |

At 47.99 K for each THz the groups' frequencies are 26, 33, 40, 48 and 76 K. Weighted by their parts of λ, their logarithmic mean is ω_log = 40 K and their root mean square is ω₂ = 47 K.

Allen and Dynes's formula is Tc = f₁ f₂ (ω_log/1.2) exp[−1.04 (1 + λ)/(λ − μ* (1 + 0.62 λ))], with f₁ = [1 + (λ/(2.46 (1 + 3.8 μ*)))^(3/2)]^(1/3) and f₂ = 1 + (ω₂/ω_log − 1) λ²/(λ² + (1.82 (1 + 6.3 μ*) ω₂/ω_log)²). It is zero where the denominator isn't positive. For μ* = 0.1 the denominator is −0.030, f₁ = 1.001 and f₂ = 1.000. In K, at λ and at the two ends of its bar:

| Coulomb repulsion μ*, a setting | At λ = 0.07 | At λ = 0.06 | At λ = 0.09 |
| --- | --- | --- | --- |
| 0 | under 0.01 | under 0.01 | under 0.01 |
| 0.1 | under 0.01 | under 0.01 | under 0.01 |
| 0.13 | under 0.01 | under 0.01 | under 0.01 |
| 0.16 | under 0.01 | under 0.01 | under 0.01 |

The electrons' heat capacity is γT, with γ = (π²k²/3) × 0.9189 per eV and atom × (1 + λ) = 2.328 mJ/K² for a mole of atoms.

The density's relative error, 0.061, moves both factors, and λ's other errors come to 0.017, so γ's bar is 2.166 × √(0.017² + [0.061 × (1 + 2λ)]²) = 0.155 mJ/K².

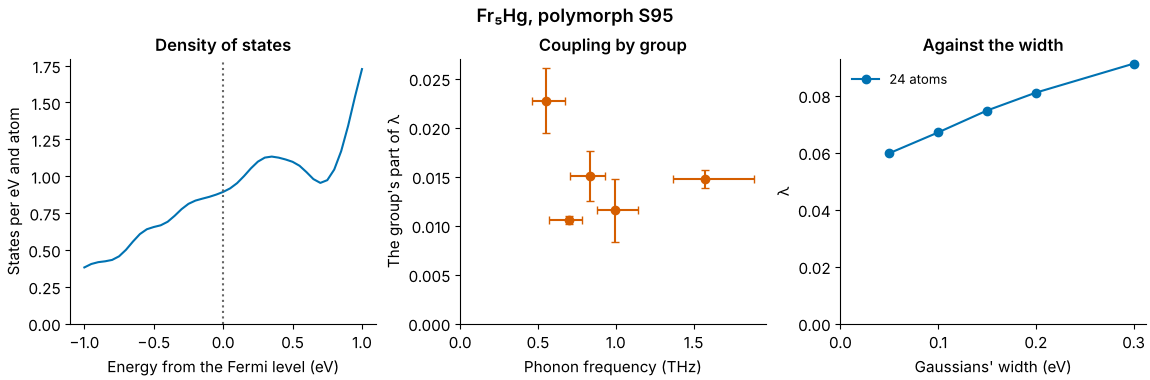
The density of states of both spins, with Gaussians of 0.1 eV (left). Each group of phonons' part of the coupling λ in the main supercell, with its range of frequencies and its sampling error (middle). The whole of λ against the width of the Gaussians that stand for the Fermi surface, at a fixed density of states (right).

### Limits

On this mesh pairs of different states have all the weight, so the states' own shifts add nothing to λ, which no bar covers.

The supercell is the primitive cell, so only the phonons at Γ are sampled, and no acoustic ones. No bar covers that, and it may be the largest error.

The Coulomb repulsion μ* wasn't calculated, so the temperature is given for several settings, and always with the same mean phonon.

Every mode takes its group's mean correction to the stiffness, though the coupling itself softens the modes that couple most. Using the mean therefore tends to underestimate λ, which no bar covers.

The theory is isotropic and harmonic. Spin polarisation, spin fluctuations and spin–orbit coupling are left out, and no bar covers those or the functional's error.

Relaxed in PET-MAD the atoms moved by up to 0.31 Å, so its curvatures were taken at DFT's positions.

Modes that are imaginary or under 0.25 THz in PET-MAD, which need not be so in DFT, are left out: 25 of the supercell's 69.

### Wall time and hardware

Phonons by finite displacements in PET-MAD, supercells of 24 atoms: 45 s of wall time on 16 virtual x86-64 CPUs (AMD EPYC), loading included

## Field gradients at the nuclei of Fr5Hg, polymorph S95

A nucleus with a spin above 1/2 isn't spherical, so its energy depends on its direction in the gradient of the electric field at its site. That gradient is a traceless tensor, zero at a cubic site, and comes mostly from the atom's own p and d electrons close to the nucleus. It is therefore a sensitive mark of how a site is bonded. Its principal values are ordered so that |Vxx| ≤ |Vyy| ≤ |Vzz|, and it is described by Vzz and the asymmetry η = |Vxx − Vyy|/|Vzz|. The sign of Vzz means little where η is near 1.

VASP finds the tensor from the all-electron density that the PAW method rebuilds inside each atom. The structures are held as they were relaxed in r²SCAN+rVV10, and the dispersion term, which hardly touches the density, is left out here. Each run is made in r²SCAN and again in LAK, a meta-GGA of another design, and the difference is the error bar. Each functional has its own zero of total energy, so the two energies can't be compared. The bar shows how far a value hangs on the functional, and leaves out the error of the structure, vibrations and spin–orbit coupling. Like atoms' values are averaged. A gradient under 0.005×10²¹ V/m² is within the numerical noise, and gets no η or coupling. 

The coupling C_Q = eQVzz/h sets the levels of H = h C_Q [3Iz² − I(I + 1) + η(Ix² − Iy²)]/(4I(2I − 1)), whose transitions in no magnetic field are the lines of quadrupole resonance. Nuclear constants, which are inputs: ²⁰¹Hg, spin 3/2, Q = 387 mb.

Polymorph S95 has the space group P1 and 24 atoms in its cell. Taken as metals: Fr5Hg, Fr, FrHg2.

For reference, Fr and FrHg2 are relaxed in the same way and put through the same calculation. They made up the lowest mixture of competing phases at 0 K in the learned potential of the structure search. DFT may favour another mixture, so a sample that split could hold other phases, with other spectra.

### Fr5Hg, polymorph S95

Within 0.02 Å its space group is P1, and its cell of 24 atoms has these vectors in Å, which fix x, y and z: a₁ = (5.2078, 0.0059, 0.0089); a₂ = (0.2281, 9.5523, -0.0192); a₃ = (0.6587, 3.7141, 44.9988). Each atom's number in VASP's tables for this cell (a supercell has its own), its site and its fractional coordinates are:

```
  1 Hg1   0.32397 0.09306 0.74826
  2 Hg2   0.82700 0.92060 0.74841
  3 Hg3   0.82438 0.58975 0.74786
  4 Hg4   0.32528 0.42154 0.74837
  5 Fr1   0.08015 0.08311 0.99907
  6 Fr2   0.52022 0.57610 0.99829
  7 Fr3   0.46581 0.24701 0.09918
  8 Fr4   0.94652 0.74755 0.09769
  9 Fr5   0.81829 0.40741 0.20077
 10 Fr6   0.35614 0.90971 0.19709
 11 Fr7   0.20180 0.59276 0.29780
 12 Fr8   0.71034 0.08088 0.29733
 13 Fr9   0.62765 0.74788 0.40207
 14 Fr10  0.10808 0.24810 0.39771
 15 Fr11  0.97116 0.94206 0.49859
 16 Fr12  0.41462 0.44002 0.49988
 17 Fr13  0.38397 0.12904 0.59934
 18 Fr14  0.85882 0.63066 0.59846
 19 Fr15  0.82853 0.27584 0.69556
 20 Fr16  0.33195 0.77746 0.69545
 21 Fr17  0.32060 0.73498 0.80095
 22 Fr18  0.81680 0.23440 0.80151
 23 Fr19  0.67780 0.90898 0.89966
 24 Fr20  0.16746 0.40315 0.89872
```

| Site | Atoms in the cell | Neighbours (within 1.2 times either atom's nearest, as they are or scaled by covalent radii, with no atom but hydrogen between; a cation among anions lists only those) |
| --- | --- | --- |
| Hg1 | 1 | 3 Hg at 3.06–3.14 Å; 6 Fr at 3.83–4.01 Å |
| Hg2 | 1 | 3 Hg at 3.06–3.16 Å; 6 Fr at 3.83–3.99 Å |
| Hg3 | 1 | 3 Hg at 3.03–3.16 Å; 6 Fr at 3.83–4.01 Å |
| Hg4 | 1 | 3 Hg at 3.03–3.14 Å; 6 Fr at 3.83–4.00 Å |
| Fr1 | 1 | 9 Fr at 5.21–5.48 Å |
| Fr2 | 1 | 9 Fr at 5.21–5.48 Å |
| Fr3 | 1 | 9 Fr at 5.21–5.45 Å |
| Fr4 | 1 | 9 Fr at 5.21–5.50 Å |
| Fr5 | 1 | 9 Fr at 5.18–5.50 Å |
| Fr6 | 1 | 9 Fr at 5.21–5.47 Å |
| Fr7 | 1 | 7 Fr at 5.21–5.42 Å |
| Fr8 | 1 | 7 Fr at 5.18–5.42 Å |
| Fr9 | 1 | 7 Fr at 5.21–5.44 Å |
| Fr10 | 1 | 9 Fr at 5.21–5.44 Å |
| Fr11 | 1 | 7 Fr at 5.21–5.35 Å |
| Fr12 | 1 | 7 Fr at 5.18–5.38 Å |
| Fr13 | 1 | 9 Fr at 5.18–5.46 Å |
| Fr14 | 1 | 9 Fr at 5.21–5.46 Å |
| Fr15 | 1 | 6 Hg at 3.83–3.99 Å; 1 Fr at 4.77 Å; 8 Fr at 5.21–5.48 Å |
| Fr16 | 1 | 6 Hg at 3.83–4.00 Å; 1 Fr at 4.75 Å; 8 Fr at 5.21–5.48 Å |
| Fr17 | 1 | 6 Hg at 3.83–4.01 Å; 1 Fr at 4.75 Å; 7 Fr at 5.21–5.49 Å |
| Fr18 | 1 | 6 Hg at 3.84–4.01 Å; 1 Fr at 4.77 Å; 7 Fr at 5.17–5.49 Å |
| Fr19 | 1 | 9 Fr at 5.21–5.42 Å |
| Fr20 | 1 | 9 Fr at 5.17–5.42 Å |

The main run is in r²SCAN, on a 8×5×1 mesh of k-points. Its settings, its last cycles and its gradients are:

```
ENCUT = 600
LASPH = True
EDIFF = 4.8e-06
ISMEAR = 0
SIGMA = 0.1
METAGGA = R2SCAN
LEFG = True

       N       E                     dE             d eps       ncg     rms          rms(c)
DAV:  10    -0.144709999751E+04   -0.62901E-04   -0.11686E-04  6256   0.291E-02    0.184E-02
DAV:  11    -0.144710001093E+04   -0.13421E-04   -0.28547E-05  5032   0.164E-02    0.544E-03
DAV:  12    -0.144710001487E+04   -0.39408E-05   -0.82482E-06  4832   0.132E-02
   1 F= -.14471000E+04 E0= -.14470342E+04  d E =-.131601E+00

Electric field gradients (V/A^2)
---------------------------------------------------------------------
 ion       V_xx      V_yy      V_zz      V_xy      V_xz      V_yz
---------------------------------------------------------------------
   1     -86.344  -106.131   192.475    -8.102    -2.139     1.058
   2     -91.592   -99.492   191.084    -8.401    -1.644    -0.200
   3     -99.888   -94.380   194.267    -6.896    -2.195     2.704
   4     -95.139  -100.827   195.967    -6.878    -1.521     3.972
   5       2.156    -4.451     2.295     3.678     2.210    -2.750
   6       2.823    -3.969     1.146     3.850     2.420    -2.098
   7       6.391    -0.826    -5.565     2.619     4.447    -2.552
   8       8.195     0.460    -8.655     1.409     1.415     0.561
   9       7.587     1.010    -8.596     4.091     4.376    -1.202
  10       6.326     1.361    -7.687     3.949     2.671    -1.803
  11       8.764     2.835   -11.600     2.354     1.226    -1.942
  12       8.520     1.074    -9.594     3.006     3.520    -2.418
  13       6.676     2.052    -8.727     3.211     1.575    -0.616
  14       7.929     0.034    -7.964     2.999     2.411    -3.321
  15       0.418    -3.994     3.576     4.362     1.713    -4.155
  16       0.087    -3.097     3.010     3.046     0.196    -7.239
  17      -2.039   -12.357    14.396    -0.306     0.972    -4.150
  18      -0.992   -12.049    13.041    -0.691    -2.084    -1.863
  19       8.395     3.072   -11.467    -1.349     1.954     1.311
  20       7.987     2.817   -10.804    -1.736    -2.145     0.760
  21       8.202     4.614   -12.816     2.327     1.923    -0.736
  22       6.146     6.156   -12.303     2.471     2.384     0.696
  23      -1.107    -9.700    10.807     2.972     1.410    -1.255
  24      -0.957   -12.320    13.277     3.657     4.214     0.025
```

For an error bar it is repeated in LAK, on a 8×5×1 mesh of k-points. Its settings, its last cycles and its gradients are:

```
ENCUT = 600
LASPH = True
EDIFF = 4.8e-06
ISMEAR = 0
SIGMA = 0.1
METAGGA = LAK
LEFG = True

       N       E                     dE             d eps       ncg     rms          rms(c)
DAV:  15     0.136396195579E+04   -0.84660E-05   -0.22143E-05  4864   0.112E-02    0.273E-03
DAV:  16     0.136396194785E+04   -0.79394E-05   -0.30446E-05  4864   0.130E-02    0.124E-03
DAV:  17     0.136396194463E+04   -0.32227E-05   -0.13726E-05  5096   0.102E-02
   1 F= 0.13639619E+04 E0= 0.13640237E+04  d E =-.123523E+00

Electric field gradients (V/A^2)
---------------------------------------------------------------------
 ion       V_xx      V_yy      V_zz      V_xy      V_xz      V_yz
---------------------------------------------------------------------
   1     -63.118   -68.623   131.740    -1.538    -1.902     0.868
   2     -67.021   -63.603   130.624    -1.840    -1.507     0.038
   3     -73.837   -59.351   133.188    -0.311    -2.024     2.542
   4     -70.384   -64.017   134.401    -0.357    -1.457     3.152
   5      -0.239    -9.821    10.060     0.966     2.091    -2.562
   6       0.194    -9.260     9.067     1.263     2.166    -3.287
   7       6.659    -3.030    -3.629     0.698     2.653    -2.474
   8       4.534     0.706    -5.241    -0.683     3.106    -0.292
   9       7.594    -0.287    -7.306     2.166     3.568    -1.785
  10       4.152     1.532    -5.684     2.186     2.817    -1.418
  11       5.387     2.573    -7.960     1.114     1.837    -1.726
  12       7.973    -0.612    -7.361     1.752     2.353    -2.416
  13       2.819     2.338    -5.157     0.345     2.340    -0.705
  14       8.364    -2.829    -5.535     0.280     2.099    -3.240
  15      -0.110   -10.375    10.485     1.535     2.572    -4.927
  16      -2.038    -8.552    10.590     1.087     0.007    -5.084
  17      -1.603   -11.409    13.012    -0.377     0.594    -3.285
  18      -2.326   -10.103    12.429    -1.092    -1.021    -1.383
  19       6.263     8.488   -14.752     0.979     2.192     0.648
  20       5.657     8.429   -14.086     0.972    -1.811     0.810
  21       6.303     9.645   -15.948     4.260     1.885    -0.697
  22       4.500    11.211   -15.712     4.145     1.672    -0.271
  23      -3.073    -7.100    10.173     0.906     1.841    -1.153
  24      -0.106   -11.349    11.456     1.727     3.329     0.012
```

At Hg4, atom 4 of the table, the tensor's principal values are -90.58, -105.45 and 196.03 V/Å². As 1 V/Å² is 10²⁰ V/m², Vzz = 19.603×10²¹ V/m², and η = |-9.058 − (-10.545)|/19.603 = 0.08. Its coupling is C_Q = eQVzz/h = 0.02418 × (387) × (19.603) = 183.437 MHz.

| Site | Atoms | Vzz (10²¹ V/m²) | η |
| --- | --- | --- | --- |
| Hg1 | 1 | +19.250 ± 6.073 | 0.13 ± 0.09 |
| Hg2 | 1 | +19.109 ± 6.046 | 0.10 ± 0.06 |
| Hg3 | 1 | +19.431 ± 6.107 | 0.08 ± 0.03 |
| Hg4 | 1 | +19.603 ± 6.157 | 0.08 ± 0.03 |
| Fr1 | 1 | -0.731 ± 0.342 | 0.23 ± 0.68 |
| Fr2 | 1 | -0.679 ± 0.330 | 0.51 ± 0.48 |
| Fr3 | 1 | -0.845 ± 0.115 | 0.94 ± 0.22 |
| Fr4 | 1 | -0.879 ± 0.265 | 0.95 ± 0.14 |
| Fr5 | 1 | +1.020 ± 0.146 | 0.99 ± <0.01 |
| Fr6 | 1 | -0.884 ± 0.195 | 0.96 ± 0.30 |
| Fr7 | 1 | -1.197 ± 0.345 | 0.60 ± 0.22 |
| Fr8 | 1 | -1.099 ± 0.238 | 0.81 ± 0.18 |
| Fr9 | 1 | -0.897 ± 0.311 | 0.87 ± 0.69 |
| Fr10 | 1 | -0.979 ± 0.111 | 0.85 ± 0.02 |
| Fr11 | 1 | -0.833 ± 0.365 | 0.30 ± 0.68 |
| Fr12 | 1 | -0.871 ± 0.315 | 0.86 ± 0.18 |
| Fr13 | 1 | +1.508 ± 0.161 | 0.72 ± 0.04 |
| Fr14 | 1 | +1.346 ± 0.089 | 0.82 ± 0.17 |
| Fr15 | 1 | -1.180 ± 0.319 | 0.50 ± 0.31 |
| Fr16 | 1 | -1.107 ± 0.322 | 0.59 ± 0.36 |
| Fr17 | 1 | -1.304 ± 0.311 | 0.45 ± 0.11 |
| Fr18 | 1 | -1.261 ± 0.325 | 0.40 ± 0.26 |
| Fr19 | 1 | +1.101 ± 0.053 | 0.95 ± 0.54 |
| Fr20 | 1 | +1.447 ± 0.211 | 0.86 ± 0.02 |

| Site | Nucleus | C_Q (MHz) | Lines with no applied or hyperfine field (MHz) |
| --- | --- | --- | --- |
| Hg1 | ²⁰¹Hg | +180.1 ± 56.8 | 90.3 |
| Hg2 | ²⁰¹Hg | +178.8 ± 56.6 | 89.5 |
| Hg3 | ²⁰¹Hg | +181.8 ± 57.1 | 91.0 |
| Hg4 | ²⁰¹Hg | +183.4 ± 57.6 | 91.8 |

### Fr, a competing phase

Within 0.02 Å its space group is Im-3m, and its cell of 1 atom has these vectors in Å, which fix x, y and z: a₁ = (4.3107, 2.4888, 1.7525); a₂ = (-4.3107, 2.4888, 1.7525); a₃ = (0.0000, -4.9776, 1.7525). Each atom's number in VASP's tables for this cell (a supercell has its own), its site and its fractional coordinates are:

```
  1 Fr1   0.00000 0.00000 0.00000
```

| Site | Atoms in the cell | Neighbours (within 1.2 times either atom's nearest, as they are or scaled by covalent radii, with no atom but hydrogen between; a cation among anions lists only those) |
| --- | --- | --- |
| Fr1 | 1 | 8 Fr at 5.26–5.28 Å |

The main run is in r²SCAN, on a 10×10×10 mesh of k-points. Its settings, its last cycles and its gradients are:

```
ENCUT = 600
LASPH = True
EDIFF = 2e-07
ISMEAR = 0
SIGMA = 0.1
METAGGA = R2SCAN
LEFG = True

       N       E                     dE             d eps       ncg     rms          rms(c)
DAV:   6    -0.624060276960E+02   -0.22014E-04   -0.34686E-05  3048   0.464E-02    0.656E-03
DAV:   7    -0.624060298776E+02   -0.21816E-05   -0.77387E-06  3540   0.218E-02    0.577E-03
DAV:   8    -0.624060300386E+02   -0.16105E-06   -0.11865E-06  4536   0.555E-03
   1 F= -.62406030E+02 E0= -.62401581E+02  d E =-.889895E-02

Electric field gradients (V/A^2)
---------------------------------------------------------------------
 ion       V_xx      V_yy      V_zz      V_xy      V_xz      V_yz
---------------------------------------------------------------------
   1      -0.639    -0.639     1.278    -0.000    -0.000    -0.000
```

For an error bar it is repeated in LAK, on a 10×10×10 mesh of k-points. Its settings, its last cycles and its gradients are:

```
ENCUT = 600
LASPH = True
EDIFF = 2e-07
ISMEAR = 0
SIGMA = 0.1
METAGGA = LAK
LEFG = True

       N       E                     dE             d eps       ncg     rms          rms(c)
DAV:  10     0.566631710501E+02   -0.52493E-06   -0.64970E-07  3032   0.535E-03    0.174E-03
DAV:  11     0.566631707409E+02   -0.30918E-06   -0.20999E-07  3108   0.292E-03    0.784E-04
DAV:  12     0.566631706279E+02   -0.11299E-06   -0.17747E-07  2960   0.256E-03
   1 F= 0.56663171E+02 E0= 0.56667373E+02  d E =-.840385E-02

Electric field gradients (V/A^2)
---------------------------------------------------------------------
 ion       V_xx      V_yy      V_zz      V_xy      V_xz      V_yz
---------------------------------------------------------------------
   1      -0.497    -0.497     0.995     0.000    -0.000    -0.000
```

At Fr1, atom 1 of the table, the tensor's principal values are -0.64, -0.64 and 1.28 V/Å². As 1 V/Å² is 10²⁰ V/m², Vzz = 0.128×10²¹ V/m², and η = |-0.064 − (-0.064)|/0.128 = 0.00.

| Site | Atoms | Vzz (10²¹ V/m²) | η |
| --- | --- | --- | --- |
| Fr1 | 1 | +0.128 ± 0.028 | 0.00 ± <0.01 |

### FrHg2, a competing phase

Within 0.02 Å its space group is Cc, and its cell of 6 atoms has these vectors in Å, which fix x, y and z: a₁ = (5.6182, 0.0287, 0.0220); a₂ = (2.8273, 6.3230, 0.1037); a₃ = (2.8250, -0.4924, 6.3054). Each atom's number in VASP's tables for this cell (a supercell has its own), its site and its fractional coordinates are:

```
  1 Hg1   0.06958 0.09203 0.76455
  2 Hg2   0.93030 0.90711 0.23692
  3 Hg2   0.43134 0.73624 0.40652
  4 Hg1   0.56830 0.26542 0.59317
  5 Fr1   0.75035 0.68788 0.81104
  6 Fr1   0.25012 0.31132 0.18779
```

| Site | Atoms in the cell | Neighbours (within 1.2 times either atom's nearest, as they are or scaled by covalent radii, with no atom but hydrogen between; a cation among anions lists only those) |
| --- | --- | --- |
| Hg1 | 2 | 4 Hg at 3.08–3.27 Å; 6 Fr at 3.75–4.08 Å |
| Hg2 | 2 | 4 Hg at 3.08–3.27 Å; 6 Fr at 3.75–4.10 Å |
| Fr1 | 2 | 12 Hg at 3.75–4.10 Å; 4 Fr at 4.46–4.47 Å |

The main run is in r²SCAN, on a 9×7×7 mesh of k-points. Its settings, its last cycles and its gradients are:

```
ENCUT = 600
LASPH = True
EDIFF = 1.2e-06
ISMEAR = 0
SIGMA = 0.1
METAGGA = R2SCAN
LEFG = True

       N       E                     dE             d eps       ncg     rms          rms(c)
DAV:   8    -0.323503276416E+03   -0.21504E-05   -0.20701E-06 19552   0.120E-02    0.401E-03
DAV:   9    -0.323503277850E+03   -0.14339E-05   -0.82103E-07 17616   0.867E-03    0.265E-03
DAV:  10    -0.323503277492E+03    0.35768E-06   -0.34038E-07 17528   0.745E-03
   1 F= -.32350328E+03 E0= -.32349435E+03  d E =-.178647E-01

Electric field gradients (V/A^2)
---------------------------------------------------------------------
 ion       V_xx      V_yy      V_zz      V_xy      V_xz      V_yz
---------------------------------------------------------------------
   1     -71.664    89.775   -18.111    -1.818    -1.632     2.817
   2     -76.600    91.320   -14.720    -1.728    -1.586     3.285
   3     -75.187   -15.164    90.351    -2.236    -0.412    -5.982
   4     -71.180   -18.625    89.805    -2.104    -0.738    -5.756
   5     -23.460    10.380    13.080     3.106     3.521    14.134
   6     -23.260     9.601    13.659     3.128     3.521    13.983
```

For an error bar it is repeated in LAK, on a 9×7×7 mesh of k-points. Its settings, its last cycles and its gradients are:

```
ENCUT = 600
LASPH = True
EDIFF = 1.2e-06
ISMEAR = 0
SIGMA = 0.1
METAGGA = LAK
LEFG = True

       N       E                     dE             d eps       ncg     rms          rms(c)
DAV:   8     0.344372510964E+03   -0.44492E-05   -0.41507E-05 31704   0.445E-02    0.241E-02
DAV:   9     0.344372509037E+03   -0.19268E-05   -0.47620E-06 20736   0.269E-02    0.712E-03
DAV:  10     0.344372509270E+03    0.23303E-06   -0.11009E-06 17624   0.110E-02
   1 F= 0.34437251E+03 E0= 0.34438141E+03  d E =-.177969E-01

Electric field gradients (V/A^2)
---------------------------------------------------------------------
 ion       V_xx      V_yy      V_zz      V_xy      V_xz      V_yz
---------------------------------------------------------------------
   1     -56.908    68.589   -11.681    -1.804    -1.495    -9.065
   2     -61.004    69.854    -8.850    -1.645    -1.473    -8.610
   3     -59.833    -7.067    66.900    -1.995    -0.465   -15.281
   4     -56.662    -9.909    66.571    -1.866    -0.810   -15.056
   5     -18.221     7.569    10.652     3.814     3.901    14.518
   6     -17.894     6.983    10.911     3.724     4.023    14.369
```

At Hg2, atom 2 of the table, the tensor's principal values are -15.10, -75.96 and 91.06 V/Å². As 1 V/Å² is 10²⁰ V/m², Vzz = 9.106×10²¹ V/m², and η = |-1.510 − (-7.596)|/9.106 = 0.67. Its coupling is C_Q = eQVzz/h = 0.02418 × (387) × (9.106) = 85.215 MHz.

| Site | Atoms | Vzz (10²¹ V/m²) | η |
| --- | --- | --- | --- |
| Hg1 | 2 | +8.999 ± 2.047 | 0.59 ± 0.05 |
| Hg2 | 2 | +9.106 ± 2.070 | 0.67 ± 0.05 |
| Fr1 | 2 | +2.629 ± 0.200 | 0.81 ± 0.27 |

| Site | Nucleus | C_Q (MHz) | Lines with no applied or hyperfine field (MHz) |
| --- | --- | --- | --- |
| Hg1 | ²⁰¹Hg | +84.2 ± 19.2 | 44.5 |
| Hg2 | ²⁰¹Hg | +85.2 ± 19.4 | 45.7 |

### Pictures

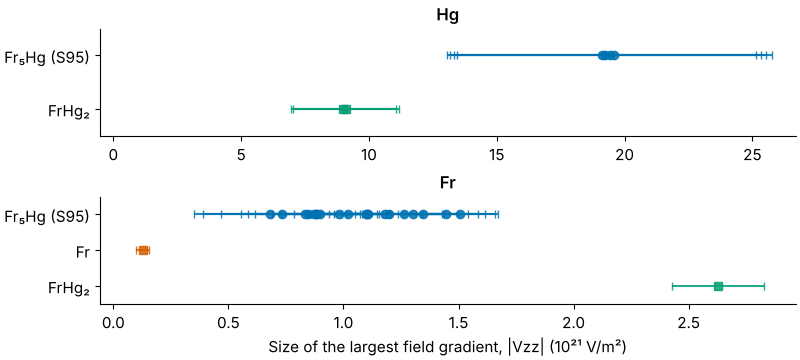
The size of the largest principal field gradient, |Vzz|, at each site of Fr5Hg (S95), as circles, and of its competing phases, as squares, in VASP's r²SCAN. A bar is the change to LAK. Each element has its own scale.


Each is the whole time from the start to the converged result. Like runs can differ several times over from one machine to another.

```
```

Further known sources of error: the PAW files or their frozen cores.

## Core-level photoemission of Fr5Hg, polymorph S95

A core electron's binding energy is the cost of taking it out, and has two parts. The first is the depth of its level in the ground state, which follows the electrostatic potential at the atom. The second is the energy that the other electrons gain as they screen the hole. The second's change between crystals can outweigh the first's, so both are calculated. What the hole adds to the depth is E(hole) − E(ground) + the level in that supercell + the images' correction, or in a metal less the Fermi level in place of that correction. Softer PAW files move the zero of all levels, so a supercell's level differs from that in the crystal's own cell.

The depths come from the crystal's own cell, in r²SCAN at a cutoff of 500 eV, on the structure that r²SCAN+rVV10 relaxed. They are repeated in LAK, a meta-GGA of another design, for an error bar. A level includes exchange and correlation, and feels the potential over its own shell, so its shifts differ from shell to shell, and from those of the electrostatic potential at the core. The holes are made one at a time in supercells, in the same functional at 450 eV with the atoms held, and with softer PAW files for the atoms that only screen. They are made on sites that are picked to differ in depth and in neighbours, and each other site takes the screening of the one that is most like it in both.

Every energy with a hole holds a constant of that atom's PAW file, so the sums below aren't binding energies, and only their differences between crystals or sites have meaning. Each crystal's energies are counted from its own valence top, or from its Fermi level if it has no gap. A spectrometer counts from the Fermi level, whose place in a gap depends on the sample, so a measurement would shift all of one insulator's lines together, and their spacings are the safer test. Spin–orbit partners, multiplets and satellites aren't calculated.

Polymorph S95 has the space group P1 and 24 atoms in its cell. Taken as metals: Fr5Hg, Fr, FrHg2.

For reference, Fr and FrHg2 are relaxed in the same way and put through the same calculation. They made up the lowest mixture of competing phases at 0 K in the learned potential of the structure search. DFT may favour another mixture, so a sample that split could hold other phases, with other spectra.

### Fr5Hg, polymorph S95

Within 0.02 Å its space group is P1, and its cell of 24 atoms has these vectors in Å, which fix x, y and z: a₁ = (5.2078, 0.0059, 0.0089); a₂ = (0.2281, 9.5523, -0.0192); a₃ = (0.6587, 3.7141, 44.9988). Each atom's number in VASP's tables for this cell (a supercell has its own), its site and its fractional coordinates are:

(This output is printed above, under “Field gradients at the nuclei of Fr5Hg, polymorph S95”.)

(This table is printed above, under “Field gradients at the nuclei of Fr5Hg, polymorph S95”.)

The ground state in r²SCAN, on a 7×4×1 mesh, where the Fermi level is at 1.2801 eV. Its core levels, by atom, are:

```
       N       E                     dE             d eps       ncg     rms          rms(c)
DAV:  12    -0.144712907566E+04   -0.18662E-05   -0.76572E-06  3640   0.946E-03
   1 F= -.14471291E+04 E0= -.14470710E+04  d E =-.116235E+00

the core state eigenenergies are
   1-  1s -83359.8788  2s -14815.0470  2p -12782.9020  3s  -3533.6621  3p  -2944.9380
       3d  -2327.5595  4s   -786.7582  4p   -592.6910  4d   -362.2121  4f   -106.4936
   2-  1s -83359.8781  2s -14815.0461  2p -12782.9012  3s  -3533.6611  3p  -2944.9370
       3d  -2327.5585  4s   -786.7571  4p   -592.6899  4d   -362.2110  4f   -106.4925
   3-  1s -83359.8766  2s -14815.0449  2p -12782.8999  3s  -3533.6601  3p  -2944.9360
       3d  -2327.5575  4s   -786.7564  4p   -592.6892  4d   -362.2103  4f   -106.4918
   4-  1s -83359.8763  2s -14815.0447  2p -12782.8997  3s  -3533.6600  3p  -2944.9360
       3d  -2327.5574  4s   -786.7564  4p   -592.6892  4d   -362.2104  4f   -106.4919
   5-  1s-101601.6957  2s -18632.2073  2p -15753.4887  3s  -4617.0010  3p  -3803.9750
       3d  -3041.2350  4s  -1128.7799  4p   -861.5248  4d   -572.3443  4f   -258.7657
       5s   -227.6574  5p   -148.3795  5d    -60.4235
   6-  1s-101601.6984  2s -18632.2100  2p -15753.4914  3s  -4617.0037  3p  -3803.9777
       3d  -3041.2377  4s  -1128.7826  4p   -861.5274  4d   -572.3469  4f   -258.7683
       5s   -227.6599  5p   -148.3820  5d    -60.4259
   7-  1s-101601.7095  2s -18632.2210  2p -15753.5024  3s  -4617.0146  3p  -3803.9886
       3d  -3041.2486  4s  -1128.7934  4p   -861.5383  4d   -572.3578  4f   -258.7791
       5s   -227.6706  5p   -148.3926  5d    -60.4364
   8-  1s-101601.7029  2s -18632.2144  2p -15753.4958  3s  -4617.0080  3p  -3803.9820
       3d  -3041.2420  4s  -1128.7867  4p   -861.5316  4d   -572.3511  4f   -258.7724
       5s   -227.6638  5p   -148.3858  5d    -60.4295
   9-  1s-101601.7082  2s -18632.2198  2p -15753.5012  3s  -4617.0135  3p  -3803.9875
       3d  -3041.2475  4s  -1128.7923  4p   -861.5372  4d   -572.3567  4f   -258.7780
       5s   -227.6696  5p   -148.3916  5d    -60.4354
  10-  1s-101601.6975  2s -18632.2091  2p -15753.4905  3s  -4617.0028  3p  -3803.9768
       3d  -3041.2368  4s  -1128.7818  4p   -861.5267  4d   -572.3462  4f   -258.7675
       5s   -227.6593  5p   -148.3814  5d    -60.4253
  11-  1s-101601.7038  2s -18632.2154  2p -15753.4968  3s  -4617.0090  3p  -3803.9830
       3d  -3041.2430  4s  -1128.7878  4p   -861.5327  4d   -572.3522  4f   -258.7735
       5s   -227.6650  5p   -148.3870  5d    -60.4308
  12-  1s-101601.7110  2s -18632.2226  2p -15753.5040  3s  -4617.0162  3p  -3803.9902
       3d  -3041.2502  4s  -1128.7951  4p   -861.5399  4d   -572.3594  4f   -258.7808
       5s   -227.6723  5p   -148.3944  5d    -60.4382
  13-  1s-101601.7055  2s -18632.2171  2p -15753.4985  3s  -4617.0107  3p  -3803.9847
       3d  -3041.2447  4s  -1128.7895  4p   -861.5343  4d   -572.3538  4f   -258.7752
       5s   -227.6666  5p   -148.3885  5d    -60.4323
  14-  1s-101601.7187  2s -18632.2301  2p -15753.5115  3s  -4617.0237  3p  -3803.9977
       3d  -3041.2577  4s  -1128.8023  4p   -861.5471  4d   -572.3666  4f   -258.7879
       5s   -227.6791  5p   -148.4010  5d    -60.4446
  15-  1s-101601.6982  2s -18632.2098  2p -15753.4912  3s  -4617.0035  3p  -3803.9775
       3d  -3041.2375  4s  -1128.7825  4p   -861.5274  4d   -572.3468  4f   -258.7682
       5s   -227.6600  5p   -148.3821  5d    -60.4260
  16-  1s-101601.6988  2s -18632.2103  2p -15753.4917  3s  -4617.0040  3p  -3803.9780
       3d  -3041.2380  4s  -1128.7829  4p   -861.5278  4d   -572.3472  4f   -258.7686
       5s   -227.6602  5p   -148.3823  5d    -60.4262
  17-  1s-101601.7522  2s -18632.2639  2p -15753.5453  3s  -4617.0575  3p  -3804.0315
       3d  -3041.2915  4s  -1128.8365  4p   -861.5814  4d   -572.4009  4f   -258.8223
       5s   -227.7140  5p   -148.4362  5d    -60.4803
  18-  1s-101601.7493  2s -18632.2609  2p -15753.5423  3s  -4617.0546  3p  -3804.0286
       3d  -3041.2886  4s  -1128.8335  4p   -861.5784  4d   -572.3978  4f   -258.8192
       5s   -227.7109  5p   -148.4330  5d    -60.4771
  19-  1s-101601.1476  2s -18631.6567  2p -15752.9381  3s  -4616.4502  3p  -3803.4243
       3d  -3040.6841  4s  -1128.2291  4p   -860.9739  4d   -571.7933  4f   -258.2147
       5s   -227.1062  5p   -147.8280  5d    -59.8703
  20-  1s-101601.1489  2s -18631.6579  2p -15752.9394  3s  -4616.4514  3p  -3803.4255
       3d  -3040.6853  4s  -1128.2302  4p   -860.9750  4d   -571.7944  4f   -258.2158
       5s   -227.1071  5p   -147.8289  5d    -59.8711
  21-  1s-101601.1492  2s -18631.6582  2p -15752.9396  3s  -4616.4517  3p  -3803.4257
       3d  -3040.6855  4s  -1128.2304  4p   -860.9751  4d   -571.7945  4f   -258.2159
       5s   -227.1071  5p   -147.8288  5d    -59.8709
  22-  1s-101601.1617  2s -18631.6707  2p -15752.9522  3s  -4616.4642  3p  -3803.4382
       3d  -3040.6981  4s  -1128.2428  4p   -860.9876  4d   -571.8070  4f   -258.2284
       5s   -227.1195  5p   -147.8412  5d    -59.8833
  23-  1s-101601.7474  2s -18632.2590  2p -15753.5404  3s  -4617.0526  3p  -3804.0266
       3d  -3041.2866  4s  -1128.8315  4p   -861.5763  4d   -572.3958  4f   -258.8172
       5s   -227.7088  5p   -148.4309  5d    -60.4748
  24-  1s-101601.7533  2s -18632.2650  2p -15753.5464  3s  -4617.0587  3p  -3804.0327
       3d  -3041.2927  4s  -1128.8376  4p   -861.5825  4d   -572.4020  4f   -258.8234
       5s   -227.7151  5p   -148.4373  5d    -60.4813
```

The ground state in LAK, on a 7×4×1 mesh, where the Fermi level is at 1.3298 eV. Its core levels, by atom, are:

```
       N       E                     dE             d eps       ncg     rms          rms(c)
DAV:  16     0.136399194907E+04   -0.25426E-05   -0.64188E-06  3496   0.966E-03
   1 F= 0.13639919E+04 E0= 0.13640481E+04  d E =-.112353E+00

the core state eigenenergies are
   1-  1s -83394.7773  2s -14837.2236  2p -12807.2677  3s  -3543.7453  3p  -2955.6080
       3d  -2339.5925  4s   -791.6399  4p   -597.5133  4d   -367.0996  4f   -110.7835
   2-  1s -83394.7761  2s -14837.2223  2p -12807.2664  3s  -3543.7438  3p  -2955.6066
       3d  -2339.5911  4s   -791.6383  4p   -597.5116  4d   -367.0979  4f   -110.7818
   3-  1s -83394.7746  2s -14837.2211  2p -12807.2652  3s  -3543.7429  3p  -2955.6057
       3d  -2339.5902  4s   -791.6378  4p   -597.5112  4d   -367.0975  4f   -110.7815
   4-  1s -83394.7755  2s -14837.2220  2p -12807.2661  3s  -3543.7440  3p  -2955.6067
       3d  -2339.5912  4s   -791.6390  4p   -597.5124  4d   -367.0987  4f   -110.7827
   5-  1s-101637.6637  2s -18656.8249  2p -15780.8718  3s  -4628.7585  3p  -3816.4583
       3d  -3055.0935  4s  -1134.6503  4p   -867.3057  4d   -578.3133  4f   -264.4281
       5s   -230.4366  5p   -150.8508  5d    -62.4474
   6-  1s-101637.6658  2s -18656.8269  2p -15780.8738  3s  -4628.7605  3p  -3816.4604
       3d  -3055.0955  4s  -1134.6522  4p   -867.3076  4d   -578.3153  4f   -264.4300
       5s   -230.4385  5p   -150.8526  5d    -62.4492
   7-  1s-101637.6746  2s -18656.8357  2p -15780.8826  3s  -4628.7692  3p  -3816.4691
       3d  -3055.1042  4s  -1134.6608  4p   -867.3162  4d   -578.3238  4f   -264.4385
       5s   -230.4469  5p   -150.8610  5d    -62.4575
   8-  1s-101637.6710  2s -18656.8320  2p -15780.8789  3s  -4628.7654  3p  -3816.4653
       3d  -3055.1005  4s  -1134.6570  4p   -867.3123  4d   -578.3199  4f   -264.4347
       5s   -230.4429  5p   -150.8569  5d    -62.4534
   9-  1s-101637.6714  2s -18656.8326  2p -15780.8795  3s  -4628.7661  3p  -3816.4660
       3d  -3055.1011  4s  -1134.6578  4p   -867.3132  4d   -578.3208  4f   -264.4356
       5s   -230.4440  5p   -150.8581  5d    -62.4547
  10-  1s-101637.6631  2s -18656.8243  2p -15780.8712  3s  -4628.7579  3p  -3816.4578
       3d  -3055.0929  4s  -1134.6497  4p   -867.3051  4d   -578.3127  4f   -264.4275
       5s   -230.4361  5p   -150.8502  5d    -62.4469
  11-  1s-101637.6676  2s -18656.8288  2p -15780.8757  3s  -4628.7622  3p  -3816.4621
       3d  -3055.0973  4s  -1134.6538  4p   -867.3092  4d   -578.3168  4f   -264.4316
       5s   -230.4399  5p   -150.8539  5d    -62.4505
  12-  1s-101637.6728  2s -18656.8340  2p -15780.8809  3s  -4628.7675  3p  -3816.4674
       3d  -3055.1025  4s  -1134.6592  4p   -867.3146  4d   -578.3222  4f   -264.4369
       5s   -230.4454  5p   -150.8595  5d    -62.4560
  13-  1s-101637.6718  2s -18656.8330  2p -15780.8798  3s  -4628.7664  3p  -3816.4663
       3d  -3055.1014  4s  -1134.6579  4p   -867.3133  4d   -578.3209  4f   -264.4356
       5s   -230.4439  5p   -150.8579  5d    -62.4544
  14-  1s-101637.6810  2s -18656.8421  2p -15780.8889  3s  -4628.7754  3p  -3816.4753
       3d  -3055.1104  4s  -1134.6668  4p   -867.3221  4d   -578.3297  4f   -264.4445
       5s   -230.4525  5p   -150.8665  5d    -62.4629
  15-  1s-101637.6663  2s -18656.8275  2p -15780.8744  3s  -4628.7611  3p  -3816.4610
       3d  -3055.0961  4s  -1134.6529  4p   -867.3083  4d   -578.3160  4f   -264.4308
       5s   -230.4394  5p   -150.8535  5d    -62.4501
  16-  1s-101637.6652  2s -18656.8264  2p -15780.8733  3s  -4628.7599  3p  -3816.4598
       3d  -3055.0949  4s  -1134.6517  4p   -867.3071  4d   -578.3147  4f   -264.4295
       5s   -230.4380  5p   -150.8521  5d    -62.4487
  17-  1s-101637.6976  2s -18656.8589  2p -15780.9058  3s  -4628.7925  3p  -3816.4924
       3d  -3055.1275  4s  -1134.6844  4p   -867.3399  4d   -578.3475  4f   -264.4623
       5s   -230.4709  5p   -150.8852  5d    -62.4818
  18-  1s-101637.6972  2s -18656.8585  2p -15780.9054  3s  -4628.7920  3p  -3816.4919
       3d  -3055.1270  4s  -1134.6839  4p   -867.3393  4d   -578.3469  4f   -264.4617
       5s   -230.4702  5p   -150.8844  5d    -62.4810
  19-  1s-101637.2472  2s -18656.4087  2p -15780.4554  3s  -4628.3455  3p  -3816.0455
       3d  -3054.6802  4s  -1134.2419  4p   -866.8977  4d   -577.9057  4f   -264.0207
       5s   -230.0378  5p   -150.4538  5d    -62.0526
  20-  1s-101637.2495  2s -18656.4109  2p -15780.4576  3s  -4628.3476  3p  -3816.0476
       3d  -3054.6823  4s  -1134.2439  4p   -866.8997  4d   -577.9076  4f   -264.0226
       5s   -230.0395  5p   -150.4554  5d    -62.0542
  21-  1s-101637.2487  2s -18656.4101  2p -15780.4568  3s  -4628.3467  3p  -3816.0467
       3d  -3054.6814  4s  -1134.2428  4p   -866.8986  4d   -577.9065  4f   -264.0215
       5s   -230.0382  5p   -150.4540  5d    -62.0528
  22-  1s-101637.2601  2s -18656.4214  2p -15780.4682  3s  -4628.3580  3p  -3816.0580
       3d  -3054.6927  4s  -1134.2541  4p   -866.9098  4d   -577.9178  4f   -264.0328
       5s   -230.0493  5p   -150.4651  5d    -62.0638
  23-  1s-101637.6944  2s -18656.8557  2p -15780.9026  3s  -4628.7892  3p  -3816.4890
       3d  -3055.1242  4s  -1134.6809  4p   -867.3363  4d   -578.3439  4f   -264.4587
       5s   -230.4671  5p   -150.8813  5d    -62.4778
  24-  1s-101637.6983  2s -18656.8596  2p -15780.9065  3s  -4628.7932  3p  -3816.4931
       3d  -3055.1282  4s  -1134.6851  4p   -867.3405  4d   -578.3482  4f   -264.4629
       5s   -230.4716  5p   -150.8858  5d    -62.4824
```

A level's depth is the Fermi level less its own energy:

| Site | Shell | Depth in r²SCAN (eV) | Depth in LAK (eV) |
| --- | --- | --- | --- |
| Hg1 | 4f | 107.774 | 112.113 |
| Hg2 | 4f | 107.773 | 112.112 |
| Hg3 | 4f | 107.772 | 112.111 |
| Hg4 | 4f | 107.772 | 112.112 |
| Fr1 | 4f | 260.046 | 265.758 |
| Fr2 | 4f | 260.048 | 265.760 |
| Fr3 | 4f | 260.059 | 265.768 |
| Fr4 | 4f | 260.052 | 265.764 |
| Fr5 | 4f | 260.058 | 265.765 |
| Fr6 | 4f | 260.048 | 265.757 |
| Fr7 | 4f | 260.054 | 265.761 |
| Fr8 | 4f | 260.061 | 265.767 |
| Fr9 | 4f | 260.055 | 265.765 |
| Fr10 | 4f | 260.068 | 265.774 |
| Fr11 | 4f | 260.048 | 265.761 |
| Fr12 | 4f | 260.049 | 265.759 |
| Fr13 | 4f | 260.102 | 265.792 |
| Fr14 | 4f | 260.099 | 265.791 |
| Fr15 | 4f | 259.495 | 265.350 |
| Fr16 | 4f | 259.496 | 265.352 |
| Fr17 | 4f | 259.496 | 265.351 |
| Fr18 | 4f | 259.508 | 265.363 |
| Fr19 | 4f | 260.097 | 265.788 |
| Fr20 | 4f | 260.103 | 265.793 |

Its holes are made in a supercell of 120 atoms, in which a hole's images lie at least 14.3 Å away. It has no gap, so the electron stays in the cell, at the Fermi level.

A hole in Hg1's 4f shell, on a 3×2×1 mesh. The settings with the hole are below, and then the last cycles without it and with it.

```
ENCUT = 450
LREAL = Auto
NBANDS = 628
ISMEAR = 0
SIGMA = 0.1
NELECT = 1149.0
METAGGA = R2SCAN
ICORELEVEL = 2
CLNT = 1
CLN = 4
CLL = 3
CLZ = 1

       N       E                     dE             d eps       ncg     rms          rms(c)
DAV:  37    -0.723718122053E+04    0.83963E-03   -0.29511E-03  4665   0.699E-02    0.280E-01
DAV:  38    -0.723718118483E+04    0.35695E-04   -0.73853E-04  4995   0.320E-02
   1 F= -.72371812E+04 E0= -.72368656E+04  d E =-.631115E+00
the core state eigenenergies are
   1-  1s -83359.9263  2s -14815.1073  2p -12782.9612  3s  -3533.7398  3p  -2945.0160
       3d  -2327.6355  4s   -786.8610  4p   -592.7965  4d   -362.3199  4f   -106.6039

       N       E                     dE             d eps       ncg     rms          rms(c)
DAV:  17    -0.763255862254E+04    0.13479E-03   -0.14802E-03  4830   0.437E-02    0.552E-01
DAV:  18    -0.763255870977E+04   -0.87228E-04   -0.58694E-04  4155   0.270E-02
   1 F= -.76325587E+04 E0= -.76322384E+04  d E =-.640522E+00
```

VASP's list of core levels for the supercell without the hole has it at -106.6039 eV, and that run has its Fermi level at 1.1489 eV. So the hole adds (-7632.238) − (-7236.866) + (-106.604) − (1.149) = -503.126 eV to the level's depth.

A hole in Hg4's 4f shell, on a 3×2×1 mesh. The settings with the hole are below, and then the last cycles without it and with it.

```
ENCUT = 450
LREAL = Auto
NBANDS = 628
ISMEAR = 0
SIGMA = 0.1
NELECT = 1149.0
METAGGA = R2SCAN
ICORELEVEL = 2
CLNT = 1
CLN = 4
CLL = 3
CLZ = 1

       N       E                     dE             d eps       ncg     rms          rms(c)
DAV:  31    -0.723718183197E+04    0.90507E-03   -0.52338E-03  5700   0.863E-02    0.474E-01
DAV:  32    -0.723718183119E+04    0.77923E-06   -0.83522E-04  4800   0.358E-02
   1 F= -.72371818E+04 E0= -.72368662E+04  d E =-.631215E+00
the core state eigenenergies are
   1-  1s -83359.9370  2s -14815.1186  2p -12782.9725  3s  -3533.7514  3p  -2945.0277
       3d  -2327.6471  4s   -786.8731  4p   -592.8086  4d   -362.3321  4f   -106.6162

       N       E                     dE             d eps       ncg     rms          rms(c)
DAV:  15    -0.763256287341E+04   -0.32623E-03   -0.26675E-03  5715   0.531E-02    0.637E-01
DAV:  16    -0.763256292031E+04   -0.46899E-04   -0.41842E-04  4095   0.271E-02
   1 F= -.76325629E+04 E0= -.76322420E+04  d E =-.641745E+00
```

VASP's list of core levels for the supercell without the hole has it at -106.6162 eV, and that run has its Fermi level at 1.1484 eV. So the hole adds (-7632.242) − (-7236.866) + (-106.616) − (1.148) = -503.140 eV to the level's depth.

A hole in Fr4's 4f shell, on a 3×2×1 mesh. The settings with the hole are below, and then the last cycles without it and with it.

```
ENCUT = 450
LREAL = Auto
NBANDS = 624
ISMEAR = 0
SIGMA = 0.1
METAGGA = R2SCAN
ICORELEVEL = 2
CLNT = 2
CLN = 4
CLL = 3
CLZ = 1
NELECT = 1141.0

       N       E                     dE             d eps       ncg     rms          rms(c)
DAV:  27    -0.723728201223E+04    0.44465E-03   -0.16283E-03  5145   0.378E-02    0.392E-01
DAV:  28    -0.723728192661E+04    0.85618E-04   -0.12997E-04  3135   0.130E-02
   1 F= -.72372819E+04 E0= -.72369662E+04  d E =-.631480E+00
the core state eigenenergies are
  21-  1s-101601.8282  2s -18632.3400  2p -15753.6214  3s  -4617.1339  3p  -3804.1079
       3d  -3041.3679  4s  -1128.9131  4p   -861.6580  4d   -572.4775  4f   -258.8989
       5s   -227.7910  5p   -148.5132  5d    -60.5573

       N       E                     dE             d eps       ncg     rms          rms(c)
DAV:  25    -0.725279409748E+04   -0.26845E-03   -0.11851E-03  4665   0.368E-02    0.114E-01
DAV:  26    -0.725279411817E+04   -0.20694E-04   -0.21965E-04  3435   0.171E-02
   1 F= -.72527941E+04 E0= -.72524831E+04  d E =-.622085E+00
```

VASP's list of core levels for the supercell without the hole has it at -258.8989 eV, and that run has its Fermi level at 1.1411 eV. So the hole adds (-7252.483) − (-7236.966) + (-258.899) − (1.141) = -275.557 eV to the level's depth.

The hole in Fr17 gave nothing, since the electrons didn't settle.

A site of Fr has no hole and is too unlike any that has, so Fr's line isn't given.

| Site | Depth (eV) | Hole taken from | What it adds (eV) | Sum (eV) |
| --- | --- | --- | --- | --- |
| Hg1 | 107.774 | Hg1 | -503.126 | -395.352 |
| Hg2 | 107.773 | Hg1 | -503.126 | -395.353 |
| Hg3 | 107.772 | Hg4 | -503.140 | -395.369 |
| Hg4 | 107.772 | Hg4 | -503.140 | -395.368 |

### Fr, a competing phase

Within 0.02 Å its space group is Im-3m, and its cell of 1 atom has these vectors in Å, which fix x, y and z: a₁ = (4.3107, 2.4888, 1.7525); a₂ = (-4.3107, 2.4888, 1.7525); a₃ = (0.0000, -4.9776, 1.7525). Each atom's number in VASP's tables for this cell (a supercell has its own), its site and its fractional coordinates are:

```
  1 Fr1   0.00000 0.00000 0.00000
```

| Site | Atoms in the cell | Neighbours (within 1.2 times either atom's nearest, as they are or scaled by covalent radii, with no atom but hydrogen between; a cation among anions lists only those) |
| --- | --- | --- |
| Fr1 | 1 | 8 Fr at 5.26–5.28 Å |

The ground state in r²SCAN, on a 8×8×8 mesh, where the Fermi level is at 0.9475 eV. Its core levels, by atom, are:

```
       N       E                     dE             d eps       ncg     rms          rms(c)
DAV:   8    -0.624055876439E+02   -0.19177E-06   -0.10408E-06  2524   0.466E-03
   1 F= -.62405588E+02 E0= -.62400697E+02  d E =-.978087E-02

the core state eigenenergies are
   1-  1s-101602.0361  2s -18632.5476  2p -15753.8290  3s  -4617.3411  3p  -3804.3151
       3d  -3041.5752  4s  -1129.1198  4p   -861.8647  4d   -572.6841  4f   -259.1055
       5s   -227.9968  5p   -148.7187  5d    -60.7624
```

The ground state in LAK, on a 8×8×8 mesh, where the Fermi level is at 0.9428 eV. Its core levels, by atom, are:

```
       N       E                     dE             d eps       ncg     rms          rms(c)
DAV:  12     0.566665202830E+02    0.29384E-08   -0.12823E-07  1664   0.199E-03
   1 F= 0.56666520E+02 E0= 0.56671333E+02  d E =-.962445E-02

the core state eigenenergies are
   1-  1s-101638.0480  2s -18657.2089  2p -15781.2558  3s  -4629.1422  3p  -3816.8421
       3d  -3055.4773  4s  -1135.0336  4p   -867.6889  4d   -578.6965  4f   -264.8113
       5s   -230.8193  5p   -151.2332  5d    -62.8295
```

A level's depth is the Fermi level less its own energy:

| Site | Shell | Depth in r²SCAN (eV) | Depth in LAK (eV) |
| --- | --- | --- | --- |
| Fr1 | 4f | 260.053 | 265.754 |

Its holes are made in a supercell of 27 atoms, in which a hole's images lie at least 15.8 Å away. It has no gap, so the electron stays in the cell, at the Fermi level.

A hole in Fr1's 4f shell, on a 3×3×3 mesh. The settings with the hole are below, and then the last cycles without it and with it.

```
ENCUT = 450
LREAL = Auto
NBANDS = 134
ISMEAR = 0
SIGMA = 0.1
METAGGA = R2SCAN
ICORELEVEL = 2
CLNT = 1
CLN = 4
CLL = 3
CLZ = 1
NELECT = 244.0

       N       E                     dE             d eps       ncg     rms          rms(c)
DAV:   8    -0.168511063529E+04   -0.94537E-04   -0.23170E-04  2016   0.461E-02    0.179E-02
DAV:   9    -0.168511062774E+04    0.75518E-05   -0.12663E-05  1728   0.119E-02
   1 F= -.16851106E+04 E0= -.16850415E+04  d E =-.138292E+00
the core state eigenenergies are
   1-  1s-101602.0356  2s -18632.5472  2p -15753.8286  3s  -4617.3408  3p  -3804.3148
       3d  -3041.5749  4s  -1129.1196  4p   -861.8645  4d   -572.6840  4f   -259.1053
       5s   -227.9968  5p   -148.7187  5d    -60.7625

       N       E                     dE             d eps       ncg     rms          rms(c)
DAV:  14    -0.170058938912E+04   -0.10123E-03   -0.12955E-03  2952   0.546E-02    0.113E-01
DAV:  15    -0.170058941591E+04   -0.26799E-04   -0.10719E-04  2088   0.196E-02
   1 F= -.17005894E+04 E0= -.17005142E+04  d E =-.150390E+00
```

VASP's list of core levels for the supercell without the hole has it at -259.1053 eV, and that run has its Fermi level at 0.9539 eV. So the hole adds (-1700.514) − (-1685.041) + (-259.105) − (0.954) = -275.532 eV to the level's depth.

| Site | Depth (eV) | Hole taken from | What it adds (eV) | Sum (eV) |
| --- | --- | --- | --- | --- |
| Fr1 | 260.053 | Fr1 | -275.532 | -15.479 |

### FrHg2, a competing phase

Within 0.02 Å its space group is Cc, and its cell of 6 atoms has these vectors in Å, which fix x, y and z: a₁ = (5.6182, 0.0287, 0.0220); a₂ = (2.8273, 6.3230, 0.1037); a₃ = (2.8250, -0.4924, 6.3054). Each atom's number in VASP's tables for this cell (a supercell has its own), its site and its fractional coordinates are:

```
  1 Hg1   0.06958 0.09203 0.76455
  2 Hg2   0.93030 0.90711 0.23692
  3 Hg2   0.43134 0.73624 0.40652
  4 Hg1   0.56830 0.26542 0.59317
  5 Fr1   0.75035 0.68788 0.81104
  6 Fr1   0.25012 0.31132 0.18779
```

(This table is printed above, under “Field gradients at the nuclei of Fr5Hg, polymorph S95”.)

The ground state in r²SCAN, on a 7×5×5 mesh, where the Fermi level is at 4.0349 eV. Its core levels, by atom, are:

```
       N       E                     dE             d eps       ncg     rms          rms(c)
DAV:   9    -0.323486280093E+03   -0.44711E-06   -0.57462E-07  6880   0.892E-03
   1 F= -.32348628E+03 E0= -.32347866E+03  d E =-.152499E-01

the core state eigenenergies are
   1-  1s -83357.1017  2s -14812.2672  2p -12780.1224  3s  -3530.8819  3p  -2942.1579
       3d  -2324.7792  4s   -783.9782  4p   -589.9110  4d   -359.4321  4f   -103.7136
   2-  1s -83357.1005  2s -14812.2661  2p -12780.1213  3s  -3530.8809  3p  -2942.1568
       3d  -2324.7781  4s   -783.9772  4p   -589.9100  4d   -359.4310  4f   -103.7126
   3-  1s -83357.1016  2s -14812.2673  2p -12780.1224  3s  -3530.8821  3p  -2942.1580
       3d  -2324.7793  4s   -783.9784  4p   -589.9112  4d   -359.4323  4f   -103.7138
   4-  1s -83357.1026  2s -14812.2681  2p -12780.1233  3s  -3530.8828  3p  -2942.1588
       3d  -2324.7801  4s   -783.9791  4p   -589.9119  4d   -359.4330  4f   -103.7145
   5-  1s-101597.9679  2s -18628.4776  2p -15749.7588  3s  -4613.2739  3p  -3800.2480
       3d  -3037.5075  4s  -1125.0568  4p   -857.8020  4d   -568.6217  4f   -255.0433
       5s   -223.9411  5p   -144.6645  5d    -56.7097
   6-  1s-101597.9688  2s -18628.4785  2p -15749.7598  3s  -4613.2748  3p  -3800.2489
       3d  -3037.5084  4s  -1125.0577  4p   -857.8029  4d   -568.6226  4f   -255.0442
       5s   -223.9420  5p   -144.6654  5d    -56.7105
```

The ground state in LAK, on a 7×5×5 mesh, where the Fermi level is at 4.4948 eV. Its core levels, by atom, are:

```
       N       E                     dE             d eps       ncg     rms          rms(c)
DAV:  10     0.344390878442E+03    0.26245E-06   -0.96237E-07  6984   0.101E-02
   1 F= 0.34439088E+03 E0= 0.34439839E+03  d E =-.150189E-01

the core state eigenenergies are
   1-  1s -83391.6096  2s -14834.0542  2p -12804.0984  3s  -3540.5756  3p  -2952.4384
       3d  -2336.4228  4s   -788.4702  4p   -594.3435  4d   -363.9298  4f   -107.6136
   2-  1s -83391.6087  2s -14834.0533  2p -12804.0975  3s  -3540.5748  3p  -2952.4375
       3d  -2336.4219  4s   -788.4694  4p   -594.3428  4d   -363.9290  4f   -107.6129
   3-  1s -83391.6096  2s -14834.0543  2p -12804.0985  3s  -3540.5759  3p  -2952.4386
       3d  -2336.4230  4s   -788.4706  4p   -594.3440  4d   -363.9302  4f   -107.6141
   4-  1s -83391.6104  2s -14834.0550  2p -12804.0992  3s  -3540.5765  3p  -2952.4392
       3d  -2336.4236  4s   -788.4711  4p   -594.3444  4d   -363.9306  4f   -107.6145
   5-  1s-101633.7909  2s -18652.9552  2p -15777.0016  3s  -4624.8978  3p  -3812.5979
       3d  -3051.2319  4s  -1130.8024  4p   -863.4592  4d   -574.4677  4f   -260.5831
       5s   -226.6143  5p   -147.0337  5d    -58.6388
   6-  1s-101633.7918  2s -18652.9560  2p -15777.0024  3s  -4624.8986  3p  -3812.5988
       3d  -3051.2327  4s  -1130.8032  4p   -863.4600  4d   -574.4685  4f   -260.5839
       5s   -226.6151  5p   -147.0345  5d    -58.6395
```

A level's depth is the Fermi level less its own energy:

| Site | Shell | Depth in r²SCAN (eV) | Depth in LAK (eV) |
| --- | --- | --- | --- |
| Hg1 | 4f | 107.749 | 112.109 |
| Hg2 | 4f | 107.748 | 112.108 |
| Fr1 | 4f | 259.079 | 265.078 |

Its holes are made in a supercell of 36 atoms, in which a hole's images lie at least 10.8 Å away. It has no gap, so the electron stays in the cell, at the Fermi level.

A hole in Hg2's 4f shell, on a 4×4×3 mesh. The settings with the hole are below, and then the last cycles without it and with it.

```
ENCUT = 450
LREAL = Auto
NBANDS = 219
ISMEAR = 0
SIGMA = 0.1
NELECT = 405.0
METAGGA = R2SCAN
ICORELEVEL = 2
CLNT = 1
CLN = 4
CLL = 3
CLZ = 1

       N       E                     dE             d eps       ncg     rms          rms(c)
DAV:   6    -0.194289848308E+04   -0.24492E-03   -0.88815E-04 13880   0.743E-02    0.534E-02
DAV:   7    -0.194289851605E+04   -0.32972E-04   -0.54689E-05  7040   0.398E-02
   1 F= -.19428985E+04 E0= -.19428438E+04  d E =-.109507E+00
the core state eigenenergies are
   1-  1s -83358.3193  2s -14813.4978  2p -12781.3518  3s  -3532.1300  3p  -2943.4063
       3d  -2326.0256  4s   -785.2516  4p   -591.1871  4d   -360.7104  4f   -104.9945

       N       E                     dE             d eps       ncg     rms          rms(c)
DAV:  14    -0.233828781286E+04   -0.56958E-04   -0.11138E-04  8136   0.411E-02    0.672E-02
DAV:  15    -0.233828783866E+04   -0.25805E-04   -0.67455E-05  7328   0.263E-02
   1 F= -.23382878E+04 E0= -.23382342E+04  d E =-.107225E+00
```

VASP's list of core levels for the supercell without the hole has it at -104.9945 eV, and that run has its Fermi level at 2.7289 eV. So the hole adds (-2338.234) − (-1942.844) + (-104.995) − (2.729) = -503.114 eV to the level's depth.

A hole in Fr1's 4f shell, on a 4×4×3 mesh. The settings with the hole are below, and then the last cycles without it and with it.

```
ENCUT = 450
LREAL = Auto
NBANDS = 215
ISMEAR = 0
SIGMA = 0.1
METAGGA = R2SCAN
ICORELEVEL = 2
CLNT = 2
CLN = 4
CLL = 3
CLZ = 1
NELECT = 397.0

       N       E                     dE             d eps       ncg     rms          rms(c)
DAV:   7    -0.194299514499E+04   -0.36519E-04   -0.42345E-05  6576   0.195E-02    0.182E-02
DAV:   8    -0.194299514903E+04   -0.40383E-05   -0.12242E-05  6008   0.891E-03
   1 F= -.19429951E+04 E0= -.19429404E+04  d E =-.109493E+00
the core state eigenenergies are
  25-  1s-101599.3477  2s -18629.8574  2p -15751.1386  3s  -4614.6537  3p  -3801.6278
       3d  -3038.8873  4s  -1126.4367  4p   -859.1819  4d   -570.0016  4f   -256.4231
       5s   -225.3210  5p   -146.0444  5d    -58.0895

       N       E                     dE             d eps       ncg     rms          rms(c)
DAV:  29    -0.195941197408E+04    0.16782E-03   -0.22459E-04  8120   0.411E-02    0.265E-01
DAV:  30    -0.195941195213E+04    0.21944E-04   -0.92038E-05  7848   0.185E-02
   1 F= -.19594120E+04 E0= -.19593556E+04  d E =-.112686E+00
```

VASP's list of core levels for the supercell without the hole has it at -256.4231 eV, and that run has its Fermi level at 2.6713 eV. So the hole adds (-1959.356) − (-1942.940) + (-256.423) − (2.671) = -275.510 eV to the level's depth.

| Site | Depth (eV) | Hole taken from | What it adds (eV) | Sum (eV) |
| --- | --- | --- | --- | --- |
| Hg1 | 107.749 | Hg2 | -503.114 | -395.365 |
| Hg2 | 107.748 | Hg2 | -503.114 | -395.366 |
| Fr1 | 259.079 | Fr1 | -275.510 | -16.431 |

### Shifts

The mean of Hg's sums in FrHg2, weighted by atoms, is -395.365 eV. So Hg1's line lies at -395.352 − (-395.365) = +0.01 eV from it. The column without the hole is the same difference of the depths alone, and the error bar is how much that changes in LAK.

| Element | Reference | Mean of its sums (eV) |
| --- | --- | --- |
| Hg | FrHg2 | -395.365 |

| Line | Phase | Site | Atoms | Reference | Shift (eV) | That shell's level, without the hole (eV) | Own hole |
| --- | --- | --- | --- | --- | --- | --- | --- |
| Hg 4f | S95 | Hg1 | 1 | FrHg2 | +0.01 ± 0.02 | +0.03 | yes |
| Hg 4f | S95 | Hg2 | 1 | FrHg2 | +0.01 ± 0.02 | +0.02 | no |
| Hg 4f | S95 | Hg3 | 1 | FrHg2 | +0.00 ± 0.02 | +0.02 | no |
| Hg 4f | S95 | Hg4 | 1 | FrHg2 | +0.00 ± 0.02 | +0.02 | yes |
| Hg 4f | FrHg2 | Hg1 | 2 | FrHg2 | +0.00 ± <0.01 | +0.00 | no |
| Hg 4f | FrHg2 | Hg2 | 2 | FrHg2 | +0.00 ± <0.01 | +0.00 | yes |

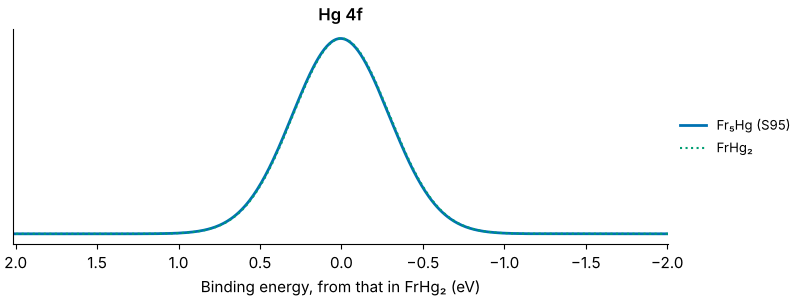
The core-level photoemission lines of Fr5Hg (S95) and of its competing phases, with a core hole, in r²SCAN. Each crystal's energies are counted from its own valence top, or Fermi level if it has no gap, so unless both are metals, an offset between two crystals' lines includes the difference between those zeros. Each panel's zero is the mean line of the phase that its axis names. Lines are drawn 0.7 eV wide, without spin–orbit partners or satellites.


Each is the whole time from the start to the converged result. Like runs can differ several times over from one machine to another.

```
```

## Valence photoemission of Fr5Hg, polymorph S95

An X-ray ejects a valence electron from close to a nucleus, where its orbital is much as in the free atom. So the spectrum is the density of filled states, with each element's s, p, d and f parts weighted by that atomic shell's cross-section: I(E) = Σ (σ/s) × D(E), with s the share that is explained below. The weights fall at different rates as the photons harden, so two photon energies tell the orbitals apart.

The states are from r²SCAN, at a cutoff of 500 eV, on the structure that r²SCAN+rVV10 relaxed, and are repeated in LAK, a meta-GGA of another design, for an error bar. Their energies are Kohn–Sham levels, which put localised bands at too small a binding energy. Spin–orbit splitting, satellites, lifetimes and the angle of emission are left out. Spectra are broadened to 0.6 eV at half height.

A cross-section is for a whole electron, while D(E) counts only the part of each state that lies inside the atoms' spheres. So each cross-section is divided by the share of the free atom's orbital that lies inside the same sphere. That is rough where the share is small, as for a cation's empty outer shells.

Nothing bound by more than 34 eV is shown.

Polymorph S95 has the space group P1 and 24 atoms in its cell. Taken as metals: Fr5Hg, Fr, FrHg2.

For reference, Fr and FrHg2 are relaxed in the same way and put through the same calculation. They made up the lowest mixture of competing phases at 0 K in the learned potential of the structure search. DFT may favour another mixture, so a sample that split could hold other phases, with other spectra.

The cross-sections are calculated for free atoms in their ground configurations, in the Hartree–Fock–Slater model, without relativity. For each electron of a shell l they are σ = (4π²αω/3)[l R(l − 1)² + (l + 1) R(l + 1)²]/(2l + 1), with R the radial dipole integral to the continuum. Each orbital is given the cross-section of the element's outermost shell of that kind. Where the filled s or p shell beneath is in the valence too, states within 6 eV of that deep band's peak are given the deep shell's cross-section instead. A d or f part with no such shell in the valence is mostly the neighbours' tails, and gets no weight.

| Shell | Level in the free atom (eV) | Barns per electron at 1.5 keV | Barns per electron at 6 keV | Radius set for the sphere (Å) | Share inside it |
| --- | --- | --- | --- | --- | --- |
| Hg 6s | -7.7 | 355 | 27.6 | 1.32 | 0.361 |
| Hg 6p | -3.6 | 130 | 9.32 | 1.32 | 0.107 |
| Hg 5d | -17.3 | 2990 | 113 | 1.32 | 0.955 |
| Fr 7s | -3.4 | 74.7 | 5.8 | 1.45 | 0.0334 |
| Fr 6s | -26.6 | 1090 | 85.3 | 1.45 | 0.9 |
| Fr 7p | -2.3 | 33.4 | 2.51 | 1.45 | 0.0176 |
| Fr 6p | -15.8 | 890 | 66.8 | 1.45 | 0.789 |
| Fr 6d | -2.4 | 253 | 11.3 | 1.45 | 0.214 |

### Fr5Hg, polymorph S95

In r²SCAN, on a 7×4×1 mesh, the Fermi level is at 1.2801 eV. The settings and the last cycles are below, and then, as a sample of VASP's projections, those of the highest filled band at the first k-point. The atoms are 4 Hg, 20 Fr, in that order.

```
ENCUT = 500
ISMEAR = 0
SIGMA = 0.1
METAGGA = R2SCAN
LORBIT = 1
RWIGS = 1.32 1.45

       N       E                     dE             d eps       ncg     rms          rms(c)
DAV:  11    -0.144712907235E+04   -0.27741E-04   -0.71228E-05  3296   0.294E-02    0.116E-02
DAV:  12    -0.144712907402E+04   -0.16779E-05   -0.10050E-05  2928   0.208E-02
   1 F= -.14471291E+04 E0= -.14470710E+04  d E =-.116237E+00

band   130 # energy    1.22536316 # occ.  1.56082347
ion      s     py     pz     px    dxy    dyz    dz2    dxz  x2-y2  fy3x2   fxyz   fyz2    fz3   fxz2   fzx2    fx3    tot
    1  0.000  0.000  0.000  0.000  0.000  0.000  0.000  0.000  0.000  0.000  0.000  0.000  0.000  0.000  0.000  0.000  0.000
    2  0.000  0.000  0.000  0.000  0.000  0.000  0.000  0.000  0.000  0.000  0.000  0.000  0.000  0.000  0.000  0.000  0.000
    3  0.000  0.000  0.000  0.000  0.000  0.000  0.000  0.000  0.000  0.000  0.000  0.000  0.000  0.000  0.000  0.000  0.000
    4  0.000  0.000  0.000  0.000  0.000  0.000  0.000  0.000  0.000  0.000  0.000  0.000  0.000  0.000  0.000  0.000  0.000
    5  0.002  0.000  0.000  0.000  0.000  0.001  0.000  0.000  0.001  0.000  0.000  0.000  0.000  0.000  0.000  0.000  0.004
    6  0.002  0.000  0.000  0.000  0.000  0.001  0.000  0.000  0.001  0.000  0.000  0.000  0.000  0.000  0.000  0.000  0.004
    7  0.003  0.000  0.000  0.000  0.000  0.001  0.000  0.000  0.002  0.000  0.000  0.000  0.000  0.000  0.000  0.000  0.007
    8  0.003  0.000  0.000  0.000  0.000  0.001  0.000  0.000  0.002  0.000  0.000  0.000  0.000  0.000  0.000  0.000  0.006
    9  0.003  0.000  0.000  0.000  0.000  0.001  0.000  0.000  0.002  0.000  0.000  0.000  0.000  0.000  0.000  0.000  0.007
   10  0.003  0.000  0.000  0.000  0.000  0.001  0.000  0.000  0.002  0.000  0.000  0.000  0.000  0.000  0.000  0.000  0.007
   11  0.002  0.000  0.000  0.000  0.000  0.001  0.000  0.000  0.001  0.000  0.000  0.000  0.000  0.000  0.000  0.000  0.005
   12  0.002  0.000  0.000  0.000  0.000  0.001  0.000  0.000  0.001  0.000  0.000  0.000  0.000  0.000  0.000  0.000  0.005
   13  0.001  0.000  0.000  0.000  0.000  0.001  0.000  0.000  0.001  0.000  0.000  0.000  0.000  0.000  0.000  0.000  0.003
   14  0.001  0.000  0.000  0.000  0.000  0.001  0.000  0.000  0.001  0.000  0.000  0.000  0.000  0.000  0.000  0.000  0.003
   15  0.000  0.000  0.000  0.000  0.000  0.000  0.000  0.000  0.000  0.000  0.000  0.000  0.000  0.000  0.000  0.000  0.001
   16  0.000  0.000  0.000  0.000  0.000  0.000  0.000  0.000  0.000  0.000  0.000  0.000  0.000  0.000  0.000  0.000  0.001
   17  0.000  0.000  0.000  0.000  0.000  0.000  0.000  0.000  0.000  0.000  0.000  0.000  0.000  0.000  0.000  0.000  0.001
   18  0.000  0.000  0.000  0.000  0.000  0.000  0.000  0.000  0.000  0.000  0.000  0.000  0.000  0.000  0.000  0.000  0.001
   19  0.000  0.000  0.000  0.000  0.000  0.000  0.000  0.000  0.000  0.000  0.000  0.000  0.000  0.000  0.000  0.000  0.000
   20  0.000  0.000  0.000  0.000  0.000  0.000  0.000  0.000  0.000  0.000  0.000  0.000  0.000  0.000  0.000  0.000  0.000
   21  0.000  0.000  0.000  0.000  0.000  0.000  0.000  0.000  0.000  0.000  0.000  0.000  0.000  0.000  0.000  0.000  0.000
   22  0.000  0.000  0.000  0.000  0.000  0.000  0.000  0.000  0.000  0.000  0.000  0.000  0.000  0.000  0.000  0.000  0.000
   23  0.001  0.000  0.000  0.000  0.000  0.000  0.000  0.000  0.001  0.000  0.000  0.000  0.000  0.000  0.000  0.000  0.002
   24  0.001  0.000  0.000  0.000  0.000  0.000  0.000  0.000  0.000  0.000  0.000  0.000  0.000  0.000  0.000  0.000  0.002
tot    0.027  0.002  0.000  0.000  0.000  0.012  0.002  0.000  0.016  0.000  0.000  0.000  0.000  0.000  0.000  0.000  0.060
```

In LAK, on a 7×4×1 mesh, the Fermi level is at 1.3298 eV. The settings and the last cycles are below, and then, as a sample of VASP's projections, those of the highest filled band at the first k-point. The atoms are 4 Hg, 20 Fr, in that order.

```
ENCUT = 500
ISMEAR = 0
SIGMA = 0.1
METAGGA = LAK
LORBIT = 1
RWIGS = 1.32 1.45

       N       E                     dE             d eps       ncg     rms          rms(c)
DAV:  13     0.136399197811E+04   -0.26289E-04   -0.72959E-05  3632   0.247E-02    0.386E-03
DAV:  14     0.136399196748E+04   -0.10628E-04   -0.20289E-05  3232   0.203E-02
   1 F= 0.13639920E+04 E0= 0.13640481E+04  d E =-.112349E+00

band   131 # energy    1.29467206 # occ.  1.38103192
ion      s     py     pz     px    dxy    dyz    dz2    dxz  x2-y2  fy3x2   fxyz   fyz2    fz3   fxz2   fzx2    fx3    tot
    1  0.000  0.000  0.000  0.000  0.000  0.000  0.000  0.000  0.000  0.000  0.000  0.000  0.000  0.000  0.000  0.000  0.000
    2  0.000  0.000  0.000  0.000  0.000  0.000  0.000  0.000  0.000  0.000  0.000  0.000  0.000  0.000  0.000  0.000  0.000
    3  0.000  0.000  0.000  0.000  0.000  0.000  0.000  0.000  0.000  0.000  0.000  0.000  0.000  0.000  0.000  0.000  0.000
    4  0.000  0.000  0.000  0.000  0.000  0.000  0.000  0.000  0.000  0.000  0.000  0.000  0.000  0.000  0.000  0.000  0.000
    5  0.002  0.000  0.000  0.000  0.000  0.001  0.000  0.000  0.001  0.000  0.000  0.000  0.000  0.000  0.000  0.000  0.004
    6  0.002  0.000  0.000  0.000  0.000  0.001  0.000  0.000  0.001  0.000  0.000  0.000  0.000  0.000  0.000  0.000  0.004
    7  0.001  0.000  0.000  0.000  0.000  0.000  0.000  0.000  0.001  0.000  0.000  0.000  0.000  0.000  0.000  0.000  0.002
    8  0.001  0.000  0.000  0.000  0.000  0.000  0.000  0.000  0.001  0.000  0.000  0.000  0.000  0.000  0.000  0.000  0.002
    9  0.000  0.001  0.000  0.000  0.000  0.000  0.000  0.000  0.000  0.000  0.000  0.000  0.000  0.000  0.000  0.000  0.001
   10  0.000  0.001  0.000  0.000  0.000  0.000  0.000  0.000  0.000  0.000  0.000  0.000  0.000  0.000  0.000  0.000  0.001
   11  0.002  0.000  0.000  0.000  0.000  0.000  0.000  0.000  0.001  0.000  0.000  0.000  0.000  0.000  0.000  0.000  0.003
   12  0.001  0.001  0.000  0.000  0.000  0.000  0.000  0.000  0.001  0.000  0.000  0.000  0.000  0.000  0.000  0.000  0.003
   13  0.003  0.000  0.000  0.000  0.000  0.001  0.000  0.000  0.002  0.000  0.000  0.000  0.000  0.000  0.000  0.000  0.005
   14  0.003  0.000  0.000  0.000  0.000  0.001  0.000  0.000  0.001  0.000  0.000  0.000  0.000  0.000  0.000  0.000  0.005
   15  0.002  0.000  0.000  0.000  0.000  0.002  0.000  0.000  0.001  0.000  0.000  0.000  0.000  0.000  0.000  0.000  0.005
   16  0.002  0.000  0.000  0.000  0.000  0.002  0.000  0.000  0.001  0.000  0.000  0.000  0.000  0.000  0.000  0.000  0.005
   17  0.002  0.000  0.000  0.000  0.000  0.000  0.000  0.000  0.001  0.000  0.000  0.000  0.000  0.000  0.000  0.000  0.005
   18  0.002  0.000  0.000  0.000  0.000  0.000  0.000  0.000  0.001  0.000  0.000  0.000  0.000  0.000  0.000  0.000  0.005
   19  0.000  0.000  0.000  0.000  0.000  0.000  0.000  0.000  0.000  0.000  0.000  0.000  0.000  0.000  0.000  0.000  0.001
   20  0.000  0.000  0.000  0.000  0.000  0.000  0.000  0.000  0.000  0.000  0.000  0.000  0.000  0.000  0.000  0.000  0.001
   21  0.000  0.000  0.000  0.000  0.000  0.000  0.000  0.000  0.000  0.000  0.000  0.000  0.000  0.000  0.000  0.000  0.001
   22  0.000  0.000  0.000  0.000  0.000  0.000  0.000  0.000  0.000  0.000  0.000  0.000  0.000  0.000  0.000  0.000  0.001
   23  0.002  0.000  0.000  0.000  0.000  0.000  0.000  0.000  0.001  0.000  0.000  0.000  0.000  0.000  0.000  0.000  0.004
   24  0.002  0.000  0.000  0.000  0.000  0.000  0.000  0.000  0.001  0.000  0.000  0.000  0.000  0.000  0.000  0.000  0.004
tot    0.028  0.007  0.001  0.000  0.000  0.010  0.002  0.000  0.016  0.000  0.000  0.000  0.000  0.000  0.000  0.000  0.064
```

The filled states of r²SCAN, per eV and atom, summed from VASP's projections with a Gaussian of standard deviation 0.15 eV, and the two spectra in barns per eV and atom, are below. Rows with next to no filled states are left out.

| Binding energy (eV) | Hg s | Hg p | Hg d | Fr s | Fr p | Fr d | At 1.5 keV | At 6 keV |
| --- | --- | --- | --- | --- | --- | --- | --- | --- |
| -0.4 | 0.000 | 0.000 | 0.000 | 0.000 | 0.000 | 0.000 | 8.91 | 0.625 |
| -0.2 | 0.000 | 0.002 | 0.000 | 0.002 | 0.003 | 0.002 | 29.4 | 2.07 |
| 0.0 | 0.001 | 0.008 | 0.001 | 0.010 | 0.011 | 0.007 | 62.7 | 4.43 |
| 0.2 | 0.001 | 0.014 | 0.001 | 0.017 | 0.018 | 0.009 | 93.5 | 6.67 |
| 0.4 | 0.002 | 0.018 | 0.001 | 0.020 | 0.022 | 0.007 | 105 | 7.56 |
| 0.6 | 0.004 | 0.016 | 0.001 | 0.016 | 0.017 | 0.004 | 94.2 | 6.83 |
| 0.8 | 0.004 | 0.007 | 0.001 | 0.012 | 0.011 | 0.002 | 73.4 | 5.38 |
| 1.0 | 0.001 | 0.003 | 0.000 | 0.013 | 0.010 | 0.001 | 57.2 | 4.24 |
| 1.2 | 0.004 | 0.002 | 0.001 | 0.010 | 0.007 | 0.000 | 47.7 | 3.53 |
| 1.4 | 0.012 | 0.002 | 0.001 | 0.007 | 0.004 | 0.000 | 40.9 | 3 |
| 1.6 | 0.009 | 0.001 | 0.001 | 0.006 | 0.002 | 0.000 | 33.9 | 2.45 |
| 1.8 | 0.012 | 0.001 | 0.001 | 0.004 | 0.001 | 0.000 | 25.9 | 1.84 |
| 2.0 | 0.009 | 0.001 | 0.001 | 0.001 | 0.000 | 0.000 | 17.2 | 1.2 |
| 2.2 | 0.002 | 0.000 | 0.000 | 0.000 | 0.000 | 0.000 | 13.1 | 0.88 |
| 2.4 | 0.009 | 0.001 | 0.001 | 0.000 | 0.000 | 0.000 | 18.7 | 1.23 |
| 2.6 | 0.022 | 0.002 | 0.003 | 0.000 | 0.001 | 0.000 | 28.2 | 1.85 |
| 2.8 | 0.024 | 0.003 | 0.004 | 0.000 | 0.001 | 0.000 | 29.4 | 1.92 |
| 3.0 | 0.008 | 0.001 | 0.001 | 0.000 | 0.000 | 0.000 | 23.6 | 1.55 |
| 3.2 | 0.010 | 0.001 | 0.002 | 0.000 | 0.000 | 0.000 | 25.7 | 1.68 |
| 3.4 | 0.024 | 0.002 | 0.004 | 0.000 | 0.001 | 0.000 | 37.9 | 2.48 |
| 3.6 | 0.033 | 0.003 | 0.005 | 0.000 | 0.002 | 0.001 | 48.9 | 3.2 |
| 3.8 | 0.028 | 0.003 | 0.004 | 0.000 | 0.002 | 0.000 | 52.9 | 3.47 |
| 4.0 | 0.033 | 0.003 | 0.005 | 0.000 | 0.003 | 0.000 | 52.3 | 3.43 |
| 4.2 | 0.031 | 0.003 | 0.005 | 0.000 | 0.003 | 0.000 | 44.9 | 2.93 |
| 4.4 | 0.014 | 0.001 | 0.002 | 0.000 | 0.001 | 0.000 | 33.8 | 2.17 |
| 4.6 | 0.009 | 0.000 | 0.002 | 0.000 | 0.001 | 0.000 | 34.1 | 2.1 |
| 4.8 | 0.024 | 0.001 | 0.007 | 0.000 | 0.004 | 0.000 | 51.6 | 3.1 |
| 5.0 | 0.036 | 0.002 | 0.011 | 0.000 | 0.006 | 0.000 | 73.2 | 4.37 |
| 5.2 | 0.042 | 0.002 | 0.013 | 0.000 | 0.008 | 0.000 | 84.5 | 5.04 |
| 5.4 | 0.039 | 0.001 | 0.012 | 0.000 | 0.008 | 0.000 | 81.6 | 4.89 |
| 5.6 | 0.028 | 0.001 | 0.009 | 0.000 | 0.006 | 0.000 | 72 | 4.34 |
| 5.8 | 0.031 | 0.001 | 0.009 | 0.001 | 0.007 | 0.000 | 64.2 | 3.89 |
| 6.0 | 0.026 | 0.000 | 0.007 | 0.000 | 0.006 | 0.000 | 56.2 | 3.42 |
| 6.2 | 0.022 | 0.000 | 0.006 | 0.000 | 0.005 | 0.000 | 49.9 | 2.88 |
| 6.4 | 0.011 | 0.000 | 0.004 | 0.000 | 0.002 | 0.000 | 82.2 | 3.69 |
| 6.6 | 0.002 | 0.000 | 0.024 | 0.000 | 0.000 | 0.000 | 275 | 10.6 |
| 6.8 | 0.001 | 0.000 | 0.162 | 0.000 | 0.001 | 0.000 | 844 | 32 |
| 7.0 | 0.003 | 0.001 | 0.494 | 0.000 | 0.003 | 0.000 | 1940 | 73.5 |
| 7.2 | 0.007 | 0.001 | 1.223 | 0.000 | 0.010 | 0.000 | 3170 | 120 |
| 7.4 | 0.007 | 0.001 | 1.422 | 0.000 | 0.014 | 0.000 | 3710 | 141 |
| 7.6 | 0.002 | 0.001 | 0.944 | 0.000 | 0.019 | 0.000 | 3570 | 136 |
| 7.8 | 0.005 | 0.001 | 1.162 | 0.000 | 0.025 | 0.000 | 3380 | 128 |
| 8.0 | 0.011 | 0.002 | 1.113 | 0.000 | 0.017 | 0.000 | 2890 | 110 |
| 8.2 | 0.007 | 0.001 | 0.550 | 0.000 | 0.009 | 0.000 | 1830 | 69.6 |
| 8.4 | 0.001 | 0.000 | 0.096 | 0.000 | 0.002 | 0.000 | 768 | 29.2 |
| 8.6 | 0.000 | 0.000 | 0.004 | 0.000 | 0.000 | 0.000 | 202 | 7.72 |
| 9.0 | 0.000 | 0.000 | 0.000 | 0.000 | 0.003 | 0.000 | 102 | 7.33 |
| 9.2 | 0.000 | 0.000 | 0.003 | 0.000 | 0.106 | 0.000 | 411 | 29.9 |
| 9.4 | 0.001 | 0.001 | 0.021 | 0.000 | 0.787 | 0.000 | 1090 | 79.8 |
| 9.6 | 0.004 | 0.001 | 0.035 | 0.000 | 1.557 | 0.000 | 2230 | 165 |
| 9.8 | 0.009 | 0.001 | 0.016 | 0.000 | 2.898 | 0.000 | 3880 | 289 |
| 10.0 | 0.004 | 0.000 | 0.002 | 0.000 | 6.477 | 0.000 | 5050 | 379 |
| 10.2 | 0.000 | 0.000 | 0.000 | 0.000 | 4.571 | 0.000 | 4200 | 315 |
| 10.4 | 0.000 | 0.000 | 0.000 | 0.000 | 0.808 | 0.000 | 2060 | 155 |
| 10.6 | 0.000 | 0.000 | 0.000 | 0.000 | 0.032 | 0.000 | 579 | 43.5 |
| 25.6 | 0.000 | 0.000 | 0.000 | 0.005 | 0.000 | 0.000 | 94.5 | 7.39 |
| 25.8 | 0.000 | 0.000 | 0.000 | 0.135 | 0.000 | 0.000 | 314 | 24.5 |
| 26.0 | 0.000 | 0.000 | 0.000 | 0.677 | 0.000 | 0.000 | 626 | 48.9 |
| 26.2 | 0.000 | 0.000 | 0.000 | 0.616 | 0.000 | 0.000 | 999 | 78.1 |
| 26.4 | 0.000 | 0.000 | 0.000 | 0.938 | 0.000 | 0.000 | 1680 | 131 |
| 26.6 | 0.000 | 0.000 | 0.000 | 2.988 | 0.000 | 0.000 | 2270 | 178 |
| 26.8 | 0.000 | 0.000 | 0.000 | 1.821 | 0.000 | 0.000 | 1860 | 146 |
| 27.0 | 0.000 | 0.000 | 0.000 | 0.195 | 0.000 | 0.000 | 845 | 66.1 |
| 27.2 | 0.000 | 0.000 | 0.000 | 0.004 | 0.000 | 0.000 | 209 | 16.3 |

The peaks at 1.5 keV are below. A peak's place in LAK is the energy that has the same share of the electrons above it.

| Phase | Binding energy (eV) | In LAK (eV) | Height (b/eV per atom) | Made of |
| --- | --- | --- | --- | --- |
| S95 | 0.4 ± <0.1 | 0.4 | 105 | Fr s 36%, Fr p 33%, Hg p 17% |
| S95 | 2.7 ± 0.2 | 2.9 | 30.3 | Hg s 60%, Hg d 28% |
| S95 | 3.9 ± 0.1 | 4.0 | 53.2 | Hg s 57%, Hg d 28% |
| S95 | 5.3 ± 0.1 | 5.4 | 84.5 | Hg s 44%, Hg d 44% |
| S95 | 7.4 ± 0.3 | 7.7 | 3710 | Hg d 99% |
| S95 | 10.0 ± 0.2 | 9.8 | 5050 | Fr p 99% |
| S95 | 26.6 ± <0.1 | 26.6 | 2270 | Fr s 100% |

### Fr, a competing phase

In r²SCAN, on a 9×9×9 mesh, the Fermi level is at 0.9408 eV. The settings and the last cycles are below, and then, as a sample of VASP's projections, those of the highest filled band at the first k-point. The atoms are 1 Fr, in that order.

```
ENCUT = 500
ISMEAR = 0
SIGMA = 0.1
METAGGA = R2SCAN
LORBIT = 1
RWIGS = 1.45

       N       E                     dE             d eps       ncg     rms          rms(c)
DAV:   7    -0.624120737443E+02   -0.19380E-05   -0.61353E-06  2580   0.192E-02    0.464E-03
DAV:   8    -0.624120738701E+02   -0.12574E-06   -0.78235E-07  2372   0.447E-03
   1 F= -.62412074E+02 E0= -.62408910E+02  d E =-.632846E-02

band     5 # energy   -1.02944591 # occ.  2.00000000
ion      s     py     pz     px    dxy    dyz    dz2    dxz  x2-y2  fy3x2   fxyz   fyz2    fz3   fxz2   fzx2    fx3    tot
    1  0.038  0.000  0.000  0.000  0.000  0.000  0.000  0.000  0.000  0.000  0.000  0.000  0.000  0.000  0.000  0.000  0.038
```

In LAK, on a 9×9×9 mesh, the Fermi level is at 0.9375 eV. The settings and the last cycles are below, and then, as a sample of VASP's projections, those of the highest filled band at the first k-point. The atoms are 1 Fr, in that order.

```
ENCUT = 500
ISMEAR = 0
SIGMA = 0.1
METAGGA = LAK
LORBIT = 1
RWIGS = 1.45

       N       E                     dE             d eps       ncg     rms          rms(c)
DAV:   9     0.566610170379E+02   -0.12284E-05   -0.16714E-06  2548   0.966E-03    0.232E-03
DAV:  10     0.566610164327E+02   -0.60527E-06   -0.83156E-07  2280   0.575E-03
   1 F= 0.56661016E+02 E0= 0.56664373E+02  d E =-.671311E-02

band     5 # energy   -1.03646828 # occ.  2.00000000
ion      s     py     pz     px    dxy    dyz    dz2    dxz  x2-y2  fy3x2   fxyz   fyz2    fz3   fxz2   fzx2    fx3    tot
    1  0.039  0.000  0.000  0.000  0.000  0.000  0.000  0.000  0.000  0.000  0.000  0.000  0.000  0.000  0.000  0.000  0.039
```

The filled states of r²SCAN, per eV and atom, summed from VASP's projections with a Gaussian of standard deviation 0.15 eV, and the two spectra in barns per eV and atom, are below. Rows with next to no filled states are left out.

| Binding energy (eV) | Fr s | Fr p | Fr d | At 1.5 keV | At 6 keV |
| --- | --- | --- | --- | --- | --- |
| -0.4 | 0.000 | 0.000 | 0.000 | 8.84 | 0.629 |
| -0.2 | 0.003 | 0.003 | 0.002 | 29.3 | 2.1 |
| 0.0 | 0.012 | 0.014 | 0.008 | 62.7 | 4.53 |
| 0.2 | 0.023 | 0.026 | 0.011 | 90.3 | 6.58 |
| 0.4 | 0.021 | 0.024 | 0.007 | 94.4 | 6.95 |
| 0.6 | 0.017 | 0.018 | 0.003 | 82.5 | 6.14 |
| 0.8 | 0.017 | 0.016 | 0.002 | 69.6 | 5.23 |
| 1.0 | 0.015 | 0.013 | 0.001 | 57.5 | 4.35 |
| 1.2 | 0.012 | 0.008 | 0.000 | 45.2 | 3.44 |
| 1.4 | 0.011 | 0.005 | 0.000 | 34.3 | 2.62 |
| 1.6 | 0.008 | 0.003 | 0.000 | 24.1 | 1.85 |
| 1.8 | 0.005 | 0.001 | 0.000 | 14.3 | 1.1 |
| 2.0 | 0.002 | 0.000 | 0.000 | 6.61 | 0.51 |
| 9.4 | 0.000 | 0.005 | 0.000 | 395 | 29.7 |
| 9.6 | 0.000 | 0.300 | 0.000 | 1850 | 139 |
| 9.8 | 0.000 | 3.747 | 0.000 | 4820 | 362 |
| 10.0 | 0.000 | 9.867 | 0.000 | 7070 | 531 |
| 10.2 | 0.000 | 6.070 | 0.000 | 5840 | 439 |
| 10.4 | 0.000 | 0.885 | 0.000 | 2730 | 205 |
| 10.6 | 0.000 | 0.028 | 0.000 | 719 | 54 |
| 26.0 | 0.001 | 0.000 | 0.000 | 168 | 13.1 |
| 26.2 | 0.087 | 0.000 | 0.000 | 843 | 65.9 |
| 26.4 | 1.548 | 0.000 | 0.000 | 2290 | 179 |
| 26.6 | 4.652 | 0.000 | 0.000 | 3350 | 262 |
| 26.8 | 2.363 | 0.000 | 0.000 | 2650 | 207 |
| 27.0 | 0.203 | 0.000 | 0.000 | 1130 | 88.4 |
| 27.2 | 0.003 | 0.000 | 0.000 | 261 | 20.4 |

The peaks at 1.5 keV are below. A peak's place in LAK is the energy that has the same share of the electrons above it.

| Phase | Binding energy (eV) | In LAK (eV) | Height (b/eV per atom) | Made of |
| --- | --- | --- | --- | --- |
| Fr | 0.3 ± <0.1 | 0.3 | 95.4 | Fr s 46%, Fr p 44% |
| Fr | 10.0 ± 0.2 | 9.8 | 7070 | Fr p 100% |
| Fr | 26.6 ± <0.1 | 26.6 | 3350 | Fr s 100% |

### FrHg2, a competing phase

In r²SCAN, on a 8×6×6 mesh, the Fermi level is at 4.0501 eV. The settings and the last cycles are below, and then, as a sample of VASP's projections, those of the highest filled band at the first k-point. The atoms are 4 Hg, 2 Fr, in that order.

```
ENCUT = 500
ISMEAR = 0
SIGMA = 0.1
METAGGA = R2SCAN
LORBIT = 1
RWIGS = 1.32 1.45

       N       E                     dE             d eps       ncg     rms          rms(c)
DAV:   7    -0.323481979820E+03   -0.92656E-05   -0.89242E-06 13288   0.246E-02    0.112E-02
DAV:   8    -0.323481983882E+03   -0.40617E-05   -0.62732E-06 11912   0.169E-02
   1 F= -.32348198E+03 E0= -.32347360E+03  d E =-.167694E-01

band    49 # energy    3.89331470 # occ.  1.97334820
ion      s     py     pz     px    dxy    dyz    dz2    dxz  x2-y2  fy3x2   fxyz   fyz2    fz3   fxz2   fzx2    fx3    tot
    1  0.000  0.000  0.040  0.000  0.000  0.003  0.000  0.000  0.003  0.000  0.000  0.000  0.000  0.000  0.000  0.000  0.046
    2  0.000  0.000  0.040  0.000  0.000  0.003  0.000  0.000  0.003  0.000  0.000  0.000  0.000  0.000  0.000  0.000  0.046
    3  0.000  0.040  0.000  0.000  0.000  0.003  0.002  0.000  0.000  0.000  0.000  0.000  0.000  0.000  0.000  0.000  0.046
    4  0.000  0.040  0.000  0.000  0.000  0.003  0.002  0.000  0.000  0.000  0.000  0.000  0.000  0.000  0.000  0.000  0.046
    5  0.003  0.007  0.006  0.000  0.000  0.003  0.001  0.000  0.003  0.000  0.000  0.000  0.000  0.000  0.000  0.000  0.023
    6  0.003  0.007  0.006  0.000  0.000  0.003  0.001  0.000  0.003  0.000  0.000  0.000  0.000  0.000  0.000  0.000  0.023
tot    0.007  0.094  0.093  0.000  0.000  0.019  0.005  0.000  0.012  0.000  0.000  0.001  0.000  0.000  0.000  0.000  0.231
```

In LAK, on a 8×6×6 mesh, the Fermi level is at 4.5113 eV. The settings and the last cycles are below, and then, as a sample of VASP's projections, those of the highest filled band at the first k-point. The atoms are 4 Hg, 2 Fr, in that order.

```
ENCUT = 500
ISMEAR = 0
SIGMA = 0.1
METAGGA = LAK
LORBIT = 1
RWIGS = 1.32 1.45

       N       E                     dE             d eps       ncg     rms          rms(c)
DAV:   7     0.344396547795E+03   -0.12201E-04   -0.10797E-04 22008   0.905E-02    0.236E-02
DAV:   8     0.344396543795E+03   -0.40002E-05   -0.43726E-05 16448   0.438E-02
   1 F= 0.34439654E+03 E0= 0.34440511E+03  d E =-.171390E-01

band    49 # energy    4.37455086 # occ.  1.94680381
ion      s     py     pz     px    dxy    dyz    dz2    dxz  x2-y2  fy3x2   fxyz   fyz2    fz3   fxz2   fzx2    fx3    tot
    1  0.001  0.000  0.040  0.000  0.000  0.002  0.000  0.000  0.002  0.000  0.000  0.000  0.000  0.000  0.000  0.000  0.046
    2  0.001  0.000  0.040  0.000  0.000  0.002  0.000  0.000  0.002  0.000  0.000  0.000  0.000  0.000  0.000  0.000  0.046
    3  0.001  0.039  0.000  0.000  0.000  0.003  0.002  0.000  0.000  0.000  0.000  0.000  0.000  0.000  0.000  0.000  0.046
    4  0.000  0.039  0.000  0.000  0.000  0.003  0.002  0.000  0.000  0.000  0.000  0.000  0.000  0.000  0.000  0.000  0.045
    5  0.003  0.007  0.006  0.000  0.000  0.004  0.001  0.000  0.003  0.000  0.000  0.000  0.000  0.000  0.000  0.000  0.024
    6  0.003  0.008  0.006  0.000  0.000  0.004  0.001  0.000  0.003  0.000  0.000  0.000  0.000  0.000  0.000  0.000  0.024
tot    0.008  0.094  0.094  0.000  0.000  0.017  0.005  0.000  0.011  0.000  0.000  0.001  0.001  0.000  0.000  0.000  0.231
```

The filled states of r²SCAN, per eV and atom, summed from VASP's projections with a Gaussian of standard deviation 0.15 eV, and the two spectra in barns per eV and atom, are below. Rows with next to no filled states are left out.

| Binding energy (eV) | Hg s | Hg p | Hg d | Fr s | Fr p | Fr d | At 1.5 keV | At 6 keV |
| --- | --- | --- | --- | --- | --- | --- | --- | --- |
| -0.4 | 0.000 | 0.001 | 0.000 | 0.000 | 0.000 | 0.000 | 12 | 0.794 |
| -0.2 | 0.001 | 0.010 | 0.001 | 0.001 | 0.002 | 0.001 | 40 | 2.64 |
| 0.0 | 0.003 | 0.041 | 0.004 | 0.003 | 0.007 | 0.005 | 82.7 | 5.48 |
| 0.2 | 0.007 | 0.060 | 0.007 | 0.005 | 0.011 | 0.006 | 112 | 7.46 |
| 0.4 | 0.008 | 0.047 | 0.005 | 0.006 | 0.009 | 0.004 | 108 | 7.24 |
| 0.6 | 0.009 | 0.027 | 0.003 | 0.004 | 0.005 | 0.002 | 86.8 | 5.91 |
| 0.8 | 0.018 | 0.023 | 0.003 | 0.004 | 0.004 | 0.001 | 70.5 | 4.88 |
| 1.0 | 0.018 | 0.019 | 0.002 | 0.004 | 0.003 | 0.001 | 56.3 | 3.94 |
| 1.2 | 0.011 | 0.009 | 0.001 | 0.002 | 0.001 | 0.000 | 41.6 | 2.94 |
| 1.4 | 0.018 | 0.003 | 0.001 | 0.000 | 0.000 | 0.000 | 36.8 | 2.61 |
| 1.6 | 0.036 | 0.003 | 0.002 | 0.000 | 0.000 | 0.000 | 42 | 2.98 |
| 1.8 | 0.035 | 0.003 | 0.002 | 0.000 | 0.000 | 0.000 | 47.9 | 3.38 |
| 2.0 | 0.035 | 0.003 | 0.003 | 0.000 | 0.001 | 0.000 | 56.1 | 3.92 |
| 2.2 | 0.047 | 0.005 | 0.004 | 0.000 | 0.001 | 0.001 | 72.4 | 5.02 |
| 2.4 | 0.070 | 0.007 | 0.006 | 0.000 | 0.002 | 0.001 | 91.8 | 6.33 |
| 2.6 | 0.073 | 0.007 | 0.007 | 0.000 | 0.002 | 0.001 | 105 | 7.19 |
| 2.8 | 0.069 | 0.007 | 0.007 | 0.000 | 0.003 | 0.001 | 115 | 7.84 |
| 3.0 | 0.083 | 0.007 | 0.010 | 0.000 | 0.004 | 0.001 | 131 | 8.78 |
| 3.2 | 0.096 | 0.008 | 0.014 | 0.000 | 0.005 | 0.001 | 146 | 9.59 |
| 3.4 | 0.089 | 0.007 | 0.015 | 0.000 | 0.005 | 0.001 | 154 | 9.97 |
| 3.6 | 0.088 | 0.007 | 0.017 | 0.000 | 0.005 | 0.001 | 167 | 10.6 |
| 3.8 | 0.108 | 0.008 | 0.022 | 0.000 | 0.007 | 0.002 | 190 | 11.9 |
| 4.0 | 0.114 | 0.008 | 0.025 | 0.001 | 0.009 | 0.002 | 215 | 13.4 |
| 4.2 | 0.118 | 0.007 | 0.028 | 0.001 | 0.011 | 0.002 | 249 | 15.3 |
| 4.4 | 0.146 | 0.008 | 0.039 | 0.001 | 0.016 | 0.002 | 298 | 18.1 |
| 4.6 | 0.173 | 0.008 | 0.050 | 0.001 | 0.026 | 0.002 | 337 | 20.3 |
| 4.8 | 0.168 | 0.008 | 0.052 | 0.001 | 0.030 | 0.002 | 327 | 19.6 |
| 5.0 | 0.111 | 0.005 | 0.036 | 0.001 | 0.021 | 0.001 | 267 | 15.9 |
| 5.2 | 0.074 | 0.003 | 0.025 | 0.001 | 0.017 | 0.001 | 206 | 12.3 |
| 5.4 | 0.068 | 0.003 | 0.024 | 0.000 | 0.019 | 0.000 | 179 | 10.6 |
| 5.6 | 0.069 | 0.003 | 0.024 | 0.001 | 0.021 | 0.000 | 177 | 10.6 |
| 5.8 | 0.074 | 0.003 | 0.027 | 0.001 | 0.024 | 0.000 | 183 | 10.9 |
| 6.0 | 0.077 | 0.002 | 0.029 | 0.001 | 0.026 | 0.000 | 177 | 10.5 |
| 6.2 | 0.056 | 0.002 | 0.021 | 0.001 | 0.019 | 0.000 | 166 | 9.46 |
| 6.4 | 0.041 | 0.001 | 0.016 | 0.001 | 0.013 | 0.000 | 295 | 13.5 |
| 6.6 | 0.031 | 0.001 | 0.046 | 0.001 | 0.009 | 0.000 | 1130 | 44.5 |
| 6.8 | 0.019 | 0.001 | 0.597 | 0.001 | 0.007 | 0.000 | 3690 | 141 |
| 7.0 | 0.017 | 0.003 | 2.623 | 0.000 | 0.022 | 0.000 | 8000 | 304 |
| 7.2 | 0.019 | 0.004 | 4.431 | 0.000 | 0.062 | 0.000 | 12100 | 458 |
| 7.4 | 0.027 | 0.003 | 4.729 | 0.000 | 0.106 | 0.001 | 14100 | 538 |
| 7.6 | 0.038 | 0.003 | 4.499 | 0.001 | 0.105 | 0.001 | 14800 | 563 |
| 7.8 | 0.054 | 0.006 | 5.139 | 0.001 | 0.101 | 0.001 | 14500 | 552 |
| 8.0 | 0.037 | 0.006 | 4.519 | 0.001 | 0.073 | 0.000 | 11800 | 449 |
| 8.2 | 0.009 | 0.003 | 1.823 | 0.000 | 0.021 | 0.000 | 6910 | 263 |
| 8.4 | 0.001 | 0.000 | 0.258 | 0.000 | 0.002 | 0.000 | 2660 | 101 |
| 8.6 | 0.000 | 0.000 | 0.009 | 0.000 | 0.004 | 0.000 | 739 | 31.4 |
| 8.8 | 0.000 | 0.000 | 0.009 | 0.000 | 0.104 | 0.000 | 541 | 34.1 |
| 9.0 | 0.003 | 0.001 | 0.065 | 0.000 | 0.750 | 0.000 | 1100 | 75.1 |
| 9.2 | 0.010 | 0.003 | 0.131 | 0.000 | 1.560 | 0.000 | 1690 | 116 |
| 9.4 | 0.015 | 0.004 | 0.102 | 0.000 | 1.436 | 0.000 | 1840 | 127 |
| 9.6 | 0.025 | 0.004 | 0.074 | 0.000 | 1.357 | 0.000 | 1560 | 109 |
| 9.8 | 0.023 | 0.002 | 0.034 | 0.000 | 0.782 | 0.000 | 1000 | 70.9 |
| 10.0 | 0.006 | 0.000 | 0.006 | 0.000 | 0.159 | 0.000 | 444 | 31.5 |
| 10.2 | 0.000 | 0.000 | 0.000 | 0.000 | 0.010 | 0.000 | 124 | 8.87 |
| 25.2 | 0.000 | 0.000 | 0.000 | 0.004 | 0.000 | 0.000 | 144 | 11.3 |
| 25.4 | 0.000 | 0.000 | 0.000 | 0.172 | 0.000 | 0.000 | 517 | 40.5 |
| 25.6 | 0.000 | 0.000 | 0.000 | 1.157 | 0.000 | 0.000 | 1010 | 78.7 |
| 25.8 | 0.000 | 0.000 | 0.000 | 1.339 | 0.000 | 0.000 | 1060 | 82.8 |
| 26.0 | 0.000 | 0.000 | 0.000 | 0.266 | 0.000 | 0.000 | 603 | 47.1 |
| 26.2 | 0.000 | 0.000 | 0.000 | 0.009 | 0.000 | 0.000 | 186 | 14.5 |

The peaks at 1.5 keV are below. A peak's place in LAK is the energy that has the same share of the electrons above it.

| Phase | Binding energy (eV) | In LAK (eV) | Height (b/eV per atom) | Made of |
| --- | --- | --- | --- | --- |
| FrHg2 | 0.3 ± <0.1 | 0.3 | 114 | Hg p 50%, Fr p 15%, Hg d 15% |
| FrHg2 | 4.7 ± 0.2 | 4.9 | 340 | Hg s 45%, Hg d 43% |
| FrHg2 | 7.7 ± 0.3 | 8.0 | 14800 | Hg d 99% |
| FrHg2 | 9.4 ± 0.2 | 9.6 | 1840 | Fr p 83%, Hg d 16% |
| FrHg2 | 25.7 ± 0.4 | 26.1 | 1110 | Fr s 100% |

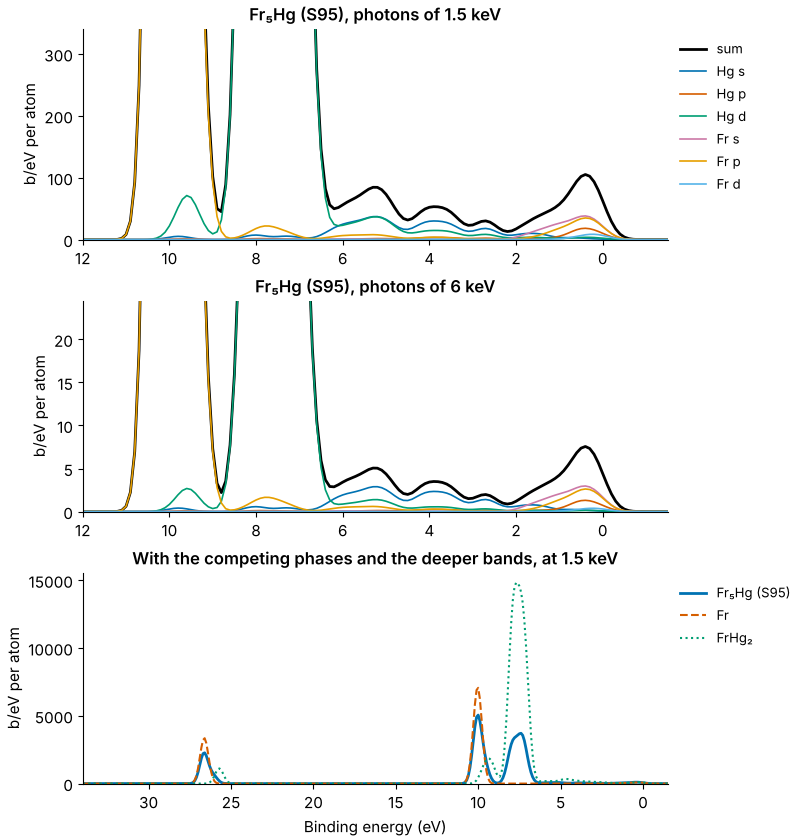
The valence photoemission of Fr5Hg (S95) in r²SCAN without spin–orbit coupling, by orbital at two photon energies, and beside its competing phases. Each crystal's energies are counted from its own valence top, or Fermi level if it has no gap, and lines are drawn 0.6 eV wide. The first two panels are scaled to the upper band, so a deeper peak may run off them.


Each is the whole time from the start to the converged result. Like runs can differ several times over from one machine to another.

```
```

## Surface energies, cleavage and equilibrium shape of Fr₅Hg, polymorph S95

### Set-up

The slabs are cut from polymorph S95, as DFT relaxed it. Miller indices refer to the conventional P1 cell with a = 5.208, b = 9.555 and c = 45.157 Å, α = 85.4°, β = 89.1° and γ = 88.6°.

A face's energy γ is what it costs to make a unit of its area, found from a slab with two faces: γ = (E_slab − N e_crystal)/2A, where the slab has N atoms and A is the area of one side. It sets which faces a crystal shows, where it cleaves, and how much small particles or thin films pay for their surface.

The many faces and cuts are ranked first in PET-MAD, an open machine-learned potential trained on r²SCAN, with the D3 dispersion correction added. The faces tried are the lattice's densest planes and those whose planes of atoms lie furthest apart. Each is cut between every two planes of atoms, through a plane whose atoms can be shared between the two sides, and along the path that breaks the weakest bonds, which needn't be flat. Every slab has the crystal's own composition. The lowest cuts are relaxed with their middle held, first in their own symmetry and then after a random shake of 0.1 Å.

### The ranking in PET-MAD

| Face | Spacing of lattice planes (Å) | Widest empty space between planes of atoms (Å) | Faces of its kind, with their opposites |
| --- | --- | --- | --- |
| (001) | 45.01 | 4.50 | 2 |
| (010) | 9.52 | 1.32 | 2 |
| (011) | 9.47 | 0.76 | 2 |
| (0 1 −1) | 9.17 | 0.81 | 2 |
| (012) | 9.03 | 0.96 | 2 |
| (0 1 −2) | 8.53 | 2.16 | 2 |
| (013) | 8.35 | 1.44 | 2 |
| (0 1 −3) | 7.76 | 0.84 | 2 |
| (014) | 7.57 | 0.65 | 2 |
| (0 1 −4) | 7.00 | 0.68 | 2 |
| (027) | 3.98 | 2.48 | 2 |
| (131) | 2.75 | 2.37 | 2 |
| (1 −1 8) | 3.48 | 2.34 | 2 |
| (1 1 −6) | 3.84 | 2.30 | 2 |

For the cuts that were relaxed the program returned the following, with energies in J/m². Each relaxation has at most 90 steps, and a shake is kept only if it gains over 0.02 J/m² and 4%. A result is rejected if an atom moves over 3 Å, atoms come too close, the slab swells by 2.4 Å or its surface energy falls below −0.03 J/m², which may also drop a real reconstruction. Broken bonds are counted for one surface cell, whose area is given. A bond's cutoff is put in the widest gap among that pair's distances in the crystal, between 1.15 and 1.4 times the shortest, which gives 4.88 Å for Fr–Hg and 3.86 Å for Hg–Hg.

| Face | Atoms | Area (Å²) | Like sides | Broken bonds | Largest move (Å) | As cut | Relaxed | Shaken |
| --- | --- | --- | --- | --- | --- | --- | --- | --- |
| (001) | 24 | 49.7 | no | none | 1.22 | 0.041 | 0.010 | 0.010 |
| (001) | 24 | 49.7 | no | none | 1.25 | 0.043 | 0.011 | 0.011 |
| (001) | 24 | 49.7 | no | none | 1.20 | 0.040 | 0.013 | 0.010 |
| (001) | 24 | 49.7 | no | none | 1.04 | 0.037 | 0.016 | 0.016 |
| (001) | 24 | 49.7 | no | none | 1.12 | 0.040 | 0.016 | 0.016 |
| (0 1 −2) | 48 | 262.6 | no | 6 Fr–Hg, 1 Hg–Hg | 2.20 | 0.083 | 0.051 | 0.051 |
| (0 1 −2) | 48 | 262.6 | no | 4 Fr–Hg, 2 Hg–Hg | 1.21 | 0.081 | 0.055 | 0.055 |
| (0 1 −2) | 96 | 525.1 | no | 12 Fr–Hg, 2 Hg–Hg | 1.37 | 0.081 | 0.057 | 0.054 |
| (0 1 −1) | 48 | 244.2 | no | 6 Fr–Hg, 1 Hg–Hg | 1.49 | 0.086 | 0.058 | rejected |
| (0 1 −1) | 48 | 244.2 | no | 4 Fr–Hg, 2 Hg–Hg | 1.28 | 0.086 | 0.060 | 0.060 |
| (0 1 −1) | 48 | 244.2 | no | 4 Fr–Hg, 2 Hg–Hg | 1.07 | 0.086 | 0.060 (cut to 40 steps, as more were rejected) | 0.060 |
| (0 1 −1) | 96 | 488.4 | no | 8 Fr–Hg, 4 Hg–Hg | 1.30 | 0.086 | 0.060 | 0.060 |
| (0 1 −3) | 96 | 576.8 | no | 12 Fr–Hg, 2 Hg–Hg | 1.38 | 0.083 | 0.061 | 0.061 |
| (0 1 −1) | 96 | 488.4 | no | 8 Fr–Hg, 4 Hg–Hg | 1.15 | 0.086 | 0.061 (cut to 40 steps, as more were rejected) | rejected |
| (0 1 −2) | 48 | 262.6 | no | 6 Fr–Hg, 1 Hg–Hg | 0.76 | 0.079 | 0.061 | 0.061 |
| (0 1 −3) | 96 | 576.8 | no | 12 Fr–Hg, 2 Hg–Hg | 1.20 | 0.083 | 0.061 | 0.061 |
| (0 1 −3) | 48 | 288.4 | no | 6 Fr–Hg, 1 Hg–Hg | 1.08 | 0.083 | 0.062 | 0.062 |
| (0 1 −3) | 48 | 288.4 | no | 6 Fr–Hg, 1 Hg–Hg | 1.18 | 0.083 | 0.062 | 0.062 |
| (1 1 −6) | 72 | 582.7 | no | 12 Fr–Hg, 2 Hg–Hg | 1.19 | 0.091 | 0.062 | 0.062 |
| (013) | 48 | 268.2 | no | 6 Fr–Hg, 1 Hg–Hg | 1.40 | 0.096 | 0.063 | 0.063 |
| (0 1 −2) | 48 | 262.6 | no | 6 Fr–Hg, 1 Hg–Hg | 0.74 | 0.080 | 0.063 | 0.063 |
| (010) | 48 | 235.1 | no | 4 Fr–Hg, 2 Hg–Hg | 1.37 | 0.096 | 0.064 | 0.063 |
| (013) | 96 | 536.4 | no | 10 Fr–Hg, 3 Hg–Hg | 1.33 | 0.095 | 0.064 | 0.064 |
| (0 1 −4) | 96 | 640.0 | no | 2 Hg–Hg, 12 Fr–Hg | 0.96 | 0.085 | 0.064 | 0.064 |
| (0 1 −4) | 48 | 320.0 | no | 1 Hg–Hg, 6 Fr–Hg | 0.91 | 0.084 | 0.064 | 0.064 |
| (0 1 −4) | 96 | 640.0 | no | 2 Hg–Hg, 12 Fr–Hg | 0.97 | 0.084 | 0.064 | 0.064 |
| (014) | 48 | 295.6 | no | 6 Fr–Hg, 1 Hg–Hg | 1.41 | 0.094 | 0.064 | 0.064 |
| (014) | 48 | 295.6 | no | 6 Fr–Hg, 1 Hg–Hg | 1.25 | 0.095 | 0.065 | 0.064 |
| (0 1 −4) | 48 | 320.0 | no | 1 Hg–Hg, 6 Fr–Hg | 0.95 | 0.084 | 0.065 | 0.065 |
| (010) | 48 | 235.1 | no | 1 Hg–Hg, 6 Fr–Hg | 1.17 | 0.096 | 0.065 | 0.065 |
| (1 −1 8) | 72 | 643.0 | no | 2 Hg–Hg, 12 Fr–Hg | 1.19 | 0.083 | 0.065 | 0.065 |
| (010) | 48 | 235.1 | no | 6 Fr–Hg, 1 Hg–Hg | 1.78 | 0.096 | 0.065 | 0.064 |
| (012) | 96 | 495.7 | no | 8 Fr–Hg, 4 Hg–Hg | 1.47 | 0.098 | 0.066 | 0.065 |
| (012) | 48 | 247.9 | no | 4 Fr–Hg, 2 Hg–Hg | 1.47 | 0.098 | 0.066 | 0.065 |
| (013) | 48 | 268.2 | no | 6 Fr–Hg, 1 Hg–Hg | 1.31 | 0.096 | 0.066 | 0.066 |
| (027) | 72 | 562.3 | no | 12 Fr–Hg, 2 Hg–Hg | 1.35 | 0.095 | 0.066 | 0.065 |
| (012) | 48 | 247.9 | no | 4 Fr–Hg, 2 Hg–Hg | 1.70 | 0.098 | 0.066 | 0.066 |
| (014) | 48 | 295.6 | no | 6 Fr–Hg, 1 Hg–Hg | 1.27 | 0.095 | 0.066 (cut to 40 steps, as more were rejected) | rejected |
| (010) | 48 | 235.1 | no | 4 Fr–Hg, 2 Hg–Hg | 1.34 | 0.096 | 0.066 (cut to 40 steps, as more were rejected) | rejected |
| (012) | 48 | 247.9 | no | 4 Fr–Hg, 2 Hg–Hg | 1.53 | 0.099 | 0.066 | 0.066 |
| (014) | 96 | 591.2 | no | 12 Fr–Hg, 2 Hg–Hg | 1.22 | 0.094 | 0.066 (cut to 40 steps, as more were rejected) | rejected |
| (013) | 48 | 268.2 | no | 4 Fr–Hg, 2 Hg–Hg | 1.09 | 0.095 | 0.067 | 0.067 |
| (013) | 48 | 268.2 | no | 4 Fr–Hg, 2 Hg–Hg | 0.97 | 0.096 | 0.067 | 0.067 |
| (011) | 48 | 236.4 | no | 6 Fr–Hg, 1 Hg–Hg | 1.68 | 0.103 | 0.067 | 0.067 |
| (131) | 96 | 815.1 | no | 16 Fr–Hg, 4 Hg–Hg | 1.53 | 0.098 | 0.068 | 0.068 |
| (011) | 48 | 236.4 | no | 4 Fr–Hg, 2 Hg–Hg | 1.38 | 0.100 | 0.068 | 0.068 |
| (131) | 96 | 815.1 | no | 16 Fr–Hg, 4 Hg–Hg | 1.15 | 0.096 | 0.069 | 0.069 |
| (014) | 48 | 295.6 | no | 6 Fr–Hg, 1 Hg–Hg | 1.24 | 0.096 | 0.069 | 0.068 |
| (1 1 −6) | 72 | 582.7 | no | 8 Fr–Hg, 4 Hg–Hg | 1.11 | 0.091 | 0.070 | 0.070 |
| (011) | 48 | 236.4 | no | 4 Fr–Hg, 2 Hg–Hg | 1.19 | 0.100 | 0.070 | 0.070 |
| (131) | 96 | 815.1 | no | 16 Fr–Hg, 4 Hg–Hg | 1.51 | 0.099 | 0.070 | 0.070 |
| (011) | 48 | 236.4 | no | 4 Fr–Hg, 2 Hg–Hg | 1.45 | 0.100 | 0.072 | 0.071 |
| (012) | 48 | 247.9 | no | 6 Fr–Hg, 1 Hg–Hg | 1.48 | 0.102 | 0.072 | 0.072 |
| (010) | 48 | 235.1 | no | 6 Fr–Hg, 1 Hg–Hg | 1.36 | 0.098 | 0.072 (cut to 40 steps, as more were rejected) | 0.069 |
| (011) | 96 | 472.8 | no | 8 Fr–Hg, 4 Hg–Hg | 1.16 | 0.100 | 0.073 | 0.073 |
| (027) | 72 | 562.3 | no | 10 Fr–Hg, 3 Hg–Hg | 1.18 | 0.095 | 0.073 | 0.073 |
| (012) | 48 | 247.9 | no | 6 Fr–Hg, 1 Hg–Hg | 1.44 | 0.101 | 0.073 | rejected |
| (011) | 48 | 236.4 | no | 6 Fr–Hg, 1 Hg–Hg | 1.49 | 0.102 | 0.074 | 0.074 |
| (027) | 72 | 562.3 | no | 10 Fr–Hg, 3 Hg–Hg | 1.17 | 0.096 | 0.075 | 0.075 |
| (014) | 48 | 295.6 | no | 6 Fr–Hg, 1 Hg–Hg | 1.37 | 0.097 | 0.076 | 0.076 |
| (131) | 96 | 815.1 | no | 16 Fr–Hg, 4 Hg–Hg | 1.62 | 0.100 | 0.076 | 0.076 |
| (1 1 −6) | 72 | 582.7 | no | 12 Fr–Hg, 2 Hg–Hg | 1.06 | 0.092 | 0.076 | 0.076 |
| (027) | 72 | 562.3 | no | 10 Fr–Hg, 3 Hg–Hg | 1.10 | 0.096 | 0.077 | 0.077 |
| (1 −1 8) | 144 | 1286.1 | no | 20 Fr–Hg, 8 Hg–Hg | 1.13 | 0.087 | 0.077 | 0.077 |
| (1 −1 8) | 144 | 1286.1 | no | 20 Fr–Hg, 8 Hg–Hg | 0.95 | 0.087 | 0.077 | 0.077 |
| (1 1 −6) | 72 | 582.7 | no | 8 Fr–Hg, 4 Hg–Hg | 1.04 | 0.091 | 0.078 | 0.078 |
| (1 1 −6) | 72 | 582.7 | no | 8 Fr–Hg, 4 Hg–Hg | 1.00 | 0.091 | 0.078 | 0.078 |
| (1 −1 8) | 72 | 643.0 | no | 8 Fr–Hg, 4 Hg–Hg | 0.94 | 0.087 | 0.079 | 0.079 |
| (027) | 72 | 562.3 | no | 12 Fr–Hg, 2 Hg–Hg | 1.00 | 0.097 | 0.082 | 0.082 |
| (027) | 72 | 562.3 | no | 12 Fr–Hg, 2 Hg–Hg | 0.88 | 0.097 | 0.083 | 0.083 |

A face's best cut is its lowest, though a tie within 5% goes to one with like sides, and then to the one with fewest atoms.

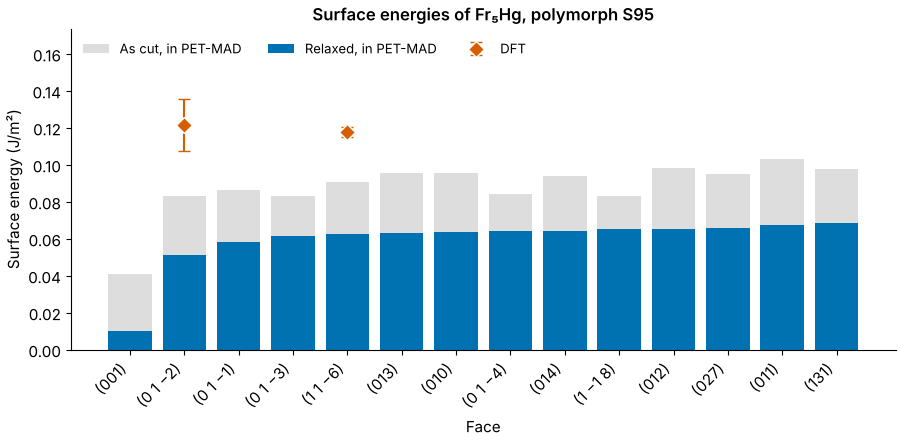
The energy of each face's best cut, before and after relaxing in PET-MAD, and in DFT for the faces that were run there, with their numerical errors where those are larger than the markers.

### Slabs in DFT

The faces (1 1 −6) and (0 1 −2) are calculated in r²SCAN+rVV10, in VASP with a 600 eV cutoff. As it is calculated here, without spin or U, the crystal is a metal, so its levels are smeared by a Gaussian of 0.1 eV, and the energies used are energy(sigma->0). Each run starts from PET-MAD's slab. After each DFT point, the next geometry is the least of PET-MAD's energy with its slope corrected to DFT's forces, within 0.2 Å.

#### The (1 1 −6) face

The slab has 72 atoms in 3 repeats of the crystal, and as cut is 9.2 Å thick between its outermost atoms, with 16.7 Å of vacuum. Its surface cell is 10.767 by 54.120 Å at 90.8°, with an area of 582.65 Å², and its k-mesh is 3×1×1. The cut breaks 12 Fr–Hg bonds and 2 Hg–Hg bonds in each surface cell. For speed the projectors are applied in real space, here and in the crystal's run. Its two sides differ, so a dipole correction is applied, and the energy is the mean of the two. The 24 atoms nearest the middle are held.

The crystal itself is calculated first, in a cell with the same surface vectors and a 3×1×9 mesh, so that errors of the mesh cancel. VASP printed:

```
  FREE ENERGIE OF THE ION-ELECTRON SYSTEM (eV)
  ---------------------------------------------------
  free  energy   TOTEN  =     -1434.89541757 eV

  energy  without entropy=    -1434.77327792  energy(sigma->0) =    -1434.83434774

 POSITION                                       TOTAL-FORCE (eV/Angst)
 -----------------------------------------------------------------------------------
      0.89879     42.87069      1.42637        -0.029565     -0.005035     -0.027289
     -1.75217     43.72452      2.69308         0.015977     -0.002584      0.012714
      6.25258     42.84788      1.42439         0.016717      0.010477     -0.015875
      3.64330     43.72090      2.69106        -0.008811      0.000985      0.012355
      8.86364      2.94802      2.35396        -0.008820     -0.008021     -0.018100
      3.56324      2.74607      2.11471         0.008111      0.012057      0.018306
     -1.17202      8.23454      2.15743         0.007960      0.004463     -0.001779
      4.25810      8.12866      2.11978        -0.010265      0.002796     -0.007348
     -0.38592     13.48379      1.78619         0.002395     -0.013454      0.027600
      4.91534     13.44458      2.02508         0.001023     -0.009223     -0.009794
      0.52126     18.70045      1.73490        -0.018066      0.020486     -0.018499
      5.78356     18.67381      1.73286         0.014604      0.020796     -0.010770
      1.09456     24.22829      1.56339        -0.003978     -0.035805      0.016794
      6.51444     24.00990      1.58951         0.005896     -0.000039      0.010932
      2.17018     29.34511      1.40415         0.015212      0.015717     -0.011284
      7.67625     29.24479      1.14934        -0.006865      0.000187      0.009318
      3.03125     34.78526      1.38595        -0.004073     -0.005864     -0.003292
      8.48626     34.69055      1.31598        -0.009854      0.000473     -0.002983
      3.46692     40.02777      1.44009         0.002857     -0.005309      0.018680
      8.85547     40.03648      1.46197         0.002603     -0.012411     -0.000008
      6.42707     46.54911      2.66519         0.003459      0.017565     -0.014403
      1.04940     46.55940      2.63554         0.000811      0.000578      0.005557
      7.30731     51.73408      2.43052        -0.015532     -0.005591     -0.003052
      1.89716     51.65626      2.39007         0.018204     -0.003244      0.012217
 -----------------------------------------------------------------------------------
    total drift:                               -0.000601      0.000232     -0.002473
```

Its 24 atoms have −1434.8343 eV, or −59.78476 eV each, and its largest force is 0.041 eV/Å. Those leftover forces are taken off the slab's, and the work that they do is added back to its energy, so that only the face moves the atoms.

The slab's point 1:

```
       N       E                     dE             d eps       ncg     rms          rms(c)
DAV:   1    -0.430338107748E+04   -0.43034E+04   -0.34838E+01  2265   0.979E+00    0.305E+01
DAV:   2    -0.430469164712E+04   -0.13106E+01   -0.30762E+01  2865   0.480E+00    0.435E+01
DAV:   3    -0.429564864341E+04    0.90430E+01   -0.15091E+01  2430   0.351E+00    0.965E+00
DAV:   4    -0.429596461439E+04   -0.31597E+00   -0.16680E+00  2325   0.164E+00    0.934E+00
DAV:   5    -0.429575432431E+04    0.21029E+00   -0.86907E-01  2895   0.910E-01    0.659E+00
DAV:   6    -0.429574858682E+04    0.57375E-02   -0.28413E-01  2550   0.667E-01    0.456E+00
DAV:   7    -0.429575490772E+04   -0.63209E-02   -0.98229E-02  2490   0.405E-01    0.318E+00
DAV:   8    -0.429574455568E+04    0.10352E-01   -0.56814E-02  2700   0.266E-01    0.143E+00
DAV:   9    -0.429574786466E+04   -0.33090E-02   -0.38021E-02  2400   0.302E-01    0.546E-01
DAV:  10    -0.429575287771E+04   -0.50131E-02   -0.13418E-02  2895   0.141E-01    0.518E-01
DAV:  11    -0.429575404624E+04   -0.11685E-02   -0.29485E-03  2310   0.840E-02    0.352E-01
DAV:  12    -0.429575838099E+04   -0.43347E-02   -0.62451E-03  2085   0.968E-02    0.985E-02
DAV:  13    -0.429576030624E+04   -0.19253E-02   -0.12026E-03  2310   0.468E-02    0.926E-02
DAV:  14    -0.429576103814E+04   -0.73191E-03   -0.38149E-04  1650   0.266E-02    0.828E-02
DAV:  15    -0.429576418456E+04   -0.31464E-02   -0.14971E-03  1740   0.352E-02    0.551E-02
DAV:  16    -0.429576798833E+04   -0.38038E-02   -0.33980E-03  1875   0.472E-02    0.387E-02
DAV:  17    -0.429576986898E+04   -0.18807E-02   -0.15236E-03  1905   0.339E-02    0.348E-02
DAV:  18    -0.429577226521E+04   -0.23962E-02   -0.10239E-03  1545   0.266E-02    0.295E-02
DAV:  19    -0.429577691887E+04   -0.46537E-02   -0.34965E-03  1815   0.389E-02    0.209E-02
DAV:  20    -0.429577751665E+04   -0.59778E-03   -0.60957E-04  1740   0.237E-02    0.206E-02
DAV:  21    -0.429577908463E+04   -0.15680E-02   -0.53855E-04  1455   0.194E-02    0.169E-02
DAV:  22    -0.429578187770E+04   -0.27931E-02   -0.20723E-03  1740   0.319E-02    0.157E-02
DAV:  23    -0.429578259888E+04   -0.72117E-03   -0.42990E-04  1515   0.187E-02    0.146E-02
DAV:  24    -0.429578364475E+04   -0.10459E-02   -0.64677E-04  1500   0.225E-02    0.936E-03
DAV:  25    -0.429578405658E+04   -0.41184E-03   -0.10926E-04  1515   0.143E-02    0.783E-03
DAV:  26    -0.429578449737E+04   -0.44079E-03   -0.17915E-04  1350   0.128E-02    0.611E-03
DAV:  27    -0.429578492764E+04   -0.43027E-03   -0.13703E-04  1275   0.127E-02    0.409E-03
DAV:  28    -0.429578514189E+04   -0.21425E-03   -0.84172E-05  1350   0.919E-03    0.264E-03
DAV:  29    -0.429578526891E+04   -0.12701E-03   -0.45013E-05  1335   0.704E-03    0.225E-03
DAV:  30    -0.429578534951E+04   -0.80598E-04   -0.50131E-05  1320   0.622E-03    0.174E-03
DAV:  31    -0.429578536434E+04   -0.14839E-04   -0.67407E-06  1545   0.412E-03
   1 F= -.42957854E+04 E0= -.42956081E+04  d E =-.354608E+00

  FREE ENERGIE OF THE ION-ELECTRON SYSTEM (eV)
  ---------------------------------------------------
  free  energy   TOTEN  =     -4295.78536434 eV

  energy  without entropy=    -4295.43075591  energy(sigma->0) =    -4295.60806013

 dipolmoment           0.000000      0.000000      0.021603 electrons x Angstroem

 POSITION                                       TOTAL-FORCE (eV/Angst)
 -----------------------------------------------------------------------------------
      6.55710     43.05872      8.85991        -0.010128     -0.104022     -0.111971
      1.14497     43.08484      8.84737        -0.035689     -0.107318     -0.110150
      3.83517     43.81109      9.96457        -0.000028     -0.062767     -0.038472
      9.20759     43.80212      9.98466         0.029315     -0.051082     -0.034984
      3.84928     45.41328     12.46747         0.046835      0.116255      0.057767
      9.26264     45.43608     12.46945         0.006130      0.101943      0.053399
      1.24000     46.28630     13.73413        -0.038749     -0.077157     -0.031673
      6.61167     46.28992     13.73615        -0.017927     -0.091439     -0.034998
      1.26571     47.96987     16.21636        -0.005861      0.064425      0.018455
      6.66164     47.95906     16.22594        -0.027082      0.063872      0.036130
      9.35148     48.75753     17.35227        -0.000275      0.078472      0.079211
      3.91113     48.77261     17.37208         0.028603      0.079272      0.080995
      7.75485     28.89415      7.79620         0.008535      0.052147      0.036030
      8.68740     34.70122      7.62674        -0.013718     -0.020372      0.061449
      3.24825     34.64988      7.78073         0.001367      0.008560      0.047592
      2.39611     28.95111      7.78592        -0.007868      0.039724      0.050941
      3.87418     40.46059      8.00405        -0.013312      0.017543      0.041736
      9.29346     40.21232      8.41378        -0.035066      0.087376      0.003574
      0.54681     23.93352      8.01403        -0.007424     -0.017832      0.056650
      5.94002     23.91655      8.10833        -0.008967     -0.032212      0.047523
      6.20812     18.33040      8.30978         0.013210      0.041820      0.026186
      0.88624     18.43464      8.12483        -0.001241      0.022186      0.051552
      9.79706     13.40852      8.54042        -0.014803     -0.017691      0.027353
      4.29833     13.38230      8.31794         0.013868     -0.013559      0.055505
      3.85554      2.50954      8.66195         0.010884      0.054874      0.044021
      4.35492      8.03304      8.34774        -0.016687     -0.018185      0.075374
      9.62665      8.05785      8.37522         0.022266     -0.012006      0.070762
      9.25175      2.55552      8.71763        -0.008668      0.043474      0.042154
      1.25756     51.76010      9.40346        -0.000214     -0.019865     -0.012521
      6.58804     51.72881      9.39277         0.019469     -0.011126     -0.009364
      1.12991     46.74809      9.80471         0.015553     -0.040390      0.045345
      6.50132     46.72777      9.83520         0.022078     -0.027777      0.030269
      5.27295     31.81018     12.19241        -0.008562      0.006794      0.015891
      6.08296     37.25594     12.35906        -0.006651     -0.005302     -0.007280
      0.62796     37.35066     12.42902         0.043749     -0.031766     -0.001197
     -0.23312     31.91050     12.44723         0.032696      0.027220     -0.045892
      1.06362     42.59317     12.48317         0.082633     -0.052649      0.109546
      6.45218     42.60188     12.50505         0.052366     -0.066615      0.098197
      9.45840     26.79369     12.60647         0.007046     -0.031864      0.031506
      4.11114     26.57529     12.63259        -0.007696      0.005303      0.029331
      3.38027     21.23920     12.77594         0.018375      0.012645     -0.026042
      8.88511     21.26584     12.77798        -0.018120      0.027952     -0.032538
      7.97793     16.04918     12.82926        -0.022274     -0.000249      0.066592
      2.51204     16.00997     13.06816         0.004484     -0.003809      0.009045
      1.15995      5.31147     13.15778        -0.000893      0.004847     -0.002817
      1.85481     10.69405     13.16285        -0.017967     -0.002197     -0.002030
      7.19182     10.79993     13.20051         0.004778     -0.000063     -0.000963
      6.46035      5.51341     13.39703         0.026905     -0.022246     -0.023715
      0.27535      0.10767     13.43315        -0.011926      0.034576      0.031565
      5.68549      0.18549     13.47360        -0.031779      0.038268      0.049443
      9.41324     49.12479     13.67861        -0.080442      0.045895     -0.074285
      4.02377     49.11450     13.70826        -0.069708      0.060310     -0.093524
      3.42025     34.63578     16.95434        -0.015236     -0.005107     -0.054997
      3.70482     39.96918     16.85428         0.003705     -0.007810     -0.041276
      9.11383     39.95051     16.80684        -0.013778     -0.013867     -0.033200
      8.68905     34.54611     16.91050         0.023559      0.020442     -0.039292
      9.35662     45.01783     16.36830        -0.016052      0.049462     -0.017643
      3.96054     45.04556     16.41087        -0.009040      0.037817     -0.038569
      7.00151     29.67301     17.34816        -0.016196     -0.049982     -0.061199
      1.62873     29.68505     17.06625        -0.005648     -0.045071     -0.034464
      1.57475     24.03789     17.43293         0.006119      0.022452     -0.057133
      6.98324     24.02193     17.25953         0.001809      0.034145     -0.046179
      5.13373     19.06826     17.50379        -0.004238     -0.018027     -0.043482
     10.47097     18.95982     17.49950         0.011883     -0.038551     -0.037664
      9.90300      7.56683     18.08321        -0.026188      0.029703     -0.066366
      9.98972     13.35223     17.90290         0.020687     -0.016989     -0.072155
      4.71419     13.78429     17.92887        -0.018497     -0.015068     -0.064846
      4.33720      8.26757     17.78891         0.028847      0.019302     -0.039059
      8.88795      2.38039     17.96093        -0.046599      0.013562     -0.035027
      3.28067      2.94804     18.24945         0.042478     -0.005365     -0.064261
      6.59399     51.48758     17.89145         0.008981     -0.082241     -0.017740
      1.15731     51.66914     17.77542         0.051985     -0.123002     -0.022116
 -----------------------------------------------------------------------------------
    total drift:                                0.006550     -0.002789      0.001656
```

The slab's point 2, which is its lowest:

```
       N       E                     dE             d eps       ncg     rms          rms(c)
DAV:   1    -0.417091389582E+04   -0.41709E+04   -0.41982E+03  2235   0.217E+02    0.114E+02
DAV:   2    -0.429173605004E+04   -0.12082E+03   -0.12713E+03  2445   0.651E+01    0.207E+01
DAV:   3    -0.429651739547E+04   -0.47813E+01   -0.56351E+01  3135   0.147E+01    0.213E+01
DAV:   4    -0.429657062220E+04   -0.53227E-01   -0.22802E+00  3105   0.323E+00    0.176E+01
DAV:   5    -0.429640972259E+04    0.16090E+00   -0.41733E-01  3285   0.127E+00    0.167E+01
DAV:   6    -0.429621443646E+04    0.19529E+00   -0.29799E-01  2805   0.147E+00    0.127E+01
DAV:   7    -0.429615507446E+04    0.59362E-01   -0.20126E-01  2760   0.978E-01    0.102E+01
DAV:   8    -0.429614592405E+04    0.91504E-02   -0.78521E-02  2505   0.499E-01    0.810E+00
DAV:   9    -0.429612708531E+04    0.18839E-01   -0.29323E-02  2340   0.437E-01    0.556E+00
DAV:  10    -0.429610821333E+04    0.18872E-01   -0.10410E-01  2385   0.891E-01    0.164E+00
DAV:  11    -0.429611206002E+04   -0.38467E-02   -0.31239E-02  3150   0.291E-01    0.747E-01
DAV:  12    -0.429611308588E+04   -0.10259E-02   -0.35899E-03  2685   0.142E-01    0.580E-01
DAV:  13    -0.429611357382E+04   -0.48793E-03   -0.11610E-03  2355   0.911E-02    0.276E-01
DAV:  14    -0.429611393858E+04   -0.36477E-03   -0.50336E-04  2310   0.719E-02    0.214E-01
DAV:  15    -0.429611438537E+04   -0.44678E-03   -0.60504E-04  2340   0.566E-02    0.108E-01
DAV:  16    -0.429611448126E+04   -0.95897E-04   -0.18939E-04  2085   0.390E-02    0.409E-02
DAV:  17    -0.429611451694E+04   -0.35677E-04   -0.24663E-05  1470   0.144E-02    0.331E-02
DAV:  18    -0.429611459687E+04   -0.79927E-04   -0.26361E-05  1290   0.124E-02    0.244E-02
DAV:  19    -0.429611478909E+04   -0.19222E-03   -0.14561E-04  1605   0.206E-02    0.123E-02
DAV:  20    -0.429611483523E+04   -0.46144E-04   -0.31789E-05  1650   0.113E-02    0.936E-03
DAV:  21    -0.429611484402E+04   -0.87850E-05   -0.50876E-06  1305   0.828E-03
   1 F= -.42961148E+04 E0= -.42959300E+04  d E =-.369709E+00

  FREE ENERGIE OF THE ION-ELECTRON SYSTEM (eV)
  ---------------------------------------------------
  free  energy   TOTEN  =     -4296.11484402 eV

  energy  without entropy=    -4295.74513466  energy(sigma->0) =    -4295.92998934

 dipolmoment           0.000000      0.000000      0.011066 electrons x Angstroem

 POSITION                                       TOTAL-FORCE (eV/Angst)
 -----------------------------------------------------------------------------------
      6.50348     42.91037      8.73585         0.002986      0.021351      0.037729
      1.10054     42.90686      8.71708        -0.011262      0.018028      0.046185
      3.80959     43.68618      9.94759        -0.018200      0.007940      0.002536
      9.18619     43.70745      9.95523         0.003212      0.000189      0.000020
      3.84928     45.41328     12.46747         0.054382      0.032206     -0.016937
      9.26264     45.43608     12.46945         0.016402      0.022875     -0.017860
      1.24000     46.28630     13.73413        -0.051425     -0.017106      0.020868
      6.61167     46.28992     13.73615        -0.028187     -0.021960      0.027222
      1.26721     48.04302     16.23559         0.022070      0.001944     -0.009458
      6.66716     48.04380     16.25735        -0.012534     -0.017368     -0.027186
      9.37130     48.85581     17.43673        -0.008320     -0.006452     -0.016086
      3.93870     48.85190     17.45867        -0.000909     -0.019673     -0.029563
      7.80597     29.03187      7.95938        -0.000474      0.012804      0.016735
      8.66114     34.56332      7.82674        -0.001861      0.002520      0.041387
      3.26598     34.65536      7.86992        -0.009368      0.001306      0.038963
      2.44914     29.02305      7.94008        -0.013161      0.026770      0.036029
      3.80545     40.30424      8.14817        -0.007693     -0.039427      0.007133
      9.15953     40.21191      8.34876         0.010131     -0.018726     -0.009333
      0.45190     23.96723      8.21403        -0.000113     -0.012222      0.034698
      5.84920     23.85164      8.30833         0.001433     -0.006689      0.023980
      6.26431     18.35673      8.37974         0.023218      0.032531      0.018307
      0.99953     18.47706      8.32483        -0.018407      0.013524      0.032143
      9.80361     13.39823      8.62779        -0.003053     -0.014529      0.016333
      4.35538     13.37106      8.51794         0.004122     -0.015739      0.038425
      3.95216      2.64095      8.85601        -0.000363      0.016786      0.027936
      4.43161      7.96498      8.54774         0.006020      0.005217      0.057587
      9.82451      8.01183      8.57522        -0.003892      0.009127      0.050816
      9.34014      2.70166      8.91763        -0.020462      0.008031      0.023721
      1.27084     51.69990      9.35594         0.001036     -0.008363     -0.002303
      6.60288     51.69774      9.36024         0.021068     -0.004687     -0.000975
      1.16887     46.62144      9.82536        -0.002340     -0.023733     -0.009093
      6.53703     46.61558      9.85995         0.000652     -0.011051     -0.024896
      5.27295     31.81018     12.19241        -0.011005      0.008639      0.021535
      6.08296     37.25594     12.35906        -0.001026     -0.010296     -0.007433
      0.62796     37.35066     12.42902         0.038215     -0.025601     -0.015362
     -0.23312     31.91050     12.44723         0.038462      0.020081     -0.039557
      1.06362     42.59317     12.48317         0.064568     -0.071349      0.063434
      6.45218     42.60188     12.50505         0.051908     -0.079936      0.056065
      9.45840     26.79369     12.60647         0.008584     -0.026137      0.031777
      4.11114     26.57529     12.63259        -0.006807      0.009813      0.029526
      3.38027     21.23920     12.77594         0.016945      0.012236     -0.025098
      8.88511     21.26584     12.77798        -0.014010      0.018625     -0.033061
      7.97793     16.04918     12.82926        -0.022077     -0.000846      0.073547
      2.51204     16.00997     13.06816        -0.000130     -0.003696      0.008419
      1.15995      5.31147     13.15778         0.006803      0.011054      0.013175
      1.85481     10.69405     13.16285        -0.019136     -0.007914     -0.009311
      7.19182     10.79993     13.20051         0.010366     -0.000490     -0.014638
      6.46035      5.51341     13.39703         0.033965     -0.021419     -0.024135
      0.27535      0.10767     13.43315         0.000697      0.017413      0.035901
      5.68549      0.18549     13.47360        -0.027886      0.023960      0.044724
      9.41324     49.12479     13.67861        -0.076677      0.064457     -0.053688
      4.02377     49.11450     13.70826        -0.064692      0.075073     -0.071144
      3.43668     34.57881     16.81998        -0.005664     -0.009969     -0.043787
      3.75197     39.90888     16.75730        -0.009716      0.011523     -0.036549
      9.09987     39.90904     16.73353        -0.001017      0.009908     -0.027081
      8.76829     34.53749     16.81236         0.001691     -0.001847     -0.024800
      9.30554     45.11318     16.35175         0.008327      0.010259      0.024931
      3.92733     45.12858     16.38493         0.003173      0.000720      0.006580
      6.86595     29.55903     17.14816         0.006959     -0.023411     -0.044303
      1.57924     29.60400     16.97425        -0.021077     -0.029066     -0.024154
      1.68086     24.09787     17.23293         0.007028      0.003326     -0.035104
      7.13183     24.03606     17.06229        -0.013570      0.018178     -0.022787
      5.09425     19.04734     17.35805         0.010496     -0.011027     -0.027529
     10.47260     18.89511     17.43160         0.008765     -0.032799     -0.033225
      9.90188      7.50122     17.90478         0.005340      0.025423     -0.050810
      9.99373     13.15385     17.70290        -0.017351      0.001055     -0.055056
      4.51419     13.73915     17.72887         0.022936      0.008211     -0.044164
      4.51888      8.42359     17.58891        -0.006456      0.000707     -0.010527
      8.83452      2.33559     17.87044         0.004640      0.017344     -0.024369
      3.48067      3.10281     18.04945        -0.011166     -0.022034     -0.049338
      6.63117     51.46815     17.90993         0.012181      0.013710      0.008473
      1.26415     51.59451     17.82093         0.012705      0.000699     -0.006141
 -----------------------------------------------------------------------------------
    total drift:                               -0.003909      0.016653      0.008004
```

For each point the relaxation's driver returned the following. Its force is the largest on a free atom, after the crystal's are taken off.

| Point | Energy (eV) | Work added back (eV) | Largest force (eV/Å) | Surface energy (J/m²) | Expected further fall (J/m²) | Electronic cycles |
| --- | --- | --- | --- | --- | --- | --- |
| 1 | −4295.6081 | −0.0172 | 0.152 | 0.1221 | 0.0035 | 31 |
| 2 | −4295.9300 | −0.0163 | 0.072 | 0.1176 | 0.0014 | 21 |

At the lowest point, γ = (E_slab + W − N e_crystal)/2A = (−4295.9300 + (−0.0163) − 72 × (−59.78476))/(2 × 582.65) = 0.00734 eV/Å², or 0.118 J/m². PET-MAD gave 0.062. The largest force on a held atom is 0.12 eV/Å. The relaxation ends here, since a further step is expected to gain under 0.004 J/m².

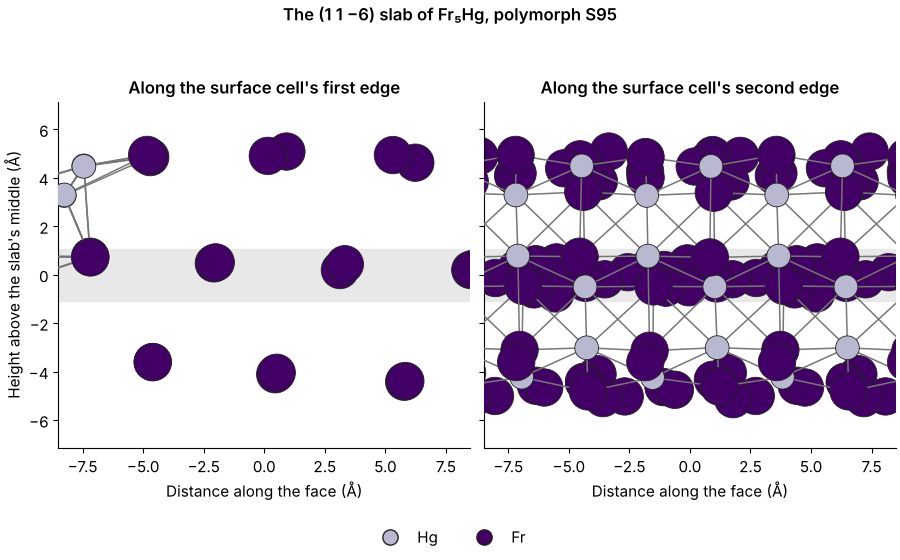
The (1 1 −6) slab at its lowest point in DFT, seen edge on from two directions, with vacuum above and below. The grey band spans the atoms that were held where the crystal has them.

To test the thickness, the same cut is relaxed in PET-MAD with more repeats and a deeper skin of free atoms, in the cut's own symmetry. It returned:

| Atoms | Thickness (Å) | Energy (eV) | Crystal's energy per atom (eV) | γ (J/m²) |
| --- | --- | --- | --- | --- |
| 72 | 9.23 | −58.4985 | −0.875586 | 0.0625 |
| 96 | 13.07 | −79.3597 | −0.875586 | 0.0646 |

Once relaxed it has Fr and Hg outermost on top and Fr below. The atom that moved most is Fr 65, by 1.05 Å. The atoms are numbered in the order of VASP's output. In the table x and y lie in the face and z is the height above the slab's middle, all in Å. The move is from the atom's place in the crystal, and a positive outward move is away from the middle. Neighbours are counted out to the bonds' cutoffs.

| Atom | x | y | z | Move | Outward | Neighbours in the crystal, as cut and relaxed |
| --- | --- | --- | --- | --- | --- | --- |
| Hg 1 | 6.503 | 42.910 | −4.228 | 0.281 | −0.111 | 9, 6, 6 |
| Hg 2 | 1.101 | 42.907 | −4.247 | 0.224 | −0.090 | 9, 6, 6 |
| Hg 3 | 3.810 | 43.686 | −3.017 | 0.179 | −0.056 | 9, 8, 8 |
| Hg 4 | 9.186 | 43.707 | −3.009 | 0.183 | −0.061 | 9, 8, 8 |
| Hg 5 | 3.849 | 45.413 | −0.497 | held |  | 9, 9, 9 |
| Hg 6 | 9.263 | 45.436 | −0.495 | held |  | 9, 9, 9 |
| Hg 7 | 1.240 | 46.286 | 0.770 | held |  | 9, 9, 9 |
| Hg 8 | 6.612 | 46.290 | 0.772 | held |  | 9, 9, 9 |
| Hg 9 | 1.267 | 48.043 | 3.271 | 0.204 | −0.074 | 9, 8, 8 |
| Hg 10 | 6.667 | 48.044 | 3.293 | 0.204 | −0.055 | 9, 8, 8 |
| Hg 11 | 9.371 | 48.856 | 4.472 | 0.271 | −0.140 | 9, 6, 6 |
| Hg 12 | 3.939 | 48.852 | 4.494 | 0.295 | −0.120 | 9, 6, 6 |
| Fr 13 | 7.806 | 29.032 | −5.005 | 0.463 | +0.391 | 0, 0, 0 |
| Fr 14 | 8.661 | 34.563 | −5.138 | 0.723 | +0.690 | 0, 0, 0 |
| Fr 15 | 3.266 | 34.655 | −5.094 | 0.765 | +0.717 | 0, 0, 0 |
| Fr 16 | 2.449 | 29.023 | −5.024 | 0.790 | +0.665 | 0, 0, 0 |
| Fr 17 | 3.805 | 40.304 | −4.816 | 0.659 | +0.493 | 6, 3, 3 |
| Fr 18 | 9.160 | 40.212 | −4.616 | 0.471 | +0.314 | 6, 3, 3 |
| Fr 19 | 0.452 | 23.967 | −4.750 | 0.885 | +0.550 | 0, 0, 0 |
| Fr 20 | 5.849 | 23.852 | −4.656 | 0.837 | +0.482 | 0, 0, 0 |
| Fr 21 | 6.264 | 18.357 | −4.585 | 0.799 | +0.554 | 0, 0, 0 |
| Fr 22 | 1.000 | 18.477 | −4.639 | 0.807 | +0.611 | 0, 0, 0 |
| Fr 23 | 9.804 | 13.398 | −4.336 | 0.685 | +0.359 | 0, 0, 0 |
| Fr 24 | 4.355 | 13.371 | −4.446 | 0.906 | +0.708 | 0, 0, 0 |
| Fr 25 | 3.952 | 2.641 | −4.108 | 0.611 | +0.459 | 0, 0, 0 |
| Fr 26 | 4.432 | 7.965 | −4.417 | 0.809 | +0.773 | 0, 0, 0 |
| Fr 27 | 9.825 | 8.012 | −4.389 | 0.846 | +0.783 | 0, 0, 0 |
| Fr 28 | 9.340 | 2.702 | −4.047 | 0.833 | +0.637 | 0, 0, 0 |
| Fr 29 | 1.271 | 51.700 | −3.608 | 0.670 | +0.235 | 0, 0, 0 |
| Fr 30 | 6.603 | 51.698 | −3.604 | 0.756 | +0.271 | 0, 0, 0 |
| Fr 31 | 1.169 | 46.621 | −3.139 | 0.135 | +0.011 | 6, 6, 6 |
| Fr 32 | 6.537 | 46.616 | −3.104 | 0.129 | +0.006 | 6, 6, 6 |
| Fr 33 | 5.273 | 31.810 | −0.772 | held |  | 0, 0, 0 |
| Fr 34 | 6.083 | 37.256 | −0.605 | held |  | 0, 0, 0 |
| Fr 35 | 0.628 | 37.351 | −0.535 | held |  | 0, 0, 0 |
| Fr 36 | −0.233 | 31.910 | −0.517 | held |  | 0, 0, 0 |
| Fr 37 | 1.064 | 42.593 | −0.481 | held |  | 6, 6, 6 |
| Fr 38 | 6.452 | 42.602 | −0.459 | held |  | 6, 6, 6 |
| Fr 39 | 9.458 | 26.794 | −0.358 | held |  | 0, 0, 0 |
| Fr 40 | 4.111 | 26.575 | −0.332 | held |  | 0, 0, 0 |
| Fr 41 | 3.380 | 21.239 | −0.188 | held |  | 0, 0, 0 |
| Fr 42 | 8.885 | 21.266 | −0.186 | held |  | 0, 0, 0 |
| Fr 43 | 7.978 | 16.049 | −0.135 | held |  | 0, 0, 0 |
| Fr 44 | 2.512 | 16.010 | 0.104 | held |  | 0, 0, 0 |
| Fr 45 | 1.160 | 5.311 | 0.193 | held |  | 0, 0, 0 |
| Fr 46 | 1.855 | 10.694 | 0.199 | held |  | 0, 0, 0 |
| Fr 47 | 7.192 | 10.800 | 0.236 | held |  | 0, 0, 0 |
| Fr 48 | 6.460 | 5.513 | 0.433 | held |  | 0, 0, 0 |
| Fr 49 | 0.275 | 0.108 | 0.469 | held |  | 0, 0, 0 |
| Fr 50 | 5.685 | 0.185 | 0.509 | held |  | 0, 0, 0 |
| Fr 51 | 9.413 | 49.125 | 0.714 | held |  | 6, 6, 6 |
| Fr 52 | 4.024 | 49.114 | 0.744 | held |  | 6, 6, 6 |
| Fr 53 | 3.437 | 34.579 | 3.856 | 0.990 | +0.785 | 0, 0, 0 |
| Fr 54 | 3.752 | 39.909 | 3.793 | 0.567 | +0.556 | 0, 0, 0 |
| Fr 55 | 9.100 | 39.909 | 3.769 | 0.475 | +0.462 | 0, 0, 0 |
| Fr 56 | 8.768 | 34.537 | 3.848 | 0.827 | +0.523 | 0, 0, 0 |
| Fr 57 | 9.306 | 45.113 | 3.387 | 0.133 | +0.026 | 6, 6, 6 |
| Fr 58 | 3.927 | 45.129 | 3.421 | 0.133 | +0.037 | 6, 6, 6 |
| Fr 59 | 6.866 | 29.559 | 4.184 | 0.751 | +0.699 | 0, 0, 0 |
| Fr 60 | 1.579 | 29.604 | 4.010 | 0.693 | +0.499 | 0, 0, 0 |
| Fr 61 | 1.681 | 24.098 | 4.269 | 0.979 | +0.615 | 0, 0, 0 |
| Fr 62 | 7.132 | 24.036 | 4.098 | 0.812 | +0.442 | 0, 0, 0 |
| Fr 63 | 5.094 | 19.047 | 4.394 | 0.943 | +0.686 | 0, 0, 0 |
| Fr 64 | −0.295 | 18.895 | 4.467 | 0.732 | +0.521 | 0, 0, 0 |
| Fr 65 | 9.902 | 7.501 | 4.940 | 1.050 | +0.905 | 0, 0, 0 |
| Fr 66 | 9.994 | 13.154 | 4.739 | 0.741 | +0.698 | 0, 0, 0 |
| Fr 67 | 4.514 | 13.739 | 4.765 | 0.828 | +0.686 | 0, 0, 0 |
| Fr 68 | 4.519 | 8.424 | 4.625 | 0.674 | +0.349 | 0, 0, 0 |
| Fr 69 | 8.835 | 2.336 | 4.906 | 0.711 | +0.595 | 0, 0, 0 |
| Fr 70 | 3.481 | 3.103 | 5.085 | 0.837 | +0.733 | 0, 0, 0 |
| Fr 71 | 6.631 | 51.468 | 4.946 | 0.587 | +0.389 | 6, 3, 3 |
| Fr 72 | 1.264 | 51.595 | 4.857 | 0.455 | +0.270 | 6, 3, 3 |

These are the cut slab's bonds that have an atom within 2 Å of the outermost ones, with the same pairs of atoms after relaxing.

| Bond | Count | Mean and range as cut (Å) | Relaxed (Å) |
| --- | --- | --- | --- |
| Fr–Hg | 39 | 3.905 (3.83 to 4.01) | 3.878 (3.76 to 4.01) |
| Hg–Hg | 10 | 3.097 (3.03 to 3.16) | 3.060 (3.03 to 3.09) |

The surface stress f is the face's pull on the crystal along it. VASP printed these stresses for the slab's lowest point and then for the crystal, where a negative one is tension. x and y are those of the coordinates above, in which the surface cell's edges are (10.767, 0.000) and (−0.781, 54.114) Å.

```
  Direction    XX          YY          ZZ          XY          YZ          ZX
  in kB      -1.38853    -0.98049    -0.65657     0.02818    -0.01533    -0.00318

  Direction    XX          YY          ZZ          XY          YZ          ZX
  in kB      -0.40242    -0.11978     0.26108    -0.23282     0.36868    -0.39142
```

With the slab's cell of 15107.3 Å³, and the 6716.4 Å³ that its atoms fill in the crystal, f = −0.01 (σ_slab V_slab − σ_crystal V_crystal)/2A in N/m. So f_xx = −0.01 × (−1.389 × 15107.3 − (−0.402) × 6716.4)/(2 × 582.65) = 0.16 N/m, and likewise f_yy = 0.12 and f_xy = −0.02. Its principal values are 0.11 and 0.16 N/m. A positive value means that the face would shrink, and each is the mean of the slab's two sides.

At point 1, one step from the lowest, the slab's stress was:

```
  Direction    XX          YY          ZZ          XY          YZ          ZX
  in kB      -1.45581    -1.08935    -0.74366     0.12054     0.04670     0.01268
```

That step changes a principal value by at most 0.02 N/m.

The error bar of this face's principal stresses, in N/m, is 0.019 for the last step and 0.006 for the mesh, as tested on (0 1 −2), which combine as √(0.019² + 0.006²) = 0.020. It leaves out the thickness and the held atoms.

By Tersoff and Hamann's rule, an STM's current follows the density of the states between the Fermi level and the bias, at the tip. The tip is set to follow the density that those states have on average 2.5 Å above the outermost atom, or 8 times their largest near 5 Å if that is more. From VASP's partial densities the program returned:

| States | Window on the slab's zero (eV) | Levels in it | Density followed (e/Å³) | Lowest and highest tip (Å) | Corrugation (Å) |
| --- | --- | --- | --- | --- | --- |
| filled | −1.08 to −0.58 | 28 | 9.06e−04 | 0.73 and 3.16 | 2.43 |
| empty | −0.58 to −0.08 | 40 | 1.08e−03 | 0.74 and 3.18 | 2.44 |

The tip is kept between −2.0 and 5 Å. An image that rests on few levels depends on the k-mesh.

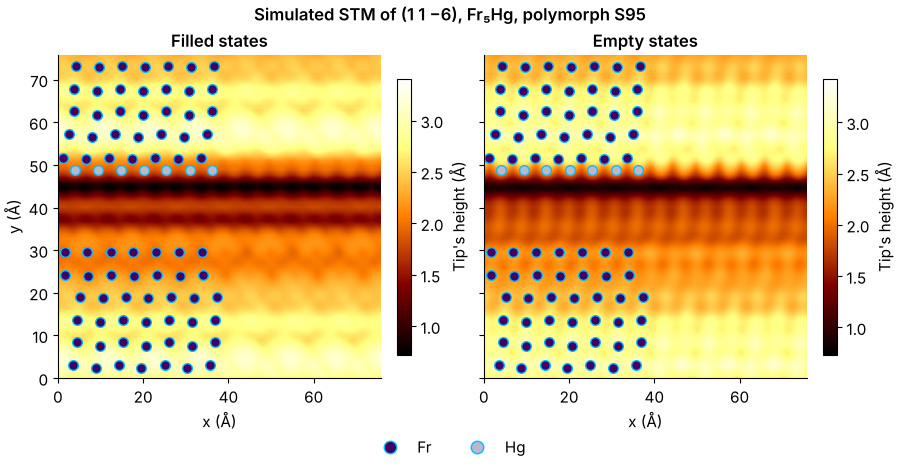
The (1 1 −6) slab's upper side in a simulated constant-current STM, from its filled and empty states within 0.5 eV of the Fermi level. Heights are from the outermost atom, and the atoms within 1.2 Å of that are marked in the left half.

#### The (0 1 −2) face

The slab has 48 atoms in 2 repeats of the crystal, and as cut is 17.9 Å thick between its outermost atoms, with 16.7 Å of vacuum. Its surface cell is 5.208 by 50.432 Å at 91.4°, with an area of 262.56 Å², and its k-mesh is 7×1×1. The cut breaks 6 Fr–Hg bonds and 1 Hg–Hg bond in each surface cell. For speed the projectors are applied in real space, here and in the crystal's run. Its two sides differ, so a dipole correction is applied, and the energy is the mean of the two. The 15 atoms nearest the middle are held.

The crystal itself is calculated first, in a cell with the same surface vectors and a 7×1×4 mesh, so that errors of the mesh cancel. VASP printed:

```
  FREE ENERGIE OF THE ION-ELECTRON SYSTEM (eV)
  ---------------------------------------------------
  free  energy   TOTEN  =     -1434.94036870 eV

  energy  without entropy=    -1434.83007613  energy(sigma->0) =    -1434.88522241

 POSITION                                       TOTAL-FORCE (eV/Angst)
 -----------------------------------------------------------------------------------
      1.52325     10.12355      2.87110        -0.006737      0.004824     -0.043263
      4.10181     10.85983      1.39798        -0.001097     -0.001210      0.026897
      4.24769      8.00162      7.11302        -0.012702     -0.018733     -0.005785
      1.60864      8.70476      5.67009         0.012530      0.005214      0.006123
     -0.54190     45.79291      7.03588        -0.015129      0.001023     -0.020219
      1.62812     48.00846      2.72606         0.017872     -0.012238      0.014775
      1.57971     40.90171      6.72609        -0.003750     -0.007505      0.004465
      3.96269     43.11455      2.49276         0.001161      0.000292     -0.013268
      3.52884     35.96427      6.36143         0.014481      0.021555      0.023166
      1.00038     38.26067      2.18026        -0.012657      0.004739     -0.003416
      0.43431     31.10962      6.28711         0.004114     -0.018890     -0.030714
      2.96006     33.33306      1.93041        -0.003866     -0.031070      0.001760
      2.76625     26.08271      5.83163        -0.004625      0.038564      0.012704
     -0.06221     28.41674      1.64444         0.005191      0.002786      0.012135
      4.67296     21.21152      5.84129        -0.008733     -0.018348      0.004700
      1.65561     23.31914      1.53854         0.011946      0.011140      0.002353
      1.73421     16.19424      5.71741        -0.003525      0.000761     -0.008502
      4.08737     18.37712      1.48299         0.002015     -0.002609     -0.012495
      4.15559     11.53997      5.32842         0.013224      0.009161      0.015786
      1.45034     13.69033      1.08072        -0.002643      0.008141      0.003971
      1.69809      5.15695      7.44598        -0.007920     -0.020883     -0.008012
      4.16297      7.28896      3.16822        -0.000728      0.001003      0.003422
      3.67288      0.28108      7.24623         0.002219      0.017132     -0.011643
      0.89357      2.49818      2.94923        -0.000640      0.005153      0.025059
 -----------------------------------------------------------------------------------
    total drift:                               -0.000237     -0.000807     -0.000444
```

Its 24 atoms have −1434.8852 eV, or −59.78688 eV each, and its largest force is 0.044 eV/Å. Those leftover forces are taken off the slab's, and the work that they do is added back to its energy, so that only the face moves the atoms.

The slab's point 1:

```
       N       E                     dE             d eps       ncg     rms          rms(c)
DAV:   1    -0.286991065128E+04   -0.28699E+04   -0.28381E+01  3045   0.101E+01    0.323E+01
DAV:   2    -0.286994571655E+04   -0.35065E-01   -0.51392E+01  3750   0.716E+00    0.261E+01
DAV:   3    -0.286538963979E+04    0.45561E+01   -0.22621E+01  2985   0.374E+00    0.516E+00
DAV:   4    -0.286549855758E+04   -0.10892E+00   -0.29415E+00  3105   0.183E+00    0.415E+00
DAV:   5    -0.286560508025E+04   -0.10652E+00   -0.11544E+00  3675   0.101E+00    0.368E+00
DAV:   6    -0.286558895509E+04    0.16125E-01   -0.78295E-01  3285   0.756E-01    0.263E+00
DAV:   7    -0.286552389463E+04    0.65060E-01   -0.47508E-01  3075   0.642E-01    0.141E+00
DAV:   8    -0.286550804315E+04    0.15851E-01   -0.14685E-01  3255   0.423E-01    0.106E+00
DAV:   9    -0.286551476594E+04   -0.67228E-02   -0.53737E-02  3255   0.377E-01    0.858E-01
DAV:  10    -0.286551803500E+04   -0.32691E-02   -0.28023E-02  3390   0.297E-01    0.350E-01
DAV:  11    -0.286552035190E+04   -0.23169E-02   -0.13439E-02  3075   0.174E-01    0.344E-01
DAV:  12    -0.286552112911E+04   -0.77721E-03   -0.28184E-03  3825   0.994E-02    0.211E-01
DAV:  13    -0.286552323303E+04   -0.21039E-02   -0.12009E-03  2835   0.612E-02    0.105E-01
DAV:  14    -0.286552526858E+04   -0.20355E-02   -0.81148E-04  2775   0.432E-02    0.694E-02
DAV:  15    -0.286552830643E+04   -0.30379E-02   -0.16440E-03  2625   0.499E-02    0.392E-02
DAV:  16    -0.286553026549E+04   -0.19591E-02   -0.12056E-03  2520   0.396E-02    0.312E-02
DAV:  17    -0.286553271362E+04   -0.24481E-02   -0.14557E-03  2280   0.390E-02    0.198E-02
DAV:  18    -0.286553462165E+04   -0.19080E-02   -0.17650E-03  2565   0.416E-02    0.172E-02
DAV:  19    -0.286553508847E+04   -0.46682E-03   -0.32994E-04  2445   0.230E-02    0.180E-02
DAV:  20    -0.286553571945E+04   -0.63098E-03   -0.18377E-04  1920   0.159E-02    0.156E-02
DAV:  21    -0.286553719459E+04   -0.14751E-02   -0.96299E-04  2280   0.276E-02    0.879E-03
DAV:  22    -0.286553777625E+04   -0.58166E-03   -0.51655E-04  2175   0.211E-02    0.103E-02
DAV:  23    -0.286553800212E+04   -0.22587E-03   -0.10772E-04  2025   0.147E-02    0.952E-03
DAV:  24    -0.286553839268E+04   -0.39056E-03   -0.38488E-04  1950   0.196E-02    0.667E-03
DAV:  25    -0.286553851984E+04   -0.12716E-03   -0.56808E-05  1920   0.123E-02    0.482E-03
DAV:  26    -0.286553863232E+04   -0.11248E-03   -0.42633E-05  1710   0.104E-02    0.347E-03
DAV:  27    -0.286553873144E+04   -0.99118E-04   -0.36379E-05  1755   0.964E-03    0.348E-03
DAV:  28    -0.286553880109E+04   -0.69647E-04   -0.17875E-05  1755   0.765E-03    0.274E-03
DAV:  29    -0.286553884441E+04   -0.43325E-04   -0.74227E-06  1755   0.574E-03    0.227E-03
DAV:  30    -0.286553890269E+04   -0.58275E-04   -0.12110E-05  1680   0.548E-03    0.182E-03
DAV:  31    -0.286553893134E+04   -0.28649E-04   -0.45492E-06  1815   0.457E-03    0.123E-03
DAV:  32    -0.286553895576E+04   -0.24419E-04   -0.50742E-06  1680   0.409E-03    0.917E-04
DAV:  33    -0.286553896584E+04   -0.10077E-04   -0.24154E-06  1695   0.372E-03
   1 F= -.28655390E+04 E0= -.28654180E+04  d E =-.241930E+00

  FREE ENERGIE OF THE ION-ELECTRON SYSTEM (eV)
  ---------------------------------------------------
  free  energy   TOTEN  =     -2865.53896584 eV

  energy  without entropy=    -2865.29703599  energy(sigma->0) =    -2865.41800091

 dipolmoment           0.000000      0.000000      0.145134 electrons x Angstroem

 POSITION                                       TOTAL-FORCE (eV/Angst)
 -----------------------------------------------------------------------------------
      4.19822     10.54030     12.18257        -0.057376      0.050159     -0.074166
      1.57337      9.92661     13.52751         0.045363      0.025680     -0.094957
      1.60864      8.70476     16.25967         0.025285     -0.075664      0.087130
      4.24769      8.00162     17.70260        -0.009923     -0.003222      0.016563
      4.34080      6.55430     20.51426        -0.047157      0.113123     -0.028569
      1.73084      5.73057     21.78810        -0.021119     -0.006514      0.102869
      1.65172      3.51730     24.05524         0.009990     -0.072388      0.007507
      4.23916      2.27656     25.09504         0.012817     -0.030127     -0.038803
      0.40754     34.74498      6.85686         0.005430      0.031151      0.083163
      3.52381     40.01759      7.18353        -0.004633     -0.007558      0.066800
      1.23038     45.23235      7.43104         0.002757     -0.019566      0.065208
     -0.72970     50.22362      8.08734        -0.007061     -0.017746      0.051464
      3.92097      4.69996      8.59004        -0.010863     -0.020329      0.047358
      1.58918      9.24902      9.56233        -0.004807      0.012990      0.108036
      1.55624     13.49078     11.96047         0.003465     -0.020998     -0.045141
      3.89599     18.42102     11.30299         0.013120     -0.016252      0.066975
      1.65114     23.26674     11.33540         0.005340      0.000105      0.071271
     -0.18683     28.17287     11.71878        -0.001753      0.012681      0.039390
      3.00110     33.02569     11.99398        -0.006037      0.016940      0.015866
      0.90391     37.87531     12.02430        -0.009272      0.030572      0.004761
      3.61160     42.98751     12.29583         0.013573     -0.016732      0.009454
      1.50761     47.91241     12.72808         0.015763     -0.008006      0.006766
      1.29053      2.46766     13.29591        -0.012890     -0.007792     -0.031187
      4.20002      7.05484     13.87245        -0.006076      0.003270     -0.016034
      4.15559     11.53997     15.91801         0.031217     -0.033864      0.080004
      1.73421     16.19424     16.30699         0.000167      0.077893     -0.006180
      2.76625     26.08271     16.42122        -0.011510      0.029714      0.007824
      4.67296     21.21152     16.43087        -0.002972     -0.030048     -0.012455
      0.43431     31.10962     16.87670         0.010659     -0.030101      0.016302
      3.52884     35.96427     16.95102         0.008532      0.018399      0.018347
      1.57971     40.90171     17.31568        -0.002245      0.004105     -0.016267
     -0.54190     45.79291     17.62546         0.004170      0.005644     -0.025827
      3.67288      0.28108     17.83581        -0.004647     -0.101526     -0.070955
      1.69809      5.15695     18.03556        -0.016047      0.040958     -0.149953
      1.68932      9.38480     20.19700        -0.004117     -0.002805      0.039734
      4.32636     14.07158     20.59927        -0.001859      0.011087      0.077325
      1.61248     19.08182     21.33460         0.016557     -0.018997     -0.032305
      0.16768     24.20492     21.28401         0.011285     -0.034397     -0.028830
      3.51694     29.06950     22.01532        -0.005584      0.011790     -0.070363
      1.50648     34.13156     22.15376        -0.006524      0.013323     -0.076972
     -0.67577     39.34602     22.24424         0.000383     -0.008445     -0.059156
      2.52050     44.52460     22.55652        -0.010428      0.023293     -0.050482
      0.40042     49.78457     23.85710        -0.001742      0.082458      0.042029
      4.27703      2.93041     21.44839         0.027887     -0.077951     -0.023095
      4.30459      6.39423     24.61130         0.006085      0.028229     -0.024611
      2.07929     11.34759     25.40377         0.001979      0.010860     -0.062868
      3.10446     21.65203     25.85207        -0.001365     -0.007359     -0.030414
     -0.08911     16.44735     25.93899        -0.003818      0.013963     -0.062554
 -----------------------------------------------------------------------------------
    total drift:                                0.003149     -0.000080     -0.006892
```

The slab's point 2:

```
       N       E                     dE             d eps       ncg     rms          rms(c)
DAV:   1    -0.283555290391E+04   -0.28356E+04   -0.22741E+03  3105   0.165E+02    0.450E+01
DAV:   2    -0.286416974172E+04   -0.28617E+02   -0.27694E+02  2805   0.306E+01    0.873E+00
DAV:   3    -0.286573990211E+04   -0.15702E+01   -0.16289E+01  4395   0.111E+01    0.817E+00
DAV:   4    -0.286578460693E+04   -0.44705E-01   -0.89901E-01  3855   0.206E+00    0.720E+00
DAV:   5    -0.286577287571E+04    0.11731E-01   -0.17909E-01  4560   0.752E-01    0.667E+00
DAV:   6    -0.286575820958E+04    0.14666E-01   -0.11562E-01  3345   0.938E-01    0.451E+00
DAV:   7    -0.286575612298E+04    0.20866E-02   -0.17516E-01  3240   0.876E-01    0.250E+00
DAV:   8    -0.286575542356E+04    0.69942E-03   -0.67312E-02  3105   0.374E-01    0.181E+00
DAV:   9    -0.286575798852E+04   -0.25650E-02   -0.91792E-03  3870   0.174E-01    0.134E+00
DAV:  10    -0.286576133596E+04   -0.33474E-02   -0.58498E-03  3150   0.232E-01    0.370E-01
DAV:  11    -0.286576249792E+04   -0.11620E-02   -0.35034E-03  4140   0.114E-01    0.202E-01
DAV:  12    -0.286576255734E+04   -0.59418E-04   -0.52432E-04  3930   0.544E-02    0.142E-01
DAV:  13    -0.286576262547E+04   -0.68135E-04   -0.80790E-05  2475   0.219E-02    0.128E-01
DAV:  14    -0.286576288293E+04   -0.25746E-03   -0.34060E-04  2625   0.366E-02    0.103E-01
DAV:  15    -0.286576300834E+04   -0.12540E-03   -0.27543E-04  2775   0.414E-02    0.467E-02
DAV:  16    -0.286576302781E+04   -0.19472E-04   -0.54850E-05  2340   0.220E-02    0.291E-02
DAV:  17    -0.286576303946E+04   -0.11648E-04   -0.24783E-05  2070   0.178E-02
   1 F= -.28657630E+04 E0= -.28656438E+04  d E =-.238439E+00

  FREE ENERGIE OF THE ION-ELECTRON SYSTEM (eV)
  ---------------------------------------------------
  free  energy   TOTEN  =     -2865.76303946 eV

  energy  without entropy=    -2865.52460072  energy(sigma->0) =    -2865.64382009

 dipolmoment           0.000000      0.000000      0.136503 electrons x Angstroem
```

The slab's point 3, which is its lowest:

```
       N       E                     dE             d eps       ncg     rms          rms(c)
DAV:   1    -0.284883735360E+04   -0.28488E+04   -0.18594E+03  2925   0.967E+01    0.386E+01
DAV:   2    -0.286500142585E+04   -0.16164E+02   -0.15270E+02  2985   0.224E+01    0.730E+00
DAV:   3    -0.286585006769E+04   -0.84864E+00   -0.85367E+00  4425   0.712E+00    0.665E+00
DAV:   4    -0.286589059618E+04   -0.40528E-01   -0.61329E-01  4005   0.134E+00    0.620E+00
DAV:   5    -0.286588974821E+04    0.84798E-03   -0.10536E-01  4575   0.551E-01    0.568E+00
DAV:   6    -0.286589349673E+04   -0.37485E-02   -0.39743E-02  3525   0.514E-01    0.411E+00
DAV:   7    -0.286590097787E+04   -0.74811E-02   -0.95659E-02  3165   0.675E-01    0.180E+00
DAV:   8    -0.286590208951E+04   -0.11116E-02   -0.44144E-02  3360   0.306E-01    0.103E+00
DAV:   9    -0.286590254696E+04   -0.45744E-03   -0.50192E-03  3915   0.158E-01    0.111E+00
DAV:  10    -0.286590321556E+04   -0.66861E-03   -0.10979E-03  4110   0.546E-02    0.102E+00
DAV:  11    -0.286590678239E+04   -0.35668E-02   -0.47182E-03  3000   0.172E-01    0.133E-01
DAV:  12    -0.286590739416E+04   -0.61177E-03   -0.13415E-03  3240   0.670E-02    0.129E-01
DAV:  13    -0.286590748526E+04   -0.91106E-04   -0.18905E-04  2775   0.313E-02    0.954E-02
DAV:  14    -0.286590761131E+04   -0.12605E-03   -0.57090E-05  2130   0.180E-02    0.892E-02
DAV:  15    -0.286590788189E+04   -0.27058E-03   -0.33522E-04  2490   0.368E-02    0.493E-02
DAV:  16    -0.286590798460E+04   -0.10271E-03   -0.11730E-04  2520   0.205E-02    0.374E-02
DAV:  17    -0.286590803525E+04   -0.50644E-04   -0.27954E-05  2040   0.120E-02    0.351E-02
DAV:  18    -0.286590811195E+04   -0.76699E-04   -0.27188E-05  1800   0.106E-02    0.209E-02
DAV:  19    -0.286590823361E+04   -0.12166E-03   -0.77972E-05  2115   0.145E-02    0.903E-03
DAV:  20    -0.286590830110E+04   -0.67494E-04   -0.34410E-05  1995   0.100E-02    0.929E-03
DAV:  21    -0.286590834245E+04   -0.41349E-04   -0.88719E-06  1800   0.811E-03    0.902E-03
DAV:  22    -0.286590846701E+04   -0.12456E-03   -0.46811E-05  1845   0.948E-03    0.628E-03
DAV:  23    -0.286590849983E+04   -0.32817E-04   -0.93089E-06  1965   0.759E-03    0.424E-03
DAV:  24    -0.286590854070E+04   -0.40873E-04   -0.77500E-06  1710   0.595E-03    0.318E-03
DAV:  25    -0.286590863624E+04   -0.95538E-04   -0.48003E-05  1875   0.874E-03    0.378E-03
DAV:  26    -0.286590865772E+04   -0.21478E-04   -0.77403E-06  1950   0.617E-03    0.386E-03
DAV:  27    -0.286590867750E+04   -0.19786E-04   -0.56567E-06  1710   0.501E-03    0.349E-03
DAV:  28    -0.286590870359E+04   -0.26086E-04   -0.10713E-05  1710   0.541E-03    0.275E-03
DAV:  29    -0.286590871450E+04   -0.10912E-04   -0.37374E-06  1845   0.474E-03
   1 F= -.28659087E+04 E0= -.28657913E+04  d E =-.234888E+00

  FREE ENERGIE OF THE ION-ELECTRON SYSTEM (eV)
  ---------------------------------------------------
  free  energy   TOTEN  =     -2865.90871450 eV

  energy  without entropy=    -2865.67382623  energy(sigma->0) =    -2865.79127036

 dipolmoment           0.000000      0.000000      0.123613 electrons x Angstroem

 POSITION                                       TOTAL-FORCE (eV/Angst)
 -----------------------------------------------------------------------------------
      4.17580     10.65522     12.12574        -0.012399     -0.001807      0.014052
      1.56903     10.01188     13.50815         0.002957      0.009254     -0.039539
      1.60864      8.70476     16.25967         0.015401     -0.038066      0.037660
      4.24769      8.00162     17.70260        -0.011200     -0.004797      0.010185
      4.34080      6.55430     20.51426        -0.043917      0.036583      0.030854
      1.73439      5.66233     21.85909        -0.001492      0.014920     -0.033166
      1.69229      3.40984     24.03961        -0.023702      0.026851     -0.002410
      4.26386      2.25556     25.05557        -0.007448      0.005655      0.019783
      0.62022     34.99657      7.25686        -0.004705      0.017915      0.061169
      3.40504     40.00531      7.58353         0.002818     -0.007632      0.051970
      1.32439     45.02268      7.83104        -0.002614     -0.002551      0.056493
     -0.72629     49.98464      8.33422        -0.005273     -0.012153      0.049754
      3.84090      4.48388      8.86531        -0.007250     -0.005872      0.017894
      1.57070      9.12231      9.74374        -0.008944     -0.015685     -0.010532
      1.56326     13.51186     11.72759        -0.001862      0.005756      0.008072
      4.09438     18.42819     11.70299         0.005864     -0.002903      0.033226
      1.76611     23.35495     11.73540        -0.000462      0.004144      0.035179
     -0.28092     28.39981     12.01452         0.002216      0.006927      0.012890
      2.85804     33.34374     12.14378         0.005806     -0.011199      0.014702
      0.85259     38.11225     12.35666        -0.008665      0.007987     -0.012498
      3.89414     42.91975     12.60143         0.003187      0.010487     -0.004275
      1.71122     47.77716     13.00073         0.010224      0.015183     -0.015714
      1.31225      2.41462     13.31802        -0.014860     -0.013173     -0.003060
      4.17074      7.12003     13.84563         0.016191     -0.008940      0.010785
      4.15559     11.53997     15.91801         0.031681      0.007497      0.055564
      1.73421     16.19424     16.30699        -0.001485      0.040755     -0.020394
      2.76625     26.08271     16.42122        -0.009262      0.032283      0.028130
      4.67296     21.21152     16.43087        -0.004659     -0.025088     -0.009530
      0.43431     31.10962     16.87670         0.010893     -0.015977      0.002307
      3.52884     35.96427     16.95102         0.012086      0.024663      0.017753
      1.57971     40.90171     17.31568         0.005034      0.017238     -0.029628
     -0.54190     45.79291     17.62546         0.005369      0.000456     -0.032359
      3.67288      0.28108     17.83581        -0.010031     -0.116593     -0.075255
      1.69809      5.15695     18.03556        -0.011850      0.048482     -0.122215
      1.68932      9.38480     20.19700        -0.003951     -0.032815      0.027545
      4.32636     14.07158     20.59927        -0.001369      0.008375      0.043781
      1.77583     19.01514     20.94396         0.013218     -0.016711      0.007704
      0.29406     24.09751     21.05994         0.006709     -0.002313     -0.010587
      3.39065     29.15274     21.61532         0.001059     -0.008774     -0.051569
      1.42466     34.25891     21.75376        -0.006734      0.003258     -0.048692
     -0.72831     39.44437     21.84433        -0.005306     -0.000410     -0.014086
      2.35411     44.77890     22.28209        -0.006668      0.009349     -0.012693
      0.28363     49.87281     24.14298         0.059783     -0.010540      0.008597
      4.34431      2.83303     21.40734        -0.010369     -0.003006     -0.006963
      4.31414      6.38918     24.58114         0.012678     -0.004216     -0.008746
      1.96749     11.40490     25.00377         0.006759     -0.002421     -0.019704
      3.26790     21.48507     25.46666        -0.006496      0.002751     -0.022431
     -0.09099     16.45195     25.57300         0.003039      0.006870     -0.050005
 -----------------------------------------------------------------------------------
    total drift:                                0.004453     -0.003258      0.001731
```

For each point the relaxation's driver returned the following. Its force is the largest on a free atom, after the crystal's are taken off.

| Point | Energy (eV) | Work added back (eV) | Largest force (eV/Å) | Surface energy (J/m²) | Expected further fall (J/m²) | Electronic cycles |
| --- | --- | --- | --- | --- | --- | --- |
| 1 | −2865.4180 | 0.0088 | 0.138 | 0.1331 | 0.0050 | 33 |
| 2 | −2865.6438 | 0.0050 | 0.074 | 0.1261 | 0.0042 | 17 |
| 3 | −2865.7913 | 0.0070 | 0.064 | 0.1216 | 0.0025 | 29 |

At the lowest point, γ = (E_slab + W − N e_crystal)/2A = (−2865.7913 + (0.0070) − 48 × (−59.78688))/(2 × 262.56) = 0.00759 eV/Å², or 0.122 J/m². PET-MAD gave 0.051. The largest force on a held atom is 0.14 eV/Å. The relaxation ends here, since a further step is expected to gain under 0.004 J/m².

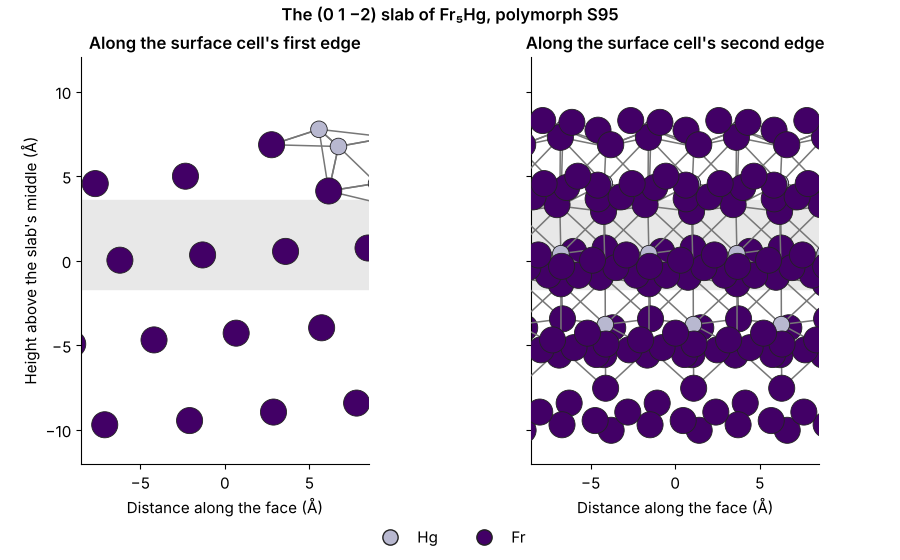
The (0 1 −2) slab at its lowest point in DFT, seen edge on from two directions, with vacuum above and below. The grey band spans the atoms that were held where the crystal has them.

To test the thickness, the same cut is relaxed in PET-MAD with more repeats and a deeper skin of free atoms, in the cut's own symmetry. It returned:

| Atoms | Thickness (Å) | Energy (eV) | Crystal's energy per atom (eV) | γ (J/m²) |
| --- | --- | --- | --- | --- |
| 48 | 17.88 | −40.2423 | −0.873292 | 0.0511 |
| 72 | 26.41 | −61.1930 | −0.873292 | 0.0514 |
| 96 | 34.93 | −82.6094 | −0.873292 | 0.0374 |

To test the mesh, the first point is run again on 9×2×1, with the crystal on 9×2×5. The crystal's energy and then the slab's:

```
  FREE ENERGIE OF THE ION-ELECTRON SYSTEM (eV)
  ---------------------------------------------------
  free  energy   TOTEN  =     -1434.93849701 eV

  energy  without entropy=    -1434.83277281  energy(sigma->0) =    -1434.88563491

  FREE ENERGIE OF THE ION-ELECTRON SYSTEM (eV)
  ---------------------------------------------------
  free  energy   TOTEN  =     -2865.55488073 eV

  energy  without entropy=    -2865.33537244  energy(sigma->0) =    -2865.44512658
```

With 0.0067 eV of work added back, they give 0.1322 J/m² against 0.1331, a change of −0.0009.

Once relaxed it has Fr and Hg outermost on top and Fr below. The atom that moved most is Fr 43, by 2.46 Å. The atoms are numbered in the order of VASP's output. In the table x and y lie in the face and z is the height above the slab's middle, all in Å. The move is from the atom's place in the crystal, and a positive outward move is away from the middle. Neighbours are counted out to the bonds' cutoffs.

| Atom | x | y | z | Move | Outward | Neighbours in the crystal, as cut and relaxed |
| --- | --- | --- | --- | --- | --- | --- |
| Hg 1 | 4.176 | 10.655 | −5.164 | 0.258 | −0.138 | 9, 8, 8 |
| Hg 2 | 1.569 | 10.012 | −3.781 | 0.130 | −0.047 | 9, 9, 9 |
| Hg 3 | 1.609 | 8.705 | −1.030 | held |  | 9, 9, 9 |
| Hg 4 | 4.248 | 8.002 | 0.413 | held |  | 9, 9, 9 |
| Hg 5 | 4.341 | 6.554 | 3.225 | held |  | 9, 9, 9 |
| Hg 6 | 1.734 | 5.662 | 4.569 | 0.204 | −0.128 | 9, 9, 9 |
| Hg 7 | 1.692 | 3.410 | 6.750 | 1.249 | −0.747 | 9, 7, 8 |
| Hg 8 | 4.264 | 2.256 | 7.766 | 1.871 | −1.174 | 9, 4, 6 |
| Fr 9 | 0.620 | 34.997 | −10.033 | 1.245 | +1.093 | 0, 0, 0 |
| Fr 10 | 3.405 | 40.005 | −9.706 | 0.889 | +0.841 | 0, 0, 0 |
| Fr 11 | 1.324 | 45.023 | −9.459 | 0.976 | +0.958 | 0, 0, 0 |
| Fr 12 | −0.726 | 49.985 | −8.955 | 0.775 | +0.765 | 0, 0, 0 |
| Fr 13 | 3.841 | 4.484 | −8.424 | 0.611 | +0.444 | 0, 0, 0 |
| Fr 14 | 1.571 | 9.122 | −7.546 | 0.428 | −0.235 | 6, 3, 3 |
| Fr 15 | 1.563 | 13.512 | −5.562 | 0.219 | −0.057 | 6, 3, 3 |
| Fr 16 | 4.094 | 18.428 | −5.587 | 0.373 | +0.370 | 0, 0, 0 |
| Fr 17 | 1.766 | 23.355 | −5.554 | 0.410 | +0.393 | 0, 0, 0 |
| Fr 18 | −0.281 | 28.400 | −5.275 | 0.310 | +0.220 | 0, 0, 0 |
| Fr 19 | 2.858 | 33.344 | −5.146 | 0.390 | +0.376 | 0, 0, 0 |
| Fr 20 | 0.853 | 38.112 | −4.933 | 0.463 | +0.413 | 0, 0, 0 |
| Fr 21 | 3.894 | 42.920 | −4.688 | 0.523 | +0.481 | 0, 0, 0 |
| Fr 22 | 1.711 | 47.777 | −4.289 | 0.399 | +0.315 | 0, 0, 0 |
| Fr 23 | 1.312 | 2.415 | −3.972 | 0.481 | +0.221 | 0, 0, 0 |
| Fr 24 | 4.171 | 7.120 | −3.444 | 0.191 | −0.088 | 6, 6, 6 |
| Fr 25 | 4.156 | 11.540 | −1.372 | held |  | 6, 6, 6 |
| Fr 26 | 1.734 | 16.194 | −0.983 | held |  | 0, 0, 0 |
| Fr 27 | 2.766 | 26.083 | −0.868 | held |  | 0, 0, 0 |
| Fr 28 | 4.673 | 21.212 | −0.859 | held |  | 0, 0, 0 |
| Fr 29 | 0.434 | 31.110 | −0.413 | held |  | 0, 0, 0 |
| Fr 30 | 3.529 | 35.964 | −0.339 | held |  | 0, 0, 0 |
| Fr 31 | 1.580 | 40.902 | 0.026 | held |  | 0, 0, 0 |
| Fr 32 | −0.542 | 45.793 | 0.336 | held |  | 0, 0, 0 |
| Fr 33 | 3.673 | 0.281 | 0.546 | held |  | 0, 0, 0 |
| Fr 34 | 1.698 | 5.157 | 0.746 | held |  | 6, 6, 6 |
| Fr 35 | 1.689 | 9.385 | 2.907 | held |  | 6, 6, 6 |
| Fr 36 | 4.326 | 14.072 | 3.310 | held |  | 0, 0, 0 |
| Fr 37 | 1.776 | 19.015 | 3.654 | 0.313 | +0.289 | 0, 0, 0 |
| Fr 38 | 0.294 | 24.098 | 3.770 | 0.322 | +0.299 | 0, 0, 0 |
| Fr 39 | 3.391 | 29.153 | 4.326 | 0.613 | +0.569 | 0, 0, 0 |
| Fr 40 | 1.425 | 34.259 | 4.464 | 0.579 | +0.457 | 0, 0, 0 |
| Fr 41 | 4.479 | 39.444 | 4.555 | 0.732 | +0.235 | 0, 0, 0 |
| Fr 42 | 2.354 | 44.779 | 4.992 | 1.260 | +0.440 | 0, 0, 0 |
| Fr 43 | 0.284 | 49.873 | 6.853 | 2.459 | +2.077 | 0, 0, 3 |
| Fr 44 | 4.344 | 2.833 | 4.118 | 0.892 | −0.877 | 6, 6, 6 |
| Fr 45 | 4.314 | 6.389 | 7.291 | 0.860 | +0.136 | 6, 6, 6 |
| Fr 46 | 1.967 | 11.405 | 7.714 | 0.513 | +0.170 | 0, 0, 0 |
| Fr 47 | 3.268 | 21.485 | 8.177 | 0.651 | +0.519 | 0, 0, 0 |
| Fr 48 | −0.091 | 16.452 | 8.283 | 0.792 | +0.615 | 0, 0, 0 |

These are the cut slab's bonds that have an atom within 2 Å of the outermost ones, with the same pairs of atoms after relaxing.

| Bond | Count | Mean and range as cut (Å) | Relaxed (Å) |
| --- | --- | --- | --- |
| Fr–Hg | 9 | 3.906 (3.83 to 4.01) | 3.898 (3.69 to 4.16) |
| Hg–Hg | 3 | 3.086 (3.03 to 3.14) | 3.061 (3.00 to 3.14) |

The surface stress f is the face's pull on the crystal along it. VASP printed these stresses for the slab's lowest point and then for the crystal, where a negative one is tension. x and y are those of the coordinates above, in which the surface cell's edges are (5.208, 0.000) and (−1.217, 50.417) Å.

```
  Direction    XX          YY          ZZ          XY          YZ          ZX
  in kB       0.09280    -0.84491    -0.78941    -0.18219     0.05073     0.03724

  Direction    XX          YY          ZZ          XY          YZ          ZX
  in kB       0.81570    -0.18591    -0.82781    -0.14258     0.15554     0.16909
```

With the slab's cell of 9079.2 Å³, and the 4477.6 Å³ that its atoms fill in the crystal, f = −0.01 (σ_slab V_slab − σ_crystal V_crystal)/2A in N/m. So f_xx = −0.01 × (0.093 × 9079.2 − (0.816) × 4477.6)/(2 × 262.56) = 0.05 N/m, and likewise f_yy = 0.13 and f_xy = 0.02. Its principal values are 0.05 and 0.13 N/m. A positive value means that the face would shrink, and each is the mean of the slab's two sides.

At point 2, one step from the lowest, the slab's stress was:

```
  Direction    XX          YY          ZZ          XY          YZ          ZX
  in kB       0.01319    -0.92939    -1.08094    -0.17089     0.05515     0.00940
```

That step changes a principal value by at most 0.01 N/m.

At the starting geometry the slab's stress on the usual mesh, and then the slab's and the crystal's on the finer mesh, were:

```
  Direction    XX          YY          ZZ          XY          YZ          ZX
  in kB      -0.02353    -0.95400    -1.28522    -0.18401     0.01353     0.01938

  Direction    XX          YY          ZZ          XY          YZ          ZX
  in kB      -0.06830    -0.93895    -1.22936    -0.16754     0.00350     0.01631

  Direction    XX          YY          ZZ          XY          YZ          ZX
  in kB       0.73462    -0.24716    -0.41301    -0.09032     0.16717     0.05341
```

There f_xx, f_yy and f_xy are 0.07, 0.15 and 0.02 N/m on the usual mesh, and 0.07, 0.14 and 0.02 on the finer. The largest change of a principal value is 0.01 N/m.

The error bar of this face's principal stresses, in N/m, is 0.015 for the last step and 0.006 for the mesh, which combine as √(0.015² + 0.006²) = 0.016. It leaves out the thickness and the held atoms.

By Tersoff and Hamann's rule, an STM's current follows the density of the states between the Fermi level and the bias, at the tip. The tip is set to follow the density that those states have on average 2.5 Å above the outermost atom, or 8 times their largest near 5 Å if that is more. From VASP's partial densities the program returned:

| States | Window on the slab's zero (eV) | Levels in it | Density followed (e/Å³) | Lowest and highest tip (Å) | Corrugation (Å) |
| --- | --- | --- | --- | --- | --- |
| filled | −0.93 to −0.43 | 39 | 9.52e−04 | −1.29 and 3.20 | 4.49 |
| empty | −0.43 to 0.07 | 47 | 1.15e−03 | −0.75 and 3.12 | 3.87 |

The tip is kept between −2.0 and 5 Å. An image that rests on few levels depends on the k-mesh.

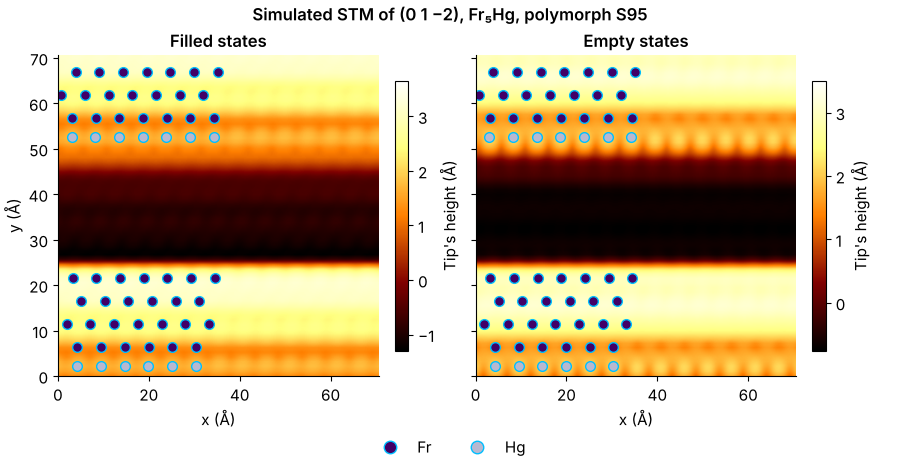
The (0 1 −2) slab's upper side in a simulated constant-current STM, from its filled and empty states within 0.5 eV of the Fermi level. Heights are from the outermost atom, and the atoms within 1.2 Å of that are marked in the left half.

### What the slabs give

| Face | DFT (J/m²) | PET-MAD (J/m²) | Ratio | 2γ in DFT (meV/Å²) |
| --- | --- | --- | --- | --- |
| (1 1 −6) | 0.118 | 0.062 | 1.88 | 14.7 |
| (0 1 −2) | 0.122 | 0.051 | 2.37 | 15.2 |

The errors of (1 1 −6) in J/m² are 0.001 for further relaxation, 0.002 for the thickness and 0.001 for the mesh, which combine as √(0.001² + 0.002² + 0.001²) = 0.002 (rounded up to 0.01). The errors of (0 1 −2) in J/m² are 0.003 for further relaxation, 0.014 for the thickness and 0.001 for the mesh, which combine as √(0.003² + 0.014² + 0.001²) = 0.014. The mesh's was found on (0 1 −2), and is taken for every face. The error bars cover further relaxation, the thickness and the mesh. They don't cover the functional's own error.

The least work that parts the crystal along (1 1 −6) is that of making two faces, 2γ = 0.235 J/m². A real crack takes more.

### Result

Of the 2 faces calculated in r²SCAN+rVV10, the lowest is (1 1 −6) at 0.12 ± 0.01 J/m², with Fr and Hg outermost on top and Fr below. Its cut breaks 12 Fr–Hg bonds and 2 Hg–Hg bonds in each surface cell. Making two such faces takes 2γ = 0.24 J/m², or 15 meV/Å². Next comes (0 1 −2) at 0.12 ± 0.01 J/m². Within the error bars (1 1 −6) ties with (0 1 −2). PET-MAD gives 0.06 and 0.05 for these. The error bars cover further relaxation, the thickness and the mesh. They don't cover the functional's own error. In PET-MAD the 14 faces run from 0.01 to 0.07 J/m².

### Limits

The faces are clean, in vacuum and at 0 K, and have the crystal's own composition. A rearrangement that one shake missed, a reconstruction in a larger cell, another termination or adsorbed molecules could lower them. The two sides of (1 1 −6) differ, so its energy is their mean. The two sides of (0 1 −2) differ, so its energy is their mean. (001) has no DFT value, since its run didn't finish. PET-MAD's lowest face, (001), has no DFT value, so the lowest in DFT may not be the lowest. In PET-MAD the crystal itself gains by a distortion that fits the cell of (001), enough to make over a tenth of that energy. PET-MAD's γ is far from DFT's, so its ranking, its choice of cuts and the shape are unreliable, and no error bar covers that. Spin–orbit coupling is left out, though it is strong in Hg and Fr. No equilibrium shape is given, since a face has under 0.02 J/m² in PET-MAD, which then can't rank them.

## Adsorption of small molecules on Fr₅Hg, polymorph S95

### Set-up

The slabs are cut from polymorph S95, as DFT relaxed it. Its indices are those of the surface energies.

The adsorption energy is E = E_both − E_slab − E_molecule, which is negative where the molecule binds. It bears on how the crystal takes to air, and on its use as a sensor or a catalyst.

The face is (001), on its best cut. It is the upper side of the (001) slab, whose other side differs and isn't searched. It is in a slab of 48 atoms whose surface cell is 10.42 by 9.56 Å at 88.6°, with one molecule in it. The sites are searched in PET-MAD, an open machine-learned potential trained on r²SCAN, with the D3 dispersion correction added. In each try the molecule is turned at random, lowered at a random place until it touches, and relaxed together with 4 of the slab's atoms. Those over 4 Å under the top are held. Water is also started split, as OH and H. A molecule counts as split if its own bonds have changed. After each try the molecule is taken away and the face relaxed again. If that lies over 0.05 eV under the clean face, the molecule has also set off a change of the face, and E_slab is the changed face's energy. A try doesn't count if it gains over 6 eV, if it only swaps an H with the slab, or if the molecule or a piece of it ends over 4.5 Å from the slab.

### The search

PET-MAD returned −41.7032 eV for the clean slab, and the following for the molecules alone.

| Molecule | Energy (eV) | Bonds (Å) |
| --- | --- | --- |
| H₂O | −15.3019 | O–H 0.96, O–H 0.96 |
| CO₂ | −24.7570 | C–O 1.16, C–O 1.16 |
| CO | −16.0395 | O–C 1.13 |
| NH₃ | −20.7768 | N–H 1.01, N–H 1.01, N–H 1.01 |

#### H₂O

The contacts are the shortest distance from each of the molecule's elements to the slab, and name the molecule's atom first. The height is its mean above the face's outermost atom.

| Started | Ended | Energy (eV) | E_slab (eV) | Adsorption energy (eV) | Its bonds (Å) | Closest contacts (Å) | Height (Å) | Face's largest move (Å) | Counts |
| --- | --- | --- | --- | --- | --- | --- | --- | --- | --- |
| split | split | −58.5724 | −41.7032 | −1.567 | O–H 0.96 | H–Fr 2.74, O–Fr 2.82 | −1.57 | 1.10 | yes, though still falling |
| split | split | −58.5114 | −41.7032 | −1.506 | O–H 0.96 | H–Fr 2.75, O–Fr 2.82 | 0.44 | 0.66 | yes |
| split | split | −58.5016 | −41.7032 | −1.496 | O–H 0.96 | H–Fr 2.77, O–Fr 2.83 | 0.47 | 0.94 | yes |
| split | split | −58.4776 | −41.7032 | −1.472 | O–H 0.96 | H–Fr 2.76, O–Fr 2.81 | 0.66 | 0.68 | yes |
| split | split | −58.3902 | −41.7032 | −1.385 | O–H 0.96 | H–Fr 2.71, O–Fr 2.81 | −0.03 | 1.41 | yes |
| split | split | −58.3399 | −41.7032 | −1.335 | O–H 0.96 | H–Fr 2.75, O–Fr 2.79 | 0.14 | 0.91 | yes |
| split | split | −58.3194 | −41.7032 | −1.314 | O–H 0.96 | H–Fr 2.74, O–Fr 2.86 | 0.46 | 0.80 | yes |
| split | split | −58.2069 | −41.7032 | −1.202 | O–H 0.96 | H–Fr 2.74, O–Fr 2.86 | 0.17 | 0.85 | yes, though still falling |
| split | split | −58.1815 | −41.7032 | −1.176 | O–H 0.96 | H–Fr 2.73, O–Fr 2.84 | 0.48 | 0.90 | yes |
| split | split | −58.1791 | −41.7032 | −1.174 | O–H 0.96 | H–Fr 2.75, O–Fr 2.84 | 0.60 | 0.75 | yes |
| split | split | −58.0424 | −41.7032 | −1.037 | O–H 0.97 | H–Fr 2.70, O–Fr 2.87 | 0.43 | 1.67 | yes, though still falling |
| split | split | −57.5378 | −41.7032 | −0.533 | O–H 0.98 | O–Fr 2.66, H–Fr 2.77 | −0.47 | 1.24 | yes, though still falling |
| whole | whole | −57.4623 | −41.7032 | −0.457 | O–H 0.97, O–H 0.98 | O–Fr 3.09, H–Fr 3.47 | 1.09 | 0.76 | yes |
| whole | whole | −57.4534 | −41.7032 | −0.448 | O–H 0.97, O–H 0.98 | O–Fr 3.11, H–Fr 3.30 | 1.53 | 0.66 | yes |
| whole | whole | −57.4429 | −41.7032 | −0.438 | O–H 0.97, O–H 0.98 | O–Fr 3.15, H–Fr 3.46 | 1.87 | 0.46 | yes |
| whole | whole | −57.4267 | −41.7032 | −0.422 | O–H 0.97, O–H 0.98 | O–Fr 3.13, H–Fr 3.41 | 1.82 | 0.55 | yes |
| whole | whole | −57.4218 | −41.7032 | −0.417 | O–H 0.97, O–H 0.97 | O–Fr 3.10, H–Fr 3.50 | 1.93 | 0.48 | yes |
| whole | whole | −57.4200 | −41.7032 | −0.415 | O–H 0.97, O–H 0.97 | O–Fr 3.10, H–Fr 3.47 | 1.74 | 0.34 | yes |
| whole | whole | −57.3800 | −41.7032 | −0.375 | O–H 0.97, O–H 0.97 | O–Fr 3.14, H–Fr 3.61 | 2.19 | 0.62 | yes |
| whole | whole | −57.2755 | −41.7032 | −0.270 | O–H 0.96, O–H 0.96 | O–Fr 3.10, H–Fr 3.75 | 3.47 | 0.38 | yes |
| whole | whole | −57.2604 | −41.7032 | −0.255 | O–H 0.96, O–H 0.96 | O–Fr 3.13, H–Fr 3.75 | 3.45 | 0.27 | yes |
| whole | whole | −57.2545 | −41.7032 | −0.249 | O–H 0.96, O–H 0.96 | O–Fr 3.15, H–Fr 3.79 | 3.45 | 0.32 | yes |
| whole | whole | −57.2531 | −41.7032 | −0.248 | O–H 0.96, O–H 0.96 | O–Fr 3.13, H–Fr 3.77 | 3.42 | 0.53 | yes |
| whole | whole | −57.2510 | −41.7032 | −0.246 | O–H 0.96, O–H 0.96 | O–Fr 3.15, H–Fr 3.79 | 3.50 | 0.35 | yes |
| whole | whole | −57.2375 | −41.7032 | −0.232 | O–H 0.96, O–H 0.96 | O–Fr 3.10, H–Fr 3.71 | 3.25 | 0.24 | yes |
| whole | whole | −57.2205 | −41.7032 | −0.215 | O–H 0.96, O–H 0.96 | O–Fr 3.17, H–Fr 3.83 | 3.47 | 0.48 | yes |
| split | split | −55.2501 | −41.7032 | 1.755 | O–H 1.04 | H–Fr 2.49, O–Fr 2.78 | 1.56 | 0.82 | yes, though still falling |
| split | split | −54.4605 | −41.7032 | 2.545 | O–H 1.01 | H–Fr 3.00, O–Fr 3.52 | 2.71 | 0.09 | yes, though still falling |

#### CO₂

| Started | Ended | Energy (eV) | E_slab (eV) | Adsorption energy (eV) | Its bonds (Å) | Closest contacts (Å) | Height (Å) | Face's largest move (Å) | Counts |
| --- | --- | --- | --- | --- | --- | --- | --- | --- | --- |
| whole | whole | −66.7353 | −41.7032 | −0.275 | C–O 1.16, C–O 1.17 | O–Fr 4.65, C–Fr 5.78 | 4.85 | 0.84 | no: it left the face |
| whole | whole | −66.7207 | −41.7032 | −0.260 | C–O 1.16, C–O 1.17 | O–Fr 3.93, C–Fr 5.02 | 4.64 | 0.31 | yes |
| whole | whole | −66.7159 | −41.7032 | −0.256 | C–O 1.16, C–O 1.17 | O–Fr 3.86, C–Fr 4.95 | 4.54 | 0.34 | yes |
| whole | whole | −66.7111 | −41.7032 | −0.251 | C–O 1.16, C–O 1.17 | O–Fr 4.65, C–Fr 5.81 | 5.39 | 0.40 | no: it left the face |
| whole | whole | −66.6620 | −41.7032 | −0.202 | C–O 1.16, C–O 1.17 | O–Fr 5.02, C–Fr 5.99 | 5.39 | 0.28 | no: it left the face |
| whole | whole | −66.6615 | −41.7032 | −0.201 | C–O 1.16, C–O 1.17 | O–Fr 4.22, C–Fr 5.33 | 4.94 | 0.22 | yes |
| whole | whole | −66.6185 | −41.7032 | −0.158 | C–O 1.16, C–O 1.17 | O–Fr 4.60, C–Fr 5.31 | 4.38 | 0.66 | no: it left the face |
| whole | whole | −66.6164 | −41.7032 | −0.156 | C–O 1.17, C–O 1.17 | O–Fr 4.42, C–Fr 5.14 | 4.28 | 0.38 | yes |
| whole | whole | −66.5932 | −41.7032 | −0.133 | C–O 1.17, C–O 1.17 | O–Fr 4.71, C–Fr 4.75 | 4.13 | 0.45 | no: it left the face |
| whole | whole | −66.5737 | −41.7032 | −0.113 | C–O 1.16, C–O 1.17 | O–Fr 4.99, C–Fr 5.21 | 4.30 | 0.67 | no: it left the face |
| whole | whole | −66.5681 | −41.7032 | −0.108 | C–O 1.17, C–O 1.17 | O–Fr 4.21, C–Fr 4.59 | 3.81 | 0.29 | yes |
| whole | whole | −66.5465 | −41.7032 | −0.086 | C–O 1.17, C–O 1.17 | O–Fr 4.29, C–Fr 5.08 | 4.04 | 0.50 | yes |
| whole | whole | −66.5399 | −41.7032 | −0.080 | C–O 1.17, C–O 1.17 | O–Fr 4.03, C–Fr 4.30 | 3.71 | 0.49 | yes |
| whole | whole | −66.5287 | −41.7032 | −0.068 | C–O 1.17, C–O 1.17 | O–Fr 4.71, C–Fr 5.04 | 4.24 | 0.68 | no: it left the face |

#### CO

| Started | Ended | Energy (eV) | E_slab (eV) | Adsorption energy (eV) | Its bonds (Å) | Closest contacts (Å) | Height (Å) | Face's largest move (Å) | Counts |
| --- | --- | --- | --- | --- | --- | --- | --- | --- | --- |
| whole | whole | −57.9814 | −41.7032 | −0.239 | O–C 1.16 | C–Fr 3.28, O–Fr 3.85 | 1.76 | 0.22 | yes |
| whole | whole | −57.9761 | −41.7032 | −0.233 | O–C 1.17 | C–Fr 3.27, O–Fr 3.86 | 1.75 | 0.25 | yes |
| whole | whole | −57.9082 | −41.7032 | −0.165 | O–C 1.17 | C–Fr 3.29, O–Fr 3.80 | 1.27 | 1.11 | yes |
| whole | whole | −57.7074 | −41.7032 | 0.035 | O–C 1.14 | C–Fr 3.32, O–Fr 3.88 | 2.96 | 0.23 | yes |
| whole | whole | −57.7039 | −41.7032 | 0.039 | O–C 1.14 | C–Fr 3.27, O–Fr 3.88 | 2.62 | 0.32 | yes |
| whole | whole | −57.6976 | −41.7032 | 0.045 | O–C 1.14 | C–Fr 3.33, O–Fr 3.89 | 3.13 | 0.25 | yes |
| whole | whole | −57.6885 | −41.7032 | 0.054 | O–C 1.14 | C–Fr 3.36, O–Fr 4.06 | 3.56 | 0.25 | yes |
| whole | whole | −57.6704 | −41.7032 | 0.072 | O–C 1.14 | C–Fr 3.46, O–Fr 3.93 | 3.65 | 0.27 | yes |
| whole | whole | −57.6683 | −41.7032 | 0.074 | O–C 1.14 | C–Fr 3.41, O–Fr 4.19 | 3.70 | 0.49 | yes |
| whole | whole | −57.6609 | −41.7032 | 0.082 | O–C 1.13 | O–Fr 4.58, C–Fr 5.19 | 4.63 | 0.18 | no: it left the face |
| whole | whole | −57.6587 | −41.7032 | 0.084 | O–C 1.13 | O–Fr 4.48, C–Fr 5.02 | 4.44 | 0.32 | yes |
| whole | whole | −57.6442 | −41.7032 | 0.099 | O–C 1.14 | C–Fr 3.38, O–Fr 4.05 | 3.50 | 0.28 | yes |
| whole | whole | −57.6402 | −41.7032 | 0.102 | O–C 1.14 | C–Fr 3.27, O–Fr 3.98 | 2.99 | 0.32 | yes |
| whole | whole | −57.6132 | −41.7032 | 0.130 | O–C 1.13 | O–Fr 4.31, C–Fr 4.73 | 4.13 | 0.19 | yes |

#### NH₃

| Started | Ended | Energy (eV) | E_slab (eV) | Adsorption energy (eV) | Its bonds (Å) | Closest contacts (Å) | Height (Å) | Face's largest move (Å) | Counts |
| --- | --- | --- | --- | --- | --- | --- | --- | --- | --- |
| whole | whole | −62.9434 | −41.7032 | −0.463 | N–H 1.01, N–H 1.01, N–H 1.01 | N–Fr 3.20, H–Fr 3.68 | 2.55 | 0.33 | yes |
| whole | whole | −62.9333 | −41.7032 | −0.453 | N–H 1.01, N–H 1.01, N–H 1.01 | N–Fr 3.20, H–Fr 3.64 | 3.45 | 0.34 | yes |
| whole | whole | −62.9295 | −41.7032 | −0.449 | N–H 1.01, N–H 1.01, N–H 1.01 | N–Fr 3.18, H–Fr 3.64 | 2.65 | 0.73 | yes |
| whole | whole | −62.9201 | −41.7032 | −0.440 | N–H 1.01, N–H 1.01, N–H 1.01 | N–Fr 3.20, H–Fr 3.67 | 3.48 | 0.59 | yes |
| whole | whole | −62.9196 | −41.7032 | −0.440 | N–H 1.01, N–H 1.01, N–H 1.01 | N–Fr 3.19, H–Fr 3.66 | 3.38 | 0.71 | yes |
| whole | whole | −62.9169 | −41.7032 | −0.437 | N–H 1.01, N–H 1.01, N–H 1.01 | N–Fr 3.18, H–Fr 3.64 | 3.34 | 0.49 | yes |
| whole | whole | −62.9090 | −41.7032 | −0.429 | N–H 1.01, N–H 1.01, N–H 1.01 | N–Fr 3.24, H–Fr 3.68 | 3.48 | 0.44 | yes |
| whole | whole | −62.9021 | −41.7032 | −0.422 | N–H 1.01, N–H 1.01, N–H 1.02 | N–Fr 3.21, H–Fr 3.58 | 2.30 | 0.70 | yes |
| whole | whole | −62.8897 | −41.7032 | −0.410 | N–H 1.01, N–H 1.01, N–H 1.01 | N–Fr 3.22, H–Fr 3.64 | 3.35 | 0.41 | yes |
| whole | whole | −62.8861 | −41.7032 | −0.406 | N–H 1.01, N–H 1.01, N–H 1.01 | N–Fr 3.21, H–Fr 3.64 | 3.12 | 0.35 | yes |
| whole | whole | −62.8630 | −41.7032 | −0.383 | N–H 1.01, N–H 1.01, N–H 1.01 | N–Fr 3.19, H–Fr 3.63 | 2.73 | 0.70 | yes |
| whole | whole | −62.6132 | −41.7032 | −0.133 | N–H 1.01, N–H 1.01, N–H 1.01 | H–Fr 3.75, N–Fr 4.02 | 3.72 | 0.36 | yes |
| whole | whole | −62.6079 | −41.7032 | −0.128 | N–H 1.01, N–H 1.01, N–H 1.01 | H–Fr 3.90, N–Fr 4.23 | 3.66 | 0.28 | yes |
| whole | whole | −62.5554 | −41.7032 | −0.075 | N–H 1.01, N–H 1.01, N–H 1.01 | H–Fr 3.65, N–Fr 4.50 | 3.83 | 0.26 | yes |

For the most strongly bound try, H₂O, split, E = −58.5724 − (−41.7032) − (−15.3019) = −1.567 eV.

### Result

| Molecule | PET-MAD (eV) | Closest contacts (Å) |
| --- | --- | --- |
| H₂O, split | −1.57 or lower | H–Fr 2.74, O–Fr 2.82 |
| NH₃ | −0.46 | N–Fr 3.20, H–Fr 3.68 |
| H₂O | −0.46 | O–Fr 3.09, H–Fr 3.47 |
| CO₂ | −0.26 | O–Fr 3.93, C–Fr 5.02 |
| CO | −0.24 | C–Fr 3.28, O–Fr 3.85 |

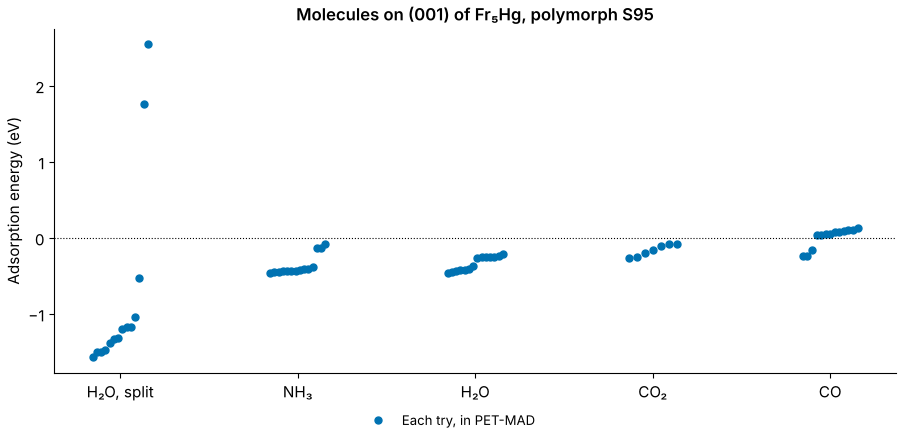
The adsorption energy at the end of each try that counts. Below zero the molecule is bound.

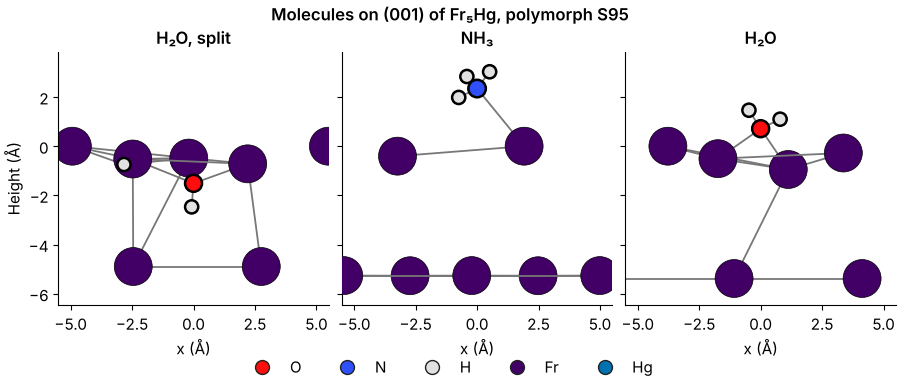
The geometries of the most strongly bound molecules in PET-MAD, seen along y, with a slice of the slab 7.2 Å deep. The molecule's atoms have heavy outlines and are drawn in front, and heights are from the face's outermost atom, which can lie outside the slice.

### Limits

These are static energies at 0 K for one molecule in each cell, with no zero-point energy or entropy. No barrier to splitting was calculated, and a search from random starts can miss the lowest site. Molecules with a spin, such as O₂, were left out, as PET-MAD has none. CO₂ was only started straight, and its lowest try stayed nearly so. Bent and bonded to the face, it might bind far more strongly. The lowest try of H₂O, split hadn't finished relaxing, so its energy is an upper bound in PET-MAD. Under H₂O, split, an atom of the face moves 1.1 Å. Spin–orbit coupling is left out, though it is strong in Hg and Fr. No try has a value in DFT, so these have no error bar.
